# Simulated properties of Sr5Ti9Hg3PbO27, polymorph F3 (part 3 of 4)

The nominal charges in Sr5Ti9Hg3PbO27 are Sr +2, Ti +4, Hg +2, Pb +2 and O -2. A structure search gave the polymorphs and their orderings their names. “The learned potential” is the interatomic potential of that search. PET-MAD and PET-OMat are open learned potentials, and are named wherever they're used. Our DFT code, like VASP, is a plane-wave DFT code. These logs supplement a report on the compound, whose other calculations supply the inputs that aren't derived here.

## NMR shieldings of Sr5Ti9Hg3PbO27, polymorph F3

A magnetic field drives currents in the electrons, whose own field at a nucleus is −σB. The shielding tensor σ has principal values σ₁₁ ≤ σ₂₂ ≤ σ₃₃. Their mean is the isotropic shielding, which places a line under fast spinning. The span σ₃₃ − σ₁₁ and the skew, 3(mean − σ₂₂)/span, give the shape of a powder's line at rest. A spectrum shows shifts and not shieldings, δ = σ(reference) − σ, so each reference here is calculated too.

VASP finds the currents by linear response with gauge-including projectors (GIPAW), at a cutoff of 600 eV and with scalar relativity. It has that response neither for hybrids nor with the kinetic-energy density, so the functional is r²SCAN-L, the form of r²SCAN that takes the density's Laplacian in its place, on the structures as r²SCAN+rVV10 relaxed them. Its gaps are too narrow, which tends to stretch the differences between sites. The k-meshes are moved off Γ, which makes them converge faster, and each crystal is run on two. Their difference is the error bar, which leaves out the functional's error, vibrations and spin–orbit coupling. That last omission matters at and beside Hg, Pb.

VASP lists each atom's tensor without and with the field of the sample's own magnetisation. The first is used here, and that field is added for a sphere from the valence electrons' susceptibility, since spherical cores add nothing to another nucleus's isotropic shielding. VASP has two approximations to that susceptibility, and this is the one called vGv, whereas its own second column takes pGv. The tensors are then averaged over the crystal's symmetry, of which VASP may use only a part.

Orderings of polymorph F3: F3-13, P1, 45 atoms, standing for orderings with 53% of the polymorph's weight at 300 K; F3-1, P1, 45 atoms, standing for orderings with 42% of the polymorph's weight at 300 K. Sr has a softer PAW file than is usual for shieldings, and ± leaves out any error from that.

For reference, SrTiO3, Ti3PbO7, HgO and TiO2 are relaxed in the same way and put through the same calculation. They made up the lowest mixture of competing phases at 0 K in the learned potential of the structure search. DFT may favour another mixture, so a sample that split could hold other phases, with other spectra.

### Sr5Ti9Hg3PbO27, polymorph F3, ordering F3-13

Within 0.02 Å its space group is P1, and its cell of 45 atoms has these vectors in Å, which fix x, y and z: a₁ = (5.4984, 0.0000, 0.0000); a₂ = (2.7423, 8.1991, 0.0000); a₃ = (0.0131, 0.1395, 11.7425). Each atom's number in VASP's tables for this cell (a supercell has its own), its site and its fractional coordinates are:

```
  1 O1    0.61785 0.55700 0.84079
  2 O2    0.40826 0.30528 0.87679
  3 O3    0.83545 0.03223 0.93217
  4 O4    0.90601 0.72541 0.58703
  5 O5    0.96039 0.40396 0.66471
  6 O6    0.70659 0.16448 0.70540
  7 O7    0.46379 0.78424 0.39697
  8 O8    0.30931 0.50781 0.44868
  9 O9    0.77206 0.25438 0.48640
 10 O10   0.30599 0.19397 0.51635
 11 O11   0.10599 0.96053 0.55015
 12 O12   0.47051 0.64840 0.62050
 13 O13   0.65057 0.35979 0.27593
 14 O14   0.57335 0.07248 0.32733
 15 O15   0.97539 0.79001 0.37029
 16 O16   0.10450 0.46366 0.04853
 17 O17   0.99119 0.18374 0.11464
 18 O18   0.36269 0.90589 0.17978
 19 O19   0.86324 0.90804 0.15320
 20 O20   0.77296 0.62802 0.21702
 21 O21   0.15938 0.34398 0.28297
 22 O22   0.35166 0.02862 0.96257
 23 O23   0.23689 0.73974 0.00401
 24 O24   0.60428 0.44954 0.05329
 25 O25   0.21245 0.08731 0.74568
 26 O26   0.64758 0.85556 0.77721
 27 O27   0.09248 0.62007 0.81209
 28 Ti1   0.21285 0.74721 0.50470
 29 Ti2   0.67516 0.85342 0.28358
 30 Ti3   0.12125 0.96050 0.06235
 31 Ti4   0.89298 0.40297 0.17458
 32 Ti5   0.34470 0.51707 0.94660
 33 Ti6   0.76991 0.63911 0.72515
 34 Ti7   0.54877 0.07207 0.83984
 35 Ti8   0.99102 0.18493 0.61994
 36 Ti9   0.46301 0.29472 0.40074
 37 Sr1   0.83031 0.52540 0.44675
 38 Sr2   0.28424 0.62558 0.22337
 39 Sr3   0.06964 0.07121 0.33958
 40 Sr4   0.50306 0.18506 0.11855
 41 Sr5   0.94740 0.29108 0.89508
 42 Hg1   0.38503 0.41187 0.67162
 43 Hg2   0.16189 0.85132 0.78118
 44 Hg3   0.60410 0.96256 0.55909
 45 Pb1   0.73383 0.73855 0.00708
```

| Site | Atoms in the cell | Neighbours (within 1.2 times either atom's nearest, as they are or scaled by covalent radii, with no atom but hydrogen between; a cation among anions lists only those) |
| --- | --- | --- |
| O1 | 1 | 2 Ti at 1.84–2.06 Å; 1 Sr at 2.51 Å; 1 Pb at 2.72 Å |
| O2 | 1 | 2 Ti at 1.94–1.97 Å; 1 Hg at 2.56 Å; 1 Sr at 2.58 Å; 2 Sr at 2.94–3.00 Å |
| O3 | 1 | 2 Ti at 1.85–2.13 Å; 1 Sr at 2.54 Å; 1 Pb at 2.89 Å; 1 Sr at 2.90 Å |
| O4 | 1 | 2 Ti at 2.00–2.02 Å; 1 Hg at 2.21 Å; 1 Sr at 2.53 Å |
| O5 | 1 | 2 Ti at 1.93–2.10 Å; 1 Hg at 2.36 Å; 2 Sr at 2.76–2.87 Å |
| O6 | 1 | 2 Ti at 1.91–2.07 Å; 1 Hg at 2.33 Å; 1 Sr at 2.98 Å |
| O7 | 1 | 2 Ti at 1.97–1.97 Å; 3 Sr at 2.55–2.82 Å |
| O8 | 1 | 2 Ti at 1.86–2.08 Å; 3 Sr at 2.59–2.92 Å; 1 Hg at 2.73 Å |
| O9 | 1 | 2 Ti at 1.91–1.95 Å; 2 Sr at 2.50–2.56 Å |
| O10 | 1 | 2 Ti at 1.95–2.14 Å; 1 Hg at 2.20 Å; 1 Hg at 2.77 Å; 1 Sr at 2.84 Å |
| O11 | 1 | 2 Ti at 1.83–2.02 Å; 1 Sr at 2.63 Å |
| O12 | 1 | 2 Ti at 1.95–2.04 Å; 1 Hg at 2.31 Å; 1 Sr at 2.81 Å |
| O13 | 1 | 2 Ti at 1.91–1.97 Å; 4 Sr at 2.60–2.90 Å |
| O14 | 1 | 2 Ti at 1.87–2.02 Å; 3 Sr at 2.61–2.78 Å |
| O15 | 1 | 2 Ti at 1.87–2.00 Å; 3 Sr at 2.53–2.79 Å |
| O16 | 1 | 2 Ti at 1.94–2.05 Å; 1 Pb at 2.63 Å; 3 Sr at 2.67–2.85 Å |
| O17 | 1 | 2 Ti at 1.94 Å; 4 Sr at 2.68–2.82 Å |
| O18 | 1 | 2 Ti at 1.87–2.03 Å; 3 Sr at 2.60–2.84 Å; 1 Pb at 2.93 Å |
| O19 | 1 | 2 Ti at 1.94–1.98 Å; 1 Pb at 2.51 Å; 3 Sr at 2.61–3.03 Å |
| O20 | 1 | 2 Ti at 1.92–2.02 Å; 1 Pb at 2.62 Å; 3 Sr at 2.69–2.82 Å |
| O21 | 1 | 2 Ti at 1.88–2.10 Å; 4 Sr at 2.64–2.81 Å |
| O22 | 1 | 2 Ti at 1.91–1.94 Å; 2 Sr at 2.58–2.74 Å; 1 Pb at 2.76 Å |
| O23 | 1 | 2 Ti at 1.94–1.95 Å; 2 Pb at 2.73–2.77 Å; 1 Sr at 2.73 Å |
| O24 | 1 | 2 Ti at 1.85–2.07 Å; 3 Sr at 2.63–2.79 Å; 1 Pb at 2.85 Å |
| O25 | 1 | 2 Ti at 1.92–2.12 Å; 1 Hg at 2.18 Å; 1 Sr at 2.60 Å |
| O26 | 1 | 2 Ti at 1.89–1.93 Å; 1 Pb at 2.86 Å |
| O27 | 1 | 2 Ti at 2.01–2.10 Å; 1 Hg at 2.18 Å; 1 Hg at 2.60 Å; 1 Pb at 2.99 Å |
| Ti1 | 1 | 6 O at 1.83–2.08 Å |
| Ti2 | 1 | 6 O at 1.87–2.03 Å |
| Ti3 | 1 | 6 O at 1.87–2.13 Å |
| Ti4 | 1 | 6 O at 1.88–2.07 Å |
| Ti5 | 1 | 6 O at 1.85–2.10 Å |
| Ti6 | 1 | 6 O at 1.84–2.10 Å |
| Ti7 | 1 | 6 O at 1.85–2.12 Å |
| Ti8 | 1 | 6 O at 1.91–2.14 Å |
| Ti9 | 1 | 6 O at 1.86–2.10 Å |
| Sr1 | 1 | 11 O at 2.50–2.92 Å |
| Sr2 | 1 | 12 O at 2.53–2.89 Å |
| Sr3 | 1 | 12 O at 2.56–3.03 Å |
| Sr4 | 1 | 12 O at 2.58–3.00 Å |
| Sr5 | 1 | 11 O at 2.51–2.98 Å |
| Hg1 | 1 | 7 O at 2.31–2.77 Å |
| Hg2 | 1 | 2 O at 2.18 Å |
| Hg3 | 1 | 2 O at 2.20–2.21 Å |
| Pb1 | 1 | 12 O at 2.51–2.99 Å |

The main mesh makes the crystal repeat after at least 16.5 Å, with 12 k-points. On it r²SCAN-L's least direct gap is 2.44 eV. VASP's susceptibility, in 10⁻⁶ cm³ per mole of cells, and its tensors, in ppm, are:

```
Approximate magnetic susceptibility, vGv (10^-6 cm^3/mole)
     1       -216.399949         -0.589641          8.516166
     2         -0.477815       -219.360262          3.090296
     3          8.613894          2.858793       -215.833718

CSA tensor (J. Mason, Solid State Nucl. Magn. Reson. 2, 285 (1993))
  for chemical shielding  (including the isotropic core contribution)
  BDIR labels direction of applied magnetic field (i.e. B0)
  For BDIR==1, B0 along x-axis, etc.
  Induced field listed along cartesian directions for each BDIR
 ------------------------------------------------------------------------------------------
                 EXCLUDING G=0 CONTRIBUTION              INCLUDING G=0 CONTRIBUTION
 ------------------------------------------------------------------------------------------
  ion  BDIR            X           Y           Z                X           Y           Z
          (   iso_shield        span        skew ) (   iso_shield        span        skew )
 ------------------------------------------------------------------------------------------
    1     1    -313.9764     99.0792   -204.4187        -305.9617     99.0903   -204.5792
          2     125.6242   -416.5842   -165.8997         125.6193   -408.4111   -165.9359
          3    -276.9820   -155.9560   -209.2753        -277.2031   -155.9816   -201.3116
          (    -313.2786    580.4040      0.9049 ) (    -305.2281    580.7203      0.9041 )
    2     1    -414.2263    -64.7475    -51.7422        -406.2116    -64.7364    -51.9027
          2       1.7867    -36.9212    131.6770           1.7818    -28.7480    131.6408
          3     -25.9917    175.6865   -345.2427         -26.2127    175.6609   -337.2790
          (    -265.4634    468.8916      0.7929 ) (    -257.4129    469.1982      0.7915 )
    3     1    -133.3615    -58.7862    241.8466        -125.3468    -58.7750    241.6861
          2     -34.1195   -441.2547    -45.7269         -34.1245   -433.0816    -45.7632
          3     241.5748    -86.2872   -268.8969         241.3538    -86.3128   -260.9332
          (    -281.1710    538.5392      0.8199 ) (    -273.1205    538.2375      0.8195 )
    4     1    -172.7681     55.3873    -53.1164        -164.7534     55.3984    -53.2769
          2      50.0579   -323.3311    -28.1585          50.0530   -315.1580    -28.1948
          3     -66.0572     -9.2667   -149.5241         -66.2782     -9.2923   -141.5603
          (    -215.2078    249.6675      0.0020 ) (    -207.1573    249.6970      0.0049 )
    5     1    -355.3222     29.4217     34.0159        -347.3075     29.4329     33.8553
          2      54.3669    -32.2317    124.0952          54.3619    -24.0586    124.0590
          3      51.5970    197.8557   -269.3253          51.3759    197.8301   -261.3615
          (    -218.9597    433.9735      0.8147 ) (    -210.9092    433.8687      0.8160 )
    6     1    -210.7103     44.0996   -127.8893        -202.6956     44.1108   -128.0498
          2      16.6574   -397.2135     33.6319          16.6525   -389.0404     33.5956
          3    -188.6432     -9.4337   -214.3605        -188.8642     -9.4593   -206.3968
          (    -274.0948    363.3307      0.6387 ) (    -266.0442    363.4333      0.6398 )
    7     1    -160.3585     55.3683   -204.0238        -152.3438     55.3795   -204.1843
          2      36.8382   -381.5201    -49.5050          36.8332   -373.3470    -49.5412
          3    -184.8215    -73.6482   -209.0038        -185.0426    -73.6739   -201.0401
          (    -250.2942    430.3608      0.8412 ) (    -242.2436    430.5092      0.8418 )
    8     1    -453.5592     13.9322      2.7062        -445.5445     13.9434      2.5457
          2     -34.8083    -21.4816    140.4033         -34.8133    -13.3085    140.3670
          3     -15.6509    186.2794   -392.9027         -15.8720    186.2538   -384.9389
          (    -289.3145    497.0036      0.9807 ) (    -281.2640    497.3026      0.9793 )
    9     1    -235.2517    -56.4432    190.8812        -227.2370    -56.4321    190.7207
          2     -93.3695   -414.4652    -99.9257         -93.3745   -406.2920    -99.9619
          3     211.2788    -66.7260   -245.5429         211.0578    -66.7517   -237.5791
          (    -298.4199    442.3025      0.9335 ) (    -290.3694    442.0150      0.9331 )
   10     1    -176.6931     74.2788    -41.2606        -168.6784     74.2899    -41.4211
          2      76.4439   -292.9004    -48.0451          76.4390   -284.7272    -48.0813
          3     -48.5201    -77.6966   -140.5409         -48.7412    -77.7222   -132.5771
          (    -203.3781    268.2129     -0.0042 ) (    -195.3276    268.2445     -0.0014 )
   11     1    -535.7348     27.8628     20.4211        -527.7201     27.8740     20.2606
          2      -0.3976    -39.2863    149.1077          -0.4026    -31.1132    149.0715
          3      25.0881    144.6491   -520.5989          24.8670    144.6235   -512.6351
          (    -365.2067    574.0386      0.8454 ) (    -357.1561    574.0279      0.8464 )
   12     1    -253.2712    -79.7354    102.5392        -245.2565    -79.7242    102.3787
          2     -36.2221   -350.0711     -2.6772         -36.2271   -341.8979     -2.7134
          3     162.7433    -82.3123   -142.8626         162.5222    -82.3379   -134.8988
          (    -248.7349    340.3595      0.6865 ) (    -240.6844    340.0238      0.6862 )
   13     1    -168.0861     53.9435   -211.8776        -160.0714     53.9546   -212.0381
          2      72.3594   -413.7454    -81.3819          72.3544   -405.5722    -81.4181
          3    -212.9365    -73.2864   -195.5488        -213.1575    -73.3120   -187.5851
          (    -259.1268    490.6602      0.8055 ) (    -251.0762    490.7284      0.8067 )
   14     1    -470.2307    -13.5986     -6.4129        -462.2160    -13.5874     -6.5734
          2       0.3708    -14.9778    133.0597           0.3659     -6.8047    133.0235
          3     -31.8774    131.7868   -378.0613         -32.0984    131.7612   -370.0976
          (    -287.7566    503.8357      0.7660 ) (    -279.7061    504.0633      0.7654 )
   15     1    -163.9206    -81.2782    210.3724        -155.9059    -81.2671    210.2119
          2    -103.8037   -444.0685    -97.3280        -103.8087   -435.8954    -97.3643
          3     190.3926    -95.0051   -250.6227         190.1716    -95.0308   -242.6589
          (    -286.2039    518.7582      0.7085 ) (    -278.1534    518.4778      0.7081 )
   16     1    -125.2089     60.1996   -204.3618        -117.1942     60.2107   -204.5223
          2      30.6893   -343.9949    -55.3199          30.6844   -335.8218    -55.3561
          3    -176.0393    -67.3648   -204.8687        -176.2603    -67.3905   -196.9049
          (    -224.6908    420.8242      0.8229 ) (    -216.6403    421.0583      0.8227 )
   17     1    -398.3646      4.3942    -22.0152        -390.3499      4.4054    -22.1757
          2       0.3281      7.1707    150.3028           0.3231     15.3439    150.2665
          3      -5.3325    130.8064   -344.5825          -5.5535    130.7808   -336.6187
          (    -245.2588    466.4284      0.8810 ) (    -237.2083    466.7284      0.8796 )
   18     1    -211.6017    -78.8097    214.0846        -203.5870    -78.7985    213.9241
          2     -80.2797   -425.4259    -77.3689         -80.2846   -417.2528    -77.4051
          3     202.5670    -63.7344   -191.6850         202.3460    -63.7600   -183.7213
          (    -276.2376    483.2972      0.8205 ) (    -268.1870    482.9655      0.8203 )
   19     1    -146.7430     67.0559   -192.4905        -138.7283     67.0671   -192.6510
          2      78.5928   -357.6931    -64.9344          78.5879   -349.5200    -64.9707
          3    -186.4142    -46.3054   -208.3168        -186.6352    -46.3310   -200.3530
          (    -237.5843    416.6022      0.9359 ) (    -229.5338    416.6695      0.9372 )
   20     1    -370.1856      6.3197     -4.8836        -362.1709      6.3308     -5.0441
          2      10.0678      1.0122    107.6869          10.0629      9.1853    107.6507
          3     -17.1680    111.6103   -323.5878         -17.3890    111.5847   -315.6240
          (    -230.9204    412.8288      0.8595 ) (    -222.8698    413.1174      0.8581 )
   21     1    -153.9234    -59.0071    209.0582        -145.9088    -58.9959    208.8977
          2     -46.7638   -396.8594    -94.1989         -46.7687   -388.6863    -94.2352
          3     188.0952    -95.3153   -204.1776         187.8741    -95.3409   -196.2138
          (    -251.6535    485.7087      0.6643 ) (    -243.6030    485.4131      0.6638 )
   22     1    -241.9962     76.2121   -236.5264        -233.9815     76.2233   -236.6869
          2     100.9560   -400.8386    -66.2018         100.9511   -392.6655    -66.2380
          3    -229.5299    -70.7681   -214.9823        -229.7510    -70.7937   -207.0185
          (    -285.9390    502.2225      0.8122 ) (    -277.8885    502.5390      0.8115 )
   23     1    -426.5609     28.8182    -38.8978        -418.5462     28.8294    -39.0583
          2       6.4056    -42.0221    133.5181           6.4006    -33.8490    133.4818
          3      -2.5004    143.2559   -358.1880          -2.7214    143.2302   -350.2242
          (    -275.5903    455.5392      0.7640 ) (    -267.5398    455.8180      0.7627 )
   24     1    -205.4668    -75.0576    226.0844        -197.4521    -75.0465    225.9239
          2     -99.1312   -404.4394   -106.3415         -99.1362   -396.2663   -106.3778
          3     237.9986    -94.3831   -220.9119         237.7776    -94.4087   -212.9481
          (    -276.9394    512.1138      0.9123 ) (    -268.8888    511.8230      0.9120 )
   25     1    -238.8352   -111.2066     82.1401        -230.8205   -111.1954     81.9795
          2     -77.6748   -307.6661    -41.6352         -77.6798   -299.4929    -41.6715
          3      87.5882    -77.7083   -125.9378          87.3672    -77.7340   -117.9740
          (    -224.1464    330.7796      0.2860 ) (    -216.0958    330.5238      0.2853 )
   26     1    -514.7547    -55.7248     18.6274        -506.7400    -55.7136     18.4669
          2      -3.9777    -53.5349    165.6180          -3.9827    -45.3618    165.5817
          3      12.5615    135.8163   -502.5381          12.3404    135.7906   -494.5743
          (    -356.9426    554.3236      0.7932 ) (    -348.8921    554.3119      0.7943 )
   27     1    -104.2932    -40.4524     34.3518         -96.2785    -40.4412     34.1913
          2     -22.2262   -265.3422      9.2288         -22.2312   -257.1691      9.1926
          3      36.9604      6.8749   -136.9498          36.7394      6.8493   -128.9860
          (    -168.8617    194.1429     -0.2137 ) (    -160.8112    193.8048     -0.2153 )
   28     1    -222.0555    -22.4902     -5.2853        -214.0408    -22.4790     -5.4458
          2     -36.2964   -168.0474     13.1849         -36.3013   -159.8743     13.1486
          3       2.4894     14.1378   -207.6939           2.2684     14.1122   -199.7301
          (    -199.2656     83.5988      0.3884 ) (    -191.2151     83.6548      0.3938 )
   29     1    -186.7568    -13.4001     18.5818        -178.7421    -13.3889     18.4213
          2     -12.9783   -139.8240      8.3458         -12.9833   -131.6508      8.3095
          3       9.4654      3.7294   -197.1311           9.2444      3.7037   -189.1674
          (    -174.5706     72.9225      0.1506 ) (    -166.5201     72.9100      0.1604 )
   30     1    -171.9133      5.4386      8.0149        -163.8986      5.4498      7.8544
          2       3.7340   -174.2621      1.4427           3.7290   -166.0889      1.4065
          3       9.9090      1.6336   -166.5577           9.6880      1.6080   -158.5939
          (    -170.9110     21.2631      0.4083 ) (    -162.8605     20.9204      0.3955 )
   31     1    -204.1064    -16.1424     16.6664        -196.0917    -16.1313     16.5059
          2     -15.0393   -149.3041     21.8617         -15.0442   -141.1309     21.8254
          3      20.7847     21.1214   -210.6268          20.5636     21.0958   -202.6630
          (    -188.0124     93.5919      0.0131 ) (    -179.9619     93.5614      0.0208 )
   32     1    -198.7087    -26.7264     44.9947        -190.6940    -26.7152     44.8342
          2     -10.4805   -188.4567     11.0038         -10.4855   -180.2835     10.9676
          3      44.4021      8.6081   -215.2546          44.1811      8.5825   -207.2908
          (    -200.8066     98.9417     -0.4640 ) (    -192.7561     98.6114     -0.4673 )
   33     1    -213.1398     53.9969    -55.8138        -205.1251     54.0081    -55.9743
          2      26.0595   -247.1141    -17.8851          26.0545   -238.9410    -17.9214
          3     -50.2906     -4.1656   -200.5685         -50.5117     -4.1913   -192.6047
          (    -220.2741    139.6576      0.3859 ) (    -212.2236    139.8489      0.3875 )
   34     1    -164.8758    -12.1052     37.2057        -156.8611    -12.0941     37.0452
          2     -10.9781   -211.1902      1.6179         -10.9830   -203.0171      1.5816
          3      39.0991     -1.1787   -205.8134          38.8781     -1.2043   -197.8496
          (    -193.9598     89.9925      0.5523 ) (    -185.9093     89.6666      0.5515 )
   35     1    -230.6982     16.0569     10.4440        -222.6835     16.0680     10.2835
          2      11.4489   -235.7313    -15.1519          11.4440   -227.5582    -15.1881
          3      20.6519      3.1962   -226.1546          20.4309      3.1705   -218.1908
          (    -230.8614     43.4324     -0.3381 ) (    -222.8108     43.0900     -0.3498 )
   36     1    -220.8036      7.6142    -11.8589        -212.7889      7.6254    -12.0194
          2       4.7811   -139.8802     20.8809           4.7761   -131.7071     20.8447
          3     -19.1283     21.0400   -220.4994         -19.3494     21.0144   -212.5356
          (    -193.7277    105.2424      0.3658 ) (    -185.6772    105.5690      0.3608 )
   37     1    2977.5161     -6.2017     -5.4442        2985.5308     -6.1906     -5.6047
          2       7.1031   3004.9154     -3.1260           7.0981   3013.0885     -3.1623
          3       0.1202     -4.9677   2941.9271          -0.1008     -4.9933   2949.8908
          (    2974.7862     63.7117     -0.1369 ) (    2982.8367     63.9561     -0.1360 )
   38     1    3009.3370    -10.6635    -20.9774        3017.3517    -10.6523    -21.1379
          2      -9.8829   3015.7043     -0.3278          -9.8879   3023.8774     -0.3641
          3     -19.8886      3.0032   2989.2136         -20.1097      2.9776   2997.1773
          (    3004.7516     52.9362     -0.2575 ) (    3012.8022     53.2827     -0.2642 )
   39     1    2995.0088     19.4136    -53.3344        3003.0235     19.4247    -53.4949
          2      23.3749   2998.9409     -7.4789          23.3699   3007.1140     -7.5151
          3     -49.0024     -3.0583   2994.5638         -49.2235     -3.0839   3002.5276
          (    2996.1712    111.4898      0.0438 ) (    3004.2217    111.8614      0.0414 )
   40     1    2988.5187      4.1699     27.3673        2996.5334      4.1810     27.2068
          2      -3.6987   3008.8846     -1.7632          -3.7036   3017.0577     -1.7994
          3      23.2826     -1.9059   2989.8866          23.0615     -1.9315   2997.8504
          (    2995.7633     50.9415     -0.7621 ) (    3003.8138     50.5832     -0.7735 )
   41     1    2973.5125     -0.2332     11.3606        2981.5272     -0.2220     11.2001
          2      -1.3880   2999.2725     -2.5650          -1.3929   3007.4456     -2.6012
          3       4.7460     -6.5667   2934.7580           4.5250     -6.5923   2942.7218
          (    2969.1810     66.7991     -0.2615 ) (    2977.2315     66.9396     -0.2562 )
   42     1    8635.6625     14.1121    -27.2710        8643.6772     14.1232    -27.4315
          2      25.1475   8649.8341   -168.5317          25.1425   8658.0072   -168.5679
          3     -29.8865   -166.4266   8244.0506         -30.1075   -166.4522   8252.0144
          (    8509.8491    536.6070     -0.6552 ) (    8517.8996    536.8495     -0.6547 )
   43     1    8286.1272    481.6935   -179.9370        8294.1418    481.7047   -180.0975
          2     416.8183   8977.4194   -168.1743         416.8133   8985.5926   -168.2105
          3    -219.0594   -153.7240   8140.6982        -219.2804   -153.7496   8148.6620
          (    8468.0816   1276.1381      0.6664 ) (    8476.1321   1276.4907      0.6660 )
   44     1    8347.1513   -421.3877    183.2346        8355.1660   -421.3766    183.0741
          2    -385.1912   8919.8439   -145.3880        -385.1962   8928.0170   -145.4243
          3     213.7585   -146.1926   8233.9400         213.5374   -146.2182   8241.9037
          (    8500.3117   1128.6394      0.6142 ) (    8508.3623   1128.5442      0.6148 )
   45     1    9089.3498    -75.0532    209.3439        9097.3645    -75.0420    209.1834
          2     -90.2386   9003.1796      2.6897         -90.2436   9011.3528      2.6535
          3     206.0622     12.2294   9061.3802         205.8412     12.2038   9069.3440
          (    9051.3032    452.0556      0.2261 ) (    9059.3537    451.6831      0.2257 )
```

The susceptibility's mean is -217.2. For a cell of 529.4 Å³ that is -0.681×10⁻⁶ by volume, so the sample's own field adds −(8π/3) × (-0.681) = 5.71 ppm. Atom 1's tensor without that term has the diagonal -313.98, -416.58, -209.28, whose mean is -313.28. With the term, and averaged over like atoms, O1 has -307.57 ppm. Like atoms differ by at most 0.00 ppm before they are averaged.

| Site | σ₁₁ | σ₂₂ | σ₃₃ | Isotropic |
| --- | --- | --- | --- | --- |
| O1 | -510.5 | -482.6 | 70.4 | -307.6 |
| O2 | -432.5 | -383.5 | 36.7 | -259.8 |
| O3 | -471.1 | -422.4 | 67.2 | -275.5 |
| O4 | -334.2 | -209.9 | -84.4 | -209.5 |
| O5 | -371.1 | -331.3 | 62.6 | -213.3 |
| O6 | -411.4 | -345.9 | -47.8 | -268.4 |
| O7 | -399.5 | -365.4 | 31.1 | -244.6 |
| O8 | -451.1 | -445.9 | 46.1 | -283.6 |
| O9 | -445.0 | -430.1 | -3.0 | -292.7 |
| O10 | -331.9 | -197.6 | -63.5 | -197.7 |
| O11 | -565.5 | -521.4 | 8.4 | -359.5 |
| O12 | -374.2 | -320.8 | -34.1 | -243.0 |
| O13 | -432.9 | -385.4 | 58.0 | -253.4 |
| O14 | -469.8 | -410.6 | 34.2 | -282.0 |
| O15 | -478.6 | -402.8 | 39.9 | -280.5 |
| O16 | -371.8 | -334.5 | 49.4 | -219.0 |
| O17 | -404.5 | -376.3 | 62.2 | -239.6 |
| O18 | -446.0 | -402.5 | 37.0 | -270.5 |
| O19 | -375.2 | -362.1 | 41.6 | -231.9 |
| O20 | -372.7 | -343.3 | 40.3 | -225.2 |
| O21 | -435.0 | -353.3 | 50.5 | -245.9 |
| O22 | -463.5 | -416.2 | 39.1 | -280.2 |
| O23 | -439.9 | -385.7 | 15.9 | -269.9 |
| O24 | -449.4 | -426.8 | 62.5 | -271.2 |
| O25 | -368.0 | -249.9 | -37.4 | -218.4 |
| O26 | -554.9 | -498.0 | -0.8 | -351.2 |
| O27 | -267.1 | -149.2 | -73.2 | -163.2 |
| Ti1 | -229.9 | -204.5 | -146.3 | -193.6 |
| Ti2 | -203.3 | -172.8 | -130.5 | -168.9 |
| Ti3 | -174.3 | -167.9 | -153.4 | -165.2 |
| Ti4 | -228.7 | -183.0 | -135.3 | -182.3 |
| Ti5 | -252.0 | -179.8 | -153.5 | -195.1 |
| Ti6 | -275.5 | -232.7 | -135.5 | -214.6 |
| Ti7 | -224.8 | -204.8 | -135.2 | -188.3 |
| Ti8 | -249.2 | -220.1 | -206.1 | -225.2 |
| Ti9 | -234.4 | -200.6 | -129.0 | -188.0 |
| Sr1 | 2947.1 | 2983.4 | 3011.0 | 2980.5 |
| Sr2 | 2981.5 | 3015.2 | 3034.7 | 3010.5 |
| Sr3 | 2946.7 | 3000.3 | 3058.7 | 3001.9 |
| Sr4 | 2969.7 | 3014.4 | 3020.2 | 3001.5 |
| Sr5 | 2938.6 | 2980.6 | 3005.4 | 2974.9 |
| Hg1 | 8188.6 | 8632.7 | 8725.4 | 8515.6 |
| Hg2 | 7977.2 | 8190.4 | 9253.7 | 8473.8 |
| Hg3 | 8057.5 | 8274.7 | 9185.9 | 8506.0 |
| Pb1 | 8848.2 | 9022.9 | 9299.8 | 9057.0 |

The coarser mesh makes the crystal repeat after at least 11.7 Å, with 6 k-points. On it r²SCAN-L's least direct gap is 2.49 eV. VASP's susceptibility, in 10⁻⁶ cm³ per mole of cells, and its tensors, in ppm, are:

```
Approximate magnetic susceptibility, vGv (10^-6 cm^3/mole)
     1       -209.454319         -7.410075          8.058063
     2         -7.934677       -209.518702         -0.581477
     3          7.741351         -0.353374       -208.118268

CSA tensor (J. Mason, Solid State Nucl. Magn. Reson. 2, 285 (1993))
  for chemical shielding  (including the isotropic core contribution)
  BDIR labels direction of applied magnetic field (i.e. B0)
  For BDIR==1, B0 along x-axis, etc.
  Induced field listed along cartesian directions for each BDIR
 ------------------------------------------------------------------------------------------
                 EXCLUDING G=0 CONTRIBUTION              INCLUDING G=0 CONTRIBUTION
 ------------------------------------------------------------------------------------------
  ion  BDIR            X           Y           Z                X           Y           Z
          (   iso_shield        span        skew ) (   iso_shield        span        skew )
 ------------------------------------------------------------------------------------------
    1     1    -347.7637    108.7050   -191.4639        -339.8052    108.8579   -191.6374
          2     132.9562   -427.5568   -171.2192         133.1210   -419.5072   -171.1996
          3    -275.0029   -154.4261   -211.9908        -275.2021   -154.3787   -204.1202
          (    -329.1038    572.1534      0.9677 ) (    -321.1442    572.5081      0.9670 )
    2     1    -412.3525    -55.7821    -48.0128        -404.3939    -55.6292    -48.1862
          2       3.4017    -37.3400    130.6107           3.5665    -29.2904    130.6302
          3     -28.3083    174.2505   -344.1162         -28.5074    174.2979   -336.2456
          (    -264.6029    465.8826      0.7804 ) (    -256.6433    466.2168      0.7787 )
    3     1    -131.8859    -59.9504    246.4430        -123.9273    -59.7974    246.2695
          2     -37.3357   -439.9745    -39.9478         -37.1708   -431.9249    -39.9283
          3     239.7772    -83.2219   -269.6457         239.5781    -83.1745   -261.7751
          (    -280.5020    535.4300      0.8536 ) (    -272.5425    535.1380      0.8529 )
    4     1    -180.1464     50.0787    -49.7166        -172.1878     50.2316    -49.8900
          2      31.0957   -316.1201    -11.8463          31.2605   -308.0705    -11.8268
          3     -67.6829    -12.4560   -150.6527         -67.8821    -12.4085   -142.7821
          (    -215.6397    228.1608      0.0607 ) (    -207.6801    228.3196      0.0626 )
    5     1    -360.1974     42.0495     43.1333        -352.2388     42.2024     42.9599
          2      52.5151    -23.9912    120.4069          52.6799    -15.9416    120.4264
          3      51.7649    201.5565   -267.9433          51.5657    201.6039   -260.0727
          (    -217.3773    448.1292      0.7873 ) (    -209.4177    448.0556      0.7892 )
    6     1    -201.2652     48.6952   -133.3949        -193.3067     48.8481   -133.5684
          2      20.8718   -392.4888     32.1842          21.0366   -384.4392     32.2038
          3    -193.4991    -10.6117   -216.1945        -193.6982    -10.5643   -208.3239
          (    -269.9829    372.1471      0.6401 ) (    -262.0233    372.4523      0.6396 )
    7     1    -160.7053     54.0206   -210.7260        -152.7468     54.1735   -210.8995
          2      41.0055   -383.1644    -40.6644          41.1703   -375.1148    -40.6449
          3    -185.6225    -73.4603   -209.8935        -185.8216    -73.4129   -202.0229
          (    -251.2544    430.6331      0.8841 ) (    -243.2948    430.7207      0.8858 )
    8     1    -454.5764      8.0057     -2.5634        -446.6179      8.1586     -2.7369
          2     -36.0770     -4.6832    140.5301         -35.9122      3.3664    140.5497
          3     -12.4430    188.4886   -393.1893         -12.6421    188.5360   -385.3187
          (    -284.1496    512.7291      0.9817 ) (    -276.1901    513.0612      0.9801 )
    9     1    -228.6797    -46.6152    192.6036        -220.7212    -46.4623    192.4301
          2     -84.2293   -411.8227    -95.6571         -84.0645   -403.7731    -95.6375
          3     208.4542    -67.0695   -247.6599         208.2551    -67.0221   -239.7893
          (    -296.0541    441.3443      0.8796 ) (    -288.0945    441.0259      0.8786 )
   10     1    -198.9997     60.6660    -41.9346        -191.0412     60.8189    -42.1081
          2      63.8811   -299.9223    -42.4485          64.0459   -291.8727    -42.4290
          3     -47.6641    -79.1965   -142.6448         -47.8632    -79.1491   -134.7742
          (    -213.8556    252.2693      0.0673 ) (    -205.8961    252.4043      0.0691 )
   11     1    -534.6975     26.8198     19.9322        -526.7389     26.9727     19.7587
          2      -0.7437    -41.8594    151.5516          -0.5789    -33.8097    151.5712
          3      26.4257    141.4392   -521.6195          26.2266    141.4866   -513.7489
          (    -366.0588    572.3436      0.8375 ) (    -358.0992    572.3425      0.8385 )
   12     1    -248.1452    -80.5412    101.9319        -240.1867    -80.3882    101.7584
          2     -39.5990   -356.7199    -12.8018         -39.4342   -348.6702    -12.7823
          3     165.2385    -83.8158   -139.5739         165.0393    -83.7683   -131.7033
          (    -248.1463    351.3918      0.6763 ) (    -240.1868    350.9121      0.6767 )
   13     1    -159.1442     46.8244   -213.5718        -151.1857     46.9773   -213.7453
          2      64.9645   -412.8700    -76.4664          65.1293   -404.8204    -76.4469
          3    -210.6658    -73.1428   -196.7733        -210.8650    -73.0954   -188.9027
          (    -256.2625    490.3372      0.7853 ) (    -248.3029    490.4123      0.7869 )
   14     1    -473.0756    -15.1174     -3.3452        -465.1171    -14.9645     -3.5186
          2      -1.0338    -17.6366    132.0495          -0.8690     -9.5870    132.0690
          3     -30.5603    128.5744   -378.7909         -30.7594    128.6218   -370.9203
          (    -289.8344    501.5504      0.7640 ) (    -281.8748    501.7451      0.7636 )
   15     1    -163.8608    -78.5440    214.9974        -155.9023    -78.3910    214.8240
          2    -104.0021   -435.5747    -92.1890        -103.8373   -427.5251    -92.1694
          3     189.3491    -97.7179   -251.4977         189.1499    -97.6705   -243.6271
          (    -283.6444    511.4673      0.7436 ) (    -275.6848    511.0999      0.7431 )
   16     1    -117.5981     56.8149   -207.2156        -109.6396     56.9679   -207.3890
          2      23.3049   -353.0896    -52.1315          23.4697   -345.0400    -52.1120
          3    -175.6123    -67.5996   -205.0914        -175.8115    -67.5522   -197.2208
          (    -225.2597    429.9383      0.7970 ) (    -217.3001    430.0607      0.7984 )
   17     1    -397.0687     -2.4349    -24.6288        -389.1102     -2.2819    -24.8023
          2      -4.1019      4.3986    146.7661          -3.9371     12.4482    146.7856
          3      -6.3351    128.8434   -344.3801          -6.5342    128.8908   -336.5095
          (    -245.6834    460.9344      0.8805 ) (    -237.7238    461.2836      0.8787 )
   18     1    -209.8374    -86.5002    215.6138        -201.8789    -86.3473    215.4404
          2     -96.4361   -430.4393    -78.9872         -96.2713   -422.3897    -78.9676
          3     204.6325    -62.7957   -190.2204         204.4333    -62.7483   -182.3498
          (    -276.8324    501.9389      0.7670 ) (    -268.8728    501.4725      0.7672 )
   19     1    -154.3485     63.6952   -175.7818        -146.3899     63.8481   -175.9553
          2      81.9745   -327.7157    -80.1044          82.1393   -319.6661    -80.0848
          3    -188.3605    -42.3112   -208.8637        -188.5596    -42.2638   -200.9931
          (    -230.3093    393.7465      0.9353 ) (    -222.3497    394.1934      0.9337 )
   20     1    -366.7874      2.4657     -9.1860        -358.8289      2.6186     -9.3595
          2      13.1576      3.8635    107.5706          13.3224     11.9131    107.5901
          3     -15.6928    112.8045   -321.6383         -15.8920    112.8520   -313.7677
          (    -228.1874    414.1025      0.8524 ) (    -220.2278    414.4376      0.8506 )
   21     1    -135.9595    -54.1888    213.9876        -128.0010    -54.0359    213.8141
          2     -38.1705   -392.3244    -89.9496         -38.0057   -384.2748    -89.9300
          3     189.0120    -96.1057   -203.8061         188.8128    -96.0583   -195.9355
          (    -244.0300    493.0824      0.6381 ) (    -236.0704    492.7626      0.6372 )
   22     1    -240.9103     68.4604   -230.7235        -232.9518     68.6133   -230.8970
          2      92.5194   -399.0127    -68.0874          92.6842   -390.9631    -68.0679
          3    -230.7017    -67.2808   -214.9345        -230.9008    -67.2334   -207.0639
          (    -284.9525    491.2812      0.8306 ) (    -276.9929    491.7303      0.8292 )
   23     1    -414.6910     29.1114    -42.4394        -406.7325     29.2643    -42.6129
          2       6.1904    -46.6129    132.8013           6.3553    -38.5633    132.8209
          3      -4.4082    143.4455   -359.2520          -4.6074    143.4929   -351.3814
          (    -273.5186    447.2197      0.7478 ) (    -265.5590    447.5862      0.7460 )
   24     1    -202.3836    -65.5544    223.3923        -194.4251    -65.4015    223.2188
          2     -88.7385   -408.1538   -102.6601         -88.5737   -400.1042   -102.6406
          3     234.9695    -93.2935   -221.0230         234.7703    -93.2461   -213.1524
          (    -277.1868    508.8356      0.8691 ) (    -269.2272    508.5161      0.8683 )
   25     1    -231.2078   -111.0178     80.5787        -223.2493   -110.8648     80.4052
          2     -74.9841   -300.8891    -33.3805         -74.8193   -292.8395    -33.3609
          3      88.6427    -79.5418   -126.1125          88.4435    -79.4944   -118.2419
          (    -219.4031    322.6724      0.2856 ) (    -211.4435    322.1908      0.2855 )
   26     1    -517.0702    -48.9473     18.6955        -509.1117    -48.7944     18.5220
          2      -3.5903    -52.4636    166.6057          -3.4255    -44.4140    166.6252
          3      12.1223    136.9962   -501.5566          11.9231    137.0437   -493.6860
          (    -357.0301    554.8506      0.8053 ) (    -349.0706    554.8202      0.8064 )
   27     1    -106.9255    -39.9780     26.6432         -98.9670    -39.8251     26.4698
          2     -30.6947   -263.0595      0.4054         -30.5299   -255.0099      0.4249
          3      38.9122      7.9298   -135.2155          38.7131      7.9772   -127.3449
          (    -168.4002    190.4754     -0.2511 ) (    -160.4406    190.0932     -0.2527 )
   28     1    -219.8193    -23.8530     -8.7674        -211.8608    -23.7001     -8.9408
          2     -35.1051   -183.2702      1.5671         -34.9402   -175.2206      1.5866
          3       2.1895     14.6819   -205.1003           1.9904     14.7293   -197.2297
          (    -202.7299     71.2928      0.1775 ) (    -194.7703     71.1101      0.1842 )
   29     1    -187.0784    -14.2008     18.6907        -179.1199    -14.0478     18.5172
          2      -9.5028   -135.2270      9.1494          -9.3380   -127.1774      9.1689
          3      10.1477      2.3863   -197.7988           9.9486      2.4337   -189.9282
          (    -173.3681     77.0919      0.1777 ) (    -165.4085     76.9816      0.1846 )
   30     1    -172.6258     10.2857      3.4990        -164.6673     10.4386      3.3255
          2       9.3028   -172.9378     -0.9860           9.4676   -164.8882     -0.9665
          3       8.3705      1.8115   -165.1901           8.1713      1.8590   -157.3195
          (    -170.2512     24.2628     -0.2626 ) (    -162.2916     24.2612     -0.2750 )
   31     1    -209.3902    -15.9140     17.5343        -201.4317    -15.7611     17.3608
          2     -15.0396   -146.4184     25.7900         -14.8748   -138.3688     25.8096
          3      21.5608     21.2514   -210.5457          21.3617     21.2989   -202.6751
          (    -188.7848    100.3632      0.0616 ) (    -180.8252    100.2518      0.0690 )
   32     1    -197.3759    -30.4725     50.7945        -189.4174    -30.3196     50.6210
          2     -11.1939   -187.2794     10.3762         -11.0291   -179.2298     10.3957
          3      43.2188      8.9029   -214.8376          43.0196      8.9503   -206.9670
          (    -199.8310    105.0746     -0.4308 ) (    -191.8714    104.6342     -0.4353 )
   33     1    -216.3875     57.5084    -62.6065        -208.4290     57.6613    -62.7800
          2      24.4409   -249.9988    -17.1683          24.6057   -241.9492    -17.1487
          3     -51.4199     -4.5760   -201.0215         -51.6191     -4.5286   -193.1509
          (    -222.4693    147.1122      0.3830 ) (    -214.5097    147.5210      0.3813 )
   34     1    -163.1811    -11.8648     38.9733        -155.2226    -11.7119     38.7998
          2     -10.1802   -208.8551      7.9966         -10.0154   -200.8055      8.0161
          3      38.6898      0.6769   -203.9399          38.4906      0.7243   -196.0693
          (    -191.9920     92.4833      0.4408 ) (    -184.0325     92.1212      0.4403 )
   35     1    -232.9784     15.5680     17.2128        -225.0199     15.7209     17.0393
          2       6.4731   -238.6784     -9.7799           6.6379   -230.6288     -9.7604
          3      21.9357      3.7929   -224.8704          21.7365      3.8403   -216.9998
          (    -232.1757     47.3881      0.0404 ) (    -224.2162     47.1754      0.0308 )
   36     1    -225.3741      9.7659    -18.3092        -217.4156      9.9188    -18.4827
          2       5.8205   -143.9414     27.7079           5.9853   -135.8918     27.7274
          3     -18.8838     22.0566   -219.7077         -19.0830     22.1040   -211.8371
          (    -196.3411    109.9040      0.2698 ) (    -188.3815    110.2771      0.2642 )
   37     1    2959.8478      7.1362     -6.9563        2967.8063      7.2892     -7.1298
          2      15.8704   3011.4416     -6.9422          16.0352   3019.4912     -6.9226
          3       0.0254     -5.8204   2941.3900          -0.1738     -5.7730   2949.2606
          (    2970.8931     74.0750      0.5364 ) (    2978.8527     74.3575      0.5352 )
   38     1    3019.4564    -13.8703    -19.9725        3027.4149    -13.7174    -20.1460
          2     -13.0840   3022.8895     -7.9775         -12.9192   3030.9391     -7.9580
          3     -21.2393      4.2635   2989.6167         -21.4385      4.3109   2997.4873
          (    3010.6542     60.8246     -0.2525 ) (    3018.6138     60.9789     -0.2620 )
   39     1    2992.2904     15.7144    -52.8645        3000.2489     15.8673    -53.0380
          2      22.7536   3002.8939    -10.0437          22.9184   3010.9436    -10.0242
          3     -48.0222     -2.4121   2995.8911         -48.2213     -2.3647   3003.7617
          (    2997.0251    109.2140     -0.0204 ) (    3004.9847    109.6730     -0.0221 )
   40     1    2997.5451      6.5054     27.1305        3005.5036      6.6584     26.9570
          2      -1.9581   3011.2384     -7.2173          -1.7933   3019.2880     -7.1977
          3      24.0270     -2.4631   2990.6099          23.8279     -2.4157   2998.4805
          (    2999.7978     52.4905     -0.6738 ) (    3007.7574     52.1130     -0.6873 )
   41     1    2977.6743      2.8287      9.4796        2985.6328      2.9816      9.3061
          2      -1.8562   3003.5318     -4.7099          -1.6914   3011.5814     -4.6904
          3       3.7032     -7.3626   2935.4105           3.5041     -7.3152   2943.2811
          (    2972.2055     70.1804     -0.2764 ) (    2980.1651     70.2933     -0.2737 )
   42     1    8672.2280     15.5911    -17.6764        8680.1865     15.7440    -17.8498
          2      26.7586   8675.4019   -176.9114          26.9234   8683.4515   -176.8918
          3     -31.9310   -167.5699   8250.6326         -32.1301   -167.5225   8258.5032
          (    8532.7541    558.1614     -0.6950 ) (    8540.7137    558.4007     -0.6941 )
   43     1    8351.6462    461.4493   -169.5058        8359.6047    461.6022   -169.6793
          2     404.4319   8994.3140   -166.5207         404.5968   9002.3636   -166.5011
          3    -219.0575   -153.0606   8141.3644        -219.2566   -153.0131   8149.2350
          (    8495.7748   1247.6794      0.6744 ) (    8503.7344   1248.1589      0.6740 )
   44     1    8325.7859   -422.4089    182.3563        8333.7444   -422.2560    182.1829
          2    -406.4694   8892.6389   -151.1664        -406.3046   8900.6886   -151.1469
          3     217.7591   -146.4643   8233.4522         217.5600   -146.4169   8241.3228
          (    8483.9590   1133.9644      0.6099 ) (    8491.9186   1133.6417      0.6102 )
   45     1    9088.6470    -64.9344    205.8001        9096.6055    -64.7815    205.6266
          2     -87.4595   8989.4461      7.3509         -87.2947   8997.4957      7.3705
          3     208.3021     14.2923   9062.3442         208.1030     14.3398   9070.2148
          (    9046.8124    448.3057      0.2665 ) (    9054.7720    447.8440      0.2664 )
```

The susceptibility's mean is -209.0. For a cell of 529.4 Å³ that is -0.656×10⁻⁶ by volume, so the sample's own field adds −(8π/3) × (-0.656) = 5.49 ppm. Atom 1's tensor without that term has the diagonal -347.76, -427.56, -211.99, whose mean is -329.10. With the term, and averaged over like atoms, O1 has -323.61 ppm. Like atoms differ by at most 0.00 ppm before they are averaged.

| Site | σ₁₁ | σ₂₂ | σ₃₃ | Isotropic |
| --- | --- | --- | --- | --- |
| O1 | -517.6 | -508.2 | 55.0 | -323.6 |
| O2 | -431.7 | -380.0 | 34.4 | -259.1 |
| O3 | -466.5 | -427.1 | 68.6 | -275.0 |
| O4 | -322.0 | -214.9 | -93.5 | -210.1 |
| O5 | -376.9 | -329.8 | 71.0 | -211.9 |
| O6 | -411.1 | -343.9 | -38.5 | -264.5 |
| O7 | -397.6 | -373.0 | 33.3 | -245.8 |
| O8 | -451.4 | -446.2 | 61.6 | -278.7 |
| O9 | -446.5 | -419.7 | -5.5 | -290.6 |
| O10 | -331.8 | -214.2 | -79.2 | -208.4 |
| O11 | -566.7 | -520.5 | 5.5 | -360.6 |
| O12 | -378.5 | -321.8 | -27.6 | -242.7 |
| O13 | -431.7 | -379.4 | 58.8 | -250.8 |
| O14 | -471.4 | -412.0 | 30.3 | -284.3 |
| O15 | -470.5 | -404.7 | 40.7 | -278.2 |
| O16 | -377.6 | -334.3 | 52.6 | -219.8 |
| O17 | -403.3 | -375.2 | 57.9 | -240.2 |
| O18 | -458.0 | -399.6 | 43.5 | -271.3 |
| O19 | -360.6 | -347.6 | 33.7 | -224.8 |
| O20 | -371.2 | -340.1 | 43.2 | -222.7 |
| O21 | -432.6 | -343.1 | 60.2 | -238.5 |
| O22 | -457.4 | -415.4 | 34.4 | -279.5 |
| O23 | -436.2 | -379.2 | 11.3 | -268.0 |
| O24 | -452.4 | -418.8 | 56.2 | -271.7 |
| O25 | -359.7 | -244.6 | -37.5 | -213.9 |
| O26 | -554.3 | -500.7 | 0.4 | -351.5 |
| O27 | -266.0 | -146.8 | -75.9 | -162.9 |
| Ti1 | -230.6 | -201.5 | -159.6 | -197.2 |
| Ti2 | -203.9 | -172.6 | -127.1 | -167.9 |
| Ti3 | -178.1 | -162.5 | -153.7 | -164.8 |
| Ti4 | -232.2 | -185.6 | -132.1 | -183.3 |
| Ti5 | -254.2 | -179.2 | -149.6 | -194.3 |
| Ti6 | -281.4 | -235.7 | -133.8 | -217.0 |
| Ti7 | -225.7 | -200.1 | -133.7 | -186.5 |
| Ti8 | -250.1 | -227.2 | -202.8 | -226.7 |
| Ti9 | -241.1 | -200.5 | -130.9 | -190.8 |
| Sr1 | 2945.9 | 2963.1 | 3020.1 | 2976.4 |
| Sr2 | 2983.0 | 3021.5 | 3043.9 | 3016.1 |
| Sr3 | 2947.3 | 3003.2 | 3057.0 | 3002.5 |
| Sr4 | 2973.3 | 3017.2 | 3025.4 | 3005.3 |
| Sr5 | 2939.4 | 2984.1 | 3009.6 | 2977.7 |
| Hg1 | 8194.5 | 8667.4 | 8752.8 | 8538.2 |
| Hg2 | 8017.4 | 8220.8 | 9265.6 | 8501.3 |
| Hg3 | 8038.0 | 8258.9 | 9171.5 | 8489.5 |
| Pb1 | 8848.3 | 9012.5 | 9296.1 | 9052.3 |

| Site | Atoms | Isotropic shielding (ppm) | Span (ppm) | Skew |
| --- | --- | --- | --- | --- |
| O1 | 1 | -307.6 ± 16.0 | 580.8 ± 8.3 | +0.90 |
| O2 | 1 | -259.8 ± 0.6 | 469.1 ± 3.0 | +0.79 |
| O3 | 1 | -275.5 ± 0.5 | 538.3 ± 3.1 | +0.82 |
| O4 | 1 | -209.5 ± 0.6 | 249.8 ± 21.4 | +0.01 |
| O5 | 1 | -213.3 ± 1.4 | 433.7 ± 14.2 | +0.82 |
| O6 | 1 | -268.4 ± 3.9 | 363.5 ± 9.0 | +0.64 |
| O7 | 1 | -244.6 ± 1.2 | 430.7 ± 0.2 | +0.84 |
| O8 | 1 | -283.6 ± 5.0 | 497.2 ± 15.8 | +0.98 |
| O9 | 1 | -292.7 ± 2.2 | 442.1 ± 1.0 | +0.93 |
| O10 | 1 | -197.7 ± 10.7 | 268.4 ± 15.8 | +0.00 |
| O11 | 1 | -359.5 ± 1.1 | 573.9 ± 1.7 | +0.85 |
| O12 | 1 | -243.0 ± 0.4 | 340.1 ± 10.9 | +0.69 |
| O13 | 1 | -253.4 ± 2.6 | 490.9 ± 0.3 | +0.81 |
| O14 | 1 | -282.0 ± 2.3 | 504.0 ± 2.3 | +0.77 |
| O15 | 1 | -280.5 ± 2.3 | 518.6 ± 7.4 | +0.71 |
| O16 | 1 | -219.0 ± 0.8 | 421.2 ± 9.0 | +0.82 |
| O17 | 1 | -239.6 ± 0.6 | 466.6 ± 5.4 | +0.88 |
| O18 | 1 | -270.5 ± 0.8 | 483.0 ± 18.5 | +0.82 |
| O19 | 1 | -231.9 ± 7.1 | 416.8 ± 22.5 | +0.94 |
| O20 | 1 | -225.2 ± 2.5 | 413.0 ± 1.3 | +0.86 |
| O21 | 1 | -245.9 ± 7.4 | 485.5 ± 7.3 | +0.66 |
| O22 | 1 | -280.2 ± 0.8 | 502.6 ± 10.8 | +0.81 |
| O23 | 1 | -269.9 ± 1.9 | 455.7 ± 8.2 | +0.76 |
| O24 | 1 | -271.2 ± 0.5 | 511.9 ± 3.3 | +0.91 |
| O25 | 1 | -218.4 ± 4.5 | 330.6 ± 8.4 | +0.29 |
| O26 | 1 | -351.2 ± 0.3 | 554.1 ± 0.5 | +0.79 |
| O27 | 1 | -163.2 ± 0.2 | 193.8 ± 3.7 | -0.22 |
| Ti1 | 1 | -193.6 ± 3.7 | 83.6 ± 12.6 | +0.39 |
| Ti2 | 1 | -168.9 ± 1.0 | 72.8 ± 4.1 | +0.16 |
| Ti3 | 1 | -165.2 ± 0.4 | 20.9 ± 3.4 | +0.39 |
| Ti4 | 1 | -182.3 ± 1.0 | 93.4 ± 6.7 | +0.02 |
| Ti5 | 1 | -195.1 ± 0.8 | 98.5 ± 6.0 | -0.47 |
| Ti6 | 1 | -214.6 ± 2.4 | 139.9 ± 7.7 | +0.39 |
| Ti7 | 1 | -188.3 ± 1.8 | 89.6 ± 2.5 | +0.55 |
| Ti8 | 1 | -225.2 ± 1.5 | 43.1 ± 4.1 | -0.35 |
| Ti9 | 1 | -188.0 ± 2.8 | 105.5 ± 4.7 | +0.36 |
| Sr1 | 1 | 2980.5 ± 4.1 | 63.9 ± 10.4 | -0.14 |
| Sr2 | 1 | 3010.5 ± 5.7 | 53.3 ± 7.6 | -0.27 |
| Sr3 | 1 | 3001.9 ± 0.6 | 111.9 ± 2.2 | +0.04 |
| Sr4 | 1 | 3001.5 ± 3.8 | 50.5 ± 1.5 | -0.77 |
| Sr5 | 1 | 2974.9 ± 2.8 | 66.8 ± 3.3 | -0.26 |
| Hg1 | 1 | 8515.6 ± 22.7 | 536.8 ± 21.5 | -0.65 |
| Hg2 | 1 | 8473.8 ± 27.5 | 1276.5 ± 28.3 | +0.67 |
| Hg3 | 1 | 8506.0 ± 16.6 | 1128.4 ± 5.1 | +0.61 |
| Pb1 | 1 | 9057.0 ± 4.7 | 451.6 ± 3.8 | +0.23 |

### Sr5Ti9Hg3PbO27, polymorph F3, ordering F3-1

Within 0.02 Å its space group is P1, and its cell of 45 atoms has these vectors in Å, which fix x, y and z: a₁ = (-5.4981, 0.0000, 0.0000); a₂ = (-2.7473, -8.2009, 0.0000); a₃ = (0.0021, 0.1561, 11.7453). Each atom's number in VASP's tables for this cell (a supercell has its own), its site and its fractional coordinates are:

```
  1 O1    0.42690 0.43778 0.84252
  2 O2    0.58154 0.71541 0.89280
  3 O3    0.11925 0.97376 0.93256
  4 O4    0.02772 0.31399 0.59714
  5 O5    0.11579 0.59366 0.65896
  6 O6    0.23389 0.86755 0.71945
  7 O7    0.53149 0.19888 0.40776
  8 O8    0.65098 0.48280 0.44884
  9 O9    0.28726 0.77058 0.49914
 10 O10   0.79055 0.75585 0.49032
 11 O11   0.89751 0.03852 0.55605
 12 O12   0.52643 0.31787 0.62451
 13 O13   0.26963 0.66443 0.28850
 14 O14   0.47840 0.91897 0.32288
 15 O15   0.05127 0.19554 0.37628
 16 O16   0.98878 0.49474 0.03227
 17 O17   0.92717 0.81979 0.11175
 18 O18   0.67430 0.13551 0.19068
 19 O19   0.18066 0.05919 0.15111
 20 O20   0.24302 0.36986 0.22602
 21 O21   0.80030 0.60169 0.25932
 22 O22   0.58476 0.02921 0.96032
 23 O23   0.78122 0.26342 0.99622
 24 O24   0.42293 0.57559 0.06772
 25 O25   0.72164 0.88021 0.72219
 26 O26   0.31730 0.15116 0.77180
 27 O27   0.91314 0.43047 0.81479
 28 Ti1   0.76852 0.26132 0.50681
 29 Ti2   0.34140 0.14896 0.28452
 30 Ti3   0.89596 0.03823 0.06456
 31 Ti4   0.12104 0.58275 0.17215
 32 Ti5   0.67228 0.47406 0.94802
 33 Ti6   0.21019 0.36844 0.72441
 34 Ti7   0.42434 0.92833 0.84384
 35 Ti8   0.99665 0.81708 0.61866
 36 Ti9   0.54824 0.70383 0.39299
 37 Sr1   0.60240 0.59771 0.66905
 38 Sr2   0.16116 0.48169 0.44581
 39 Sr3   0.94305 0.93265 0.33986
 40 Sr4   0.81859 0.14897 0.78347
 41 Sr5   0.38706 0.03609 0.56224
 42 Hg1   0.72710 0.37150 0.22569
 43 Hg2   0.50346 0.81207 0.11654
 44 Hg3   0.28393 0.25808 0.00254
 45 Pb1   0.05613 0.69154 0.89631
```

| Site | Atoms in the cell | Neighbours (within 1.2 times either atom's nearest, as they are or scaled by covalent radii, with no atom but hydrogen between; a cation among anions lists only those) |
| --- | --- | --- |
| O1 | 1 | 2 Ti at 1.93–2.03 Å; 1 Pb at 2.55 Å; 2 Sr at 2.81 Å |
| O2 | 1 | 2 Ti at 1.87–2.10 Å; 1 Pb at 2.55 Å; 1 Hg at 2.74 Å; 1 Sr at 2.80 Å |
| O3 | 1 | 2 Ti at 1.90–1.94 Å; 1 Sr at 2.56 Å; 1 Pb at 2.60 Å |
| O4 | 1 | 2 Ti at 1.94 Å; 4 Sr at 2.56–3.05 Å |
| O5 | 1 | 2 Ti at 1.90–2.01 Å; 3 Sr at 2.66–2.81 Å; 1 Pb at 2.89 Å |
| O6 | 1 | 2 Ti at 1.91–1.96 Å; 3 Sr at 2.62–2.85 Å; 1 Pb at 2.93 Å |
| O7 | 1 | 2 Ti at 1.91–1.94 Å; 3 Sr at 2.58–2.78 Å |
| O8 | 1 | 2 Ti at 1.94–1.95 Å; 3 Sr at 2.70–2.80 Å |
| O9 | 1 | 2 Ti at 1.84–2.06 Å; 4 Sr at 2.62–2.86 Å |
| O10 | 1 | 2 Ti at 1.91–2.05 Å; 4 Sr at 2.64–2.88 Å |
| O11 | 1 | 2 Ti at 1.93–1.97 Å; 4 Sr at 2.67–2.81 Å |
| O12 | 1 | 2 Ti at 1.87–2.02 Å; 4 Sr at 2.60–2.95 Å |
| O13 | 1 | 2 Ti at 1.84–2.07 Å; 2 Sr at 2.51–2.63 Å |
| O14 | 1 | 2 Ti at 1.95–1.97 Å; 1 Hg at 2.57 Å; 3 Sr at 2.60–2.96 Å |
| O15 | 1 | 2 Ti at 1.86–2.12 Å; 3 Sr at 2.56–2.92 Å |
| O16 | 1 | 2 Ti at 2.03–2.06 Å; 1 Hg at 2.19 Å; 1 Pb at 2.46 Å |
| O17 | 1 | 2 Ti at 1.93–2.12 Å; 1 Hg at 2.35 Å; 1 Pb at 2.75 Å; 1 Sr at 2.85 Å |
| O18 | 1 | 2 Ti at 1.92–2.11 Å; 1 Hg at 2.19 Å; 1 Sr at 2.60 Å |
| O19 | 1 | 2 Ti at 1.92–2.06 Å; 1 Hg at 2.33 Å; 1 Sr at 2.96 Å |
| O20 | 1 | 2 Ti at 1.87–1.95 Å; 1 Sr at 2.73 Å |
| O21 | 1 | 2 Ti at 2.00–2.09 Å; 1 Hg at 2.18 Å; 1 Hg at 2.64 Å; 1 Sr at 2.93 Å |
| O22 | 1 | 2 Ti at 1.97–2.12 Å; 1 Hg at 2.19 Å; 1 Sr at 2.82 Å |
| O23 | 1 | 2 Ti at 1.83–2.02 Å; 1 Sr at 2.66 Å |
| O24 | 1 | 2 Ti at 1.96–2.05 Å; 1 Hg at 2.29 Å; 1 Pb at 2.81 Å |
| O25 | 1 | 2 Ti at 1.88–2.11 Å; 3 Sr at 2.64–2.79 Å; 1 Pb at 2.90 Å |
| O26 | 1 | 2 Ti at 1.87–2.02 Å; 3 Sr at 2.63–2.75 Å |
| O27 | 1 | 2 Ti at 1.87–2.00 Å; 2 Sr at 2.54–2.67 Å; 1 Pb at 2.78 Å |
| Ti1 | 1 | 6 O at 1.87–2.12 Å |
| Ti2 | 1 | 6 O at 1.86–2.11 Å |
| Ti3 | 1 | 6 O at 1.92–2.12 Å |
| Ti4 | 1 | 6 O at 1.84–2.12 Å |
| Ti5 | 1 | 6 O at 1.83–2.10 Å |
| Ti6 | 1 | 6 O at 1.87–2.03 Å |
| Ti7 | 1 | 6 O at 1.87–2.11 Å |
| Ti8 | 1 | 6 O at 1.88–2.06 Å |
| Ti9 | 1 | 6 O at 1.84–2.09 Å |
| Sr1 | 1 | 12 O at 2.54–2.92 Å |
| Sr2 | 1 | 12 O at 2.56–2.95 Å |
| Sr3 | 1 | 11 O at 2.51–2.96 Å |
| Sr4 | 1 | 12 O at 2.56–3.05 Å |
| Sr5 | 1 | 12 O at 2.58–2.96 Å |
| Hg1 | 1 | 2 O at 2.18 Å |
| Hg2 | 1 | 6 O at 2.29–2.74 Å |
| Hg3 | 1 | 2 O at 2.19 Å |
| Pb1 | 1 | 10 O at 2.46–2.93 Å |

The main mesh makes the crystal repeat after at least 16.5 Å, with 12 k-points. On it r²SCAN-L's least direct gap is 2.44 eV. VASP's susceptibility, in 10⁻⁶ cm³ per mole of cells, and its tensors, in ppm, are:

```
Approximate magnetic susceptibility, vGv (10^-6 cm^3/mole)
     1       -227.064086          1.058539         11.239458
     2          1.053233       -227.044776          5.822371
     3         11.196239          5.827559       -224.874531

CSA tensor (J. Mason, Solid State Nucl. Magn. Reson. 2, 285 (1993))
  for chemical shielding  (including the isotropic core contribution)
  BDIR labels direction of applied magnetic field (i.e. B0)
  For BDIR==1, B0 along x-axis, etc.
  Induced field listed along cartesian directions for each BDIR
 ------------------------------------------------------------------------------------------
                 EXCLUDING G=0 CONTRIBUTION              INCLUDING G=0 CONTRIBUTION
 ------------------------------------------------------------------------------------------
  ion  BDIR            X           Y           Z                X           Y           Z
          (   iso_shield        span        skew ) (   iso_shield        span        skew )
 ------------------------------------------------------------------------------------------
    1     1    -151.5446     47.6357   -203.1497        -143.3344     47.6063   -203.3826
          2      28.9360   -390.9698    -43.5642          28.8927   -382.6559    -43.6657
          3    -174.6869    -64.9748   -226.9627        -174.9839    -65.0591   -218.8559
          (    -256.4924    424.9790      0.8124 ) (    -248.2821    425.2990      0.8128 )
    2     1    -437.3217      9.8690     -0.9423        -429.1114      9.8396     -1.1752
          2     -38.0618    -50.6923    129.5057         -38.1052    -42.3784    129.4043
          3     -16.9675    168.9795   -401.1261         -17.2646    168.8952   -393.0193
          (    -296.3800    461.5885      0.9156 ) (    -288.1697    461.7245      0.9148 )
    3     1    -245.0875    -59.2767    211.4890        -236.8772    -59.3062    211.2561
          2     -97.9467   -436.9488   -109.3331         -97.9901   -428.6348   -109.4346
          3     239.1496    -80.3590   -243.6072         238.8526    -80.4433   -235.5004
          (    -308.5478    495.2159      0.9121 ) (    -300.3375    494.9065      0.9116 )
    4     1    -178.6019     73.6630   -215.7438        -170.3917     73.6336   -215.9767
          2      83.0009   -406.3377    -68.9101          82.9576   -398.0237    -69.0115
          3    -204.1816    -58.0004   -221.9619        -204.4786    -58.0847   -213.8551
          (    -268.9672    464.5864      0.9105 ) (    -260.7568    464.6988      0.9124 )
    5     1    -419.4584      5.7662    -14.5781        -411.2481      5.7368    -14.8110
          2      11.7421     -2.2051    116.9270          11.6988      6.1089    116.8256
          3     -27.7475    127.9504   -364.6884         -28.0445    127.8661   -356.5816
          (    -262.1173    470.4898      0.7927 ) (    -253.9069    470.7596      0.7909 )
    6     1    -193.2726     69.8070   -218.4085        -185.0623     69.7776   -218.6414
          2      91.1226   -439.9822    -80.6896          91.0793   -431.6683    -80.7910
          3    -229.7475    -75.5396   -202.6524        -230.0445    -75.6239   -194.5456
          (    -278.6357    517.3038      0.8319 ) (    -270.4254    517.4353      0.8335 )
    7     1    -232.9112     81.5300   -236.8649        -224.7010     81.5006   -237.0978
          2     103.4928   -408.2245    -68.8096         103.4495   -399.9106    -68.9111
          3    -226.8928    -69.6029   -212.7072        -227.1899    -69.6872   -204.6005
          (    -284.6143    504.9299      0.8385 ) (    -276.4040    505.2629      0.8387 )
    8     1    -439.7540     36.8803    -36.7035        -431.5437     36.8509    -36.9364
          2      10.7185    -18.5895    135.4918          10.6752    -10.2756    135.3903
          3      -7.1682    140.2303   -350.8348          -7.4652    140.1460   -342.7281
          (    -269.7261    486.9241      0.7135 ) (    -261.5158    487.1274      0.7121 )
    9     1    -195.7887    -81.3307    230.2313        -187.5785    -81.3601    229.9984
          2    -107.3173   -392.9995   -101.7039        -107.3606   -384.6856   -101.8054
          3     241.9605    -87.2673   -211.9726         241.6635    -87.3516   -203.8658
          (    -266.9203    511.4664      0.9615 ) (    -258.7099    511.0588      0.9619 )
   10     1    -131.5212     71.3236   -221.6402        -123.3109     71.2942   -221.8731
          2      41.6655   -359.3819    -55.1685          41.6222   -351.0679    -55.2700
          3    -199.0384    -63.0515   -227.2153        -199.3354    -63.1358   -219.1085
          (    -239.3728    452.1173      0.8708 ) (    -231.1625    452.6646      0.8691 )
   11     1    -402.2439      2.7410    -26.9070        -394.0336      2.7116    -27.1399
          2      -1.7850      5.4858    140.1573          -1.8283     13.7997    140.0558
          3     -10.6408    122.6757   -341.2225         -10.9378    122.5914   -333.1157
          (    -245.9935    463.4310      0.8288 ) (    -237.7832    463.6885      0.8270 )
   12     1    -201.4778    -76.0697    215.4025        -193.2675    -76.0992    215.1696
          2     -79.7125   -425.1243    -93.2481         -79.7558   -416.8104    -93.3495
          3     211.3492    -77.6003   -184.9014         211.0521    -77.6846   -176.7947
          (    -270.5012    502.0536      0.8129 ) (    -262.2908    501.7690      0.8120 )
   13     1    -306.9460    100.7063   -201.0411        -298.7357    100.6769   -201.2740
          2     123.0457   -413.2322   -165.9443         123.0024   -404.9182   -166.0458
          3    -262.0415   -156.8387   -203.7849        -262.3386   -156.9230   -195.6781
          (    -307.9877    568.4845      0.9110 ) (    -299.7774    568.9213      0.9102 )
   14     1    -403.1365    -75.8704    -42.8142        -394.9263    -75.8998    -43.0471
          2     -10.9554    -24.9707    122.4208         -10.9987    -16.6568    122.3193
          3     -22.3030    152.2240   -339.9150         -22.6000    152.1397   -331.8082
          (    -256.0074    450.7081      0.8437 ) (    -247.7971    450.9955      0.8419 )
   15     1    -124.1892    -71.9906    230.0114        -115.9790    -72.0200    229.7785
          2     -43.3087   -435.6356    -47.5468         -43.3521   -427.3216    -47.6482
          3     230.6666    -93.5525   -254.0723         230.3695    -93.6368   -245.9655
          (    -271.2990    529.7289      0.8188 ) (    -263.0887    529.4425      0.8179 )
   16     1    -167.0858     35.0232    -16.3382        -158.8755     34.9938    -16.5711
          2      31.5952   -244.8362    -29.9853          31.5519   -236.5223    -30.0868
          3     -29.2401    -12.6632   -119.1019         -29.5371    -12.7475   -110.9951
          (    -177.0080    155.9085     -0.1273 ) (    -168.7976    155.9506     -0.1221 )
   17     1    -350.8860     32.0745     31.1093        -342.6757     32.0451     30.8765
          2      60.2293    -45.2958    118.3664          60.1859    -36.9818    118.2650
          3      47.5273    190.9923   -256.1293          47.2303    190.9080   -248.0226
          (    -217.4370    411.1439      0.8346 ) (    -209.2267    410.8898      0.8360 )
   18     1    -231.6752   -107.0801     87.2314        -223.4649   -107.1095     86.9985
          2     -76.5226   -319.2324    -40.6152         -76.5659   -310.9184    -40.7166
          3      90.6983    -74.5334   -132.0514          90.4013    -74.6177   -123.9446
          (    -227.6530    332.2643      0.3001 ) (    -219.4427    332.0191      0.2988 )
   19     1    -220.0066     43.9649   -122.5389        -211.7964     43.9355   -122.7718
          2      17.1257   -386.1897     30.5523          17.0823   -377.8757     30.4509
          3    -191.9606     -8.0819   -203.1747        -192.2576     -8.1662   -195.0680
          (    -269.7903    355.4107      0.6495 ) (    -261.5800    355.5838      0.6513 )
   20     1    -504.6561    -67.5722     14.4831        -496.4458    -67.6016     14.2503
          2      -5.6836    -45.6408    167.0013          -5.7269    -37.3268    166.8998
          3      16.6869    138.0123   -503.3082          16.3899    137.9280   -495.2014
          (    -351.2017    563.6857      0.7635 ) (    -342.9913    563.5743      0.7647 )
   21     1     -97.6160    -44.3865     39.1842         -89.4058    -44.4160     38.9513
          2     -24.0515   -247.8915     -0.3724         -24.0948   -239.5775     -0.4739
          3      42.3812      2.2451   -120.7475          42.0842      2.1609   -112.6407
          (    -155.4183    193.2250     -0.1246 ) (    -147.2080    192.8710     -0.1271 )
   22     1    -167.0957     69.2981    -40.6210        -158.8854     69.2687    -40.8539
          2      74.4445   -285.9750    -41.6396          74.4012   -277.6610    -41.7410
          3     -41.2325    -68.4690   -140.4577         -41.5296    -68.5533   -132.3509
          (    -197.8428    251.8583     -0.0553 ) (    -189.6325    251.9689     -0.0513 )
   23     1    -538.3744     17.9820     13.3633        -530.1641     17.9526     13.1304
          2      -6.2869    -42.4566    164.5506          -6.3303    -34.1427    164.4491
          3      22.0477    168.8798   -531.3780          21.7506    168.7955   -523.2712
          (    -370.7363    596.7229      0.8202 ) (    -362.5260    596.6465      0.8209 )
   24     1    -250.0133    -70.7477     79.7723        -241.8030    -70.7771     79.5394
          2     -31.8831   -334.7530      3.4479         -31.9265   -326.4391      3.3464
          3     135.9161    -73.8650   -131.6581         135.6190    -73.9493   -123.5513
          (    -238.8081    304.1364      0.6010 ) (    -230.5978    303.7915      0.6001 )
   25     1    -154.7637    -73.8893    212.7798        -146.5534    -73.9187    212.5469
          2     -60.4881   -426.5829    -92.8433         -60.5315   -418.2689    -92.9448
          3     192.5060    -94.2301   -225.1902         192.2090    -94.3144   -217.0834
          (    -268.8456    506.6235      0.6859 ) (    -260.6352    506.3604      0.6849 )
   26     1    -473.8162    -10.7338    -13.6506        -465.6059    -10.7633    -13.8835
          2       0.1765    -19.7130    143.1703           0.1331    -11.3991    143.0689
          3     -44.3445    144.4156   -388.6148         -44.6416    144.3313   -380.5080
          (    -294.0480    517.6896      0.7572 ) (    -285.8377    517.9299      0.7558 )
   27     1    -172.3544    -71.0731    195.9284        -164.1442    -71.1025    195.6955
          2     -95.1955   -437.0881   -100.7681         -95.2388   -428.7741   -100.8696
          3     181.0642    -95.9614   -247.3639         180.7672    -96.0457   -239.2571
          (    -285.6021    496.6424      0.6644 ) (    -277.3918    496.4089      0.6633 )
   28     1    -180.0911      1.2191      5.3884        -171.8809      1.1897      5.1556
          2      -3.4320   -157.9472      5.2450          -3.4753   -149.6333      5.1436
          3      15.6375      2.3009   -172.0677          15.3405      2.2166   -163.9610
          (    -170.0354     30.7792     -0.4334 ) (    -161.8250     30.5762     -0.4133 )
   29     1    -170.2446    -10.1342     38.5453        -162.0343    -10.1636     38.3124
          2     -10.6753   -207.3167     -6.8457         -10.7187   -199.0028     -6.9471
          3      32.6243     -7.9317   -211.3668          32.3272     -8.0160   -203.2601
          (    -196.3094     84.9373      0.4811 ) (    -188.0991     84.5871      0.4807 )
   30     1    -244.1158     18.0448     28.4561        -235.9056     18.0154     28.2232
          2      18.4105   -238.4521    -14.7461          18.3672   -230.1381    -14.8476
          3      25.3184      6.9725   -229.4435          25.0214      6.8882   -221.3367
          (    -237.3371     66.5293     -0.2239 ) (    -229.1268     66.0184     -0.2331 )
   31     1    -218.5676     44.8428    -56.2301        -210.3574     44.8134    -56.4630
          2      25.4053   -246.2122    -13.2052          25.3620   -237.8983    -13.3067
          3     -57.8449     -2.2463   -198.9732         -58.1420     -2.3306   -190.8664
          (    -221.2510    139.8100      0.3702 ) (    -213.0407    140.0980      0.3729 )
   32     1    -242.1346    -26.8562    -14.6323        -233.9244    -26.8856    -14.8652
          2     -34.9651   -179.2027     13.6817         -35.0085   -170.8887     13.5802
          3      -7.3266     14.3802   -208.1704          -7.6236     14.2959   -200.0636
          (    -209.8359     94.9357      0.1257 ) (    -201.6256     95.1125      0.1263 )
   33     1    -192.4845    -22.5830     22.4026        -184.2742    -22.6124     22.1697
          2     -19.8830   -142.2550     13.8773         -19.9263   -133.9411     13.7759
          3      12.7913      8.5984   -182.6123          12.4943      8.5141   -174.5055
          (    -172.4506     79.7239     -0.1065 ) (    -164.2403     79.6166     -0.0941 )
   34     1    -230.6310      3.4972    -12.2115        -222.4207      3.4678    -12.4444
          2      -2.4640   -142.9653     29.5890          -2.5074   -134.6514     29.4876
          3     -13.7646     28.4079   -225.1881         -14.0616     28.3236   -217.0813
          (    -199.5948    111.5866      0.5462 ) (    -191.3845    111.8892      0.5387 )
   35     1    -196.8002    -19.7174     25.0502        -188.5899    -19.7468     24.8173
          2     -20.7249   -145.3442     16.3446         -20.7682   -137.0302     16.2431
          3      23.7910     13.1542   -218.1599          23.4940     13.0699   -210.0531
          (    -186.7681    102.1752     -0.1263 ) (    -178.5577    102.0846     -0.1172 )
   36     1    -183.8585    -22.5600     32.2172        -175.6483    -22.5894     31.9843
          2     -13.0032   -190.3847      2.1721         -13.0465   -182.0707      2.0706
          3      36.8075     -1.1430   -205.5233          36.5105     -1.2273   -197.4165
          (    -193.2555     80.7713     -0.0115 ) (    -185.0452     80.3888     -0.0098 )
   37     1    3010.9134     -5.5040    -26.3810        3019.1236     -5.5334    -26.6139
          2      -5.6823   3018.5340      0.2540          -5.7256   3026.8479      0.1526
          3     -26.1056      7.3294   2993.7077         -26.4027      7.2451   3001.8145
          (    3007.7183     58.3748     -0.3946 ) (    3015.9287     58.8729     -0.3986 )
   38     1    3006.9708    -18.7621     43.2433        3015.1811    -18.7915     43.0104
          2     -21.3325   2994.2103     -4.3197         -21.3758   3002.5243     -4.4211
          3      48.3047     -3.2770   3001.0148          48.0077     -3.3613   3009.1216
          (    3000.7320    100.0339      0.2465 ) (    3008.9423     99.5792      0.2476 )
   39     1    2969.0123      1.3075     10.1993        2977.2226      1.2781      9.9664
          2       1.8671   2995.5516     -7.3693           1.8238   3003.8655     -7.4708
          3       4.1392    -12.8245   2945.0675           3.8422    -12.9088   2953.1742
          (    2969.8771     56.3109     -0.0570 ) (    2978.0874     56.4347     -0.0495 )
   40     1    2994.5565     22.2706    -52.3843        3002.7667     22.2412    -52.6172
          2      22.7548   3005.9333     -6.0648          22.7114   3014.2472     -6.1663
          3     -49.9666     -6.4192   2993.9868         -50.2636     -6.5035   3002.0935
          (    2998.1588    113.2992     -0.0298 ) (    3006.3692    113.7906     -0.0307 )
   41     1    2987.5735      8.1518     21.7833        2995.7838      8.1224     21.5504
          2      -0.1838   3003.7930      2.3816          -0.2271   3012.1069      2.2802
          3      17.0105     -0.1441   2984.9650          16.7135     -0.2284   2993.0718
          (    2992.1105     41.8515     -0.6387 ) (    3000.3208     41.4142     -0.6474 )
   42     1    8290.3876    466.1725   -193.9335        8298.5978    466.1431   -194.1664
          2     406.0584   8931.7356   -161.0332         406.0151   8940.0495   -161.1347
          3    -229.1435   -146.2059   8152.1386        -229.4405   -146.2902   8160.2454
          (    8458.0872   1237.0993      0.6197 ) (    8466.2976   1237.4787      0.6192 )
   43     1    8650.5581     45.3306    -17.3929        8658.7683     45.3011    -17.6258
          2      38.9271   8679.2559   -186.8711          38.8838   8687.5698   -186.9726
          3     -24.9634   -185.8625   8228.1688         -25.2605   -185.9468   8236.2755
          (    8519.3276    604.3161     -0.5570 ) (    8527.5379    604.6200     -0.5567 )
   44     1    8330.5908   -448.5854    180.9493        8338.8011   -448.6148    180.7164
          2    -408.9428   8945.9395   -160.2217        -408.9862   8954.2535   -160.3231
          3     221.9807   -159.7607   8189.8717         221.6837   -159.8450   8197.9785
          (    8488.8007   1200.9177      0.6524 ) (    8497.0110   1200.7714      0.6533 )
   45     1    8953.8100    -54.4264     80.7819        8962.0203    -54.4558     80.5490
          2     -31.9041   8965.9719     69.8968         -31.9474   8974.2859     69.7953
          3     111.4739     50.0979   8811.7333         111.1769     50.0136   8819.8401
          (    8910.5051    268.9951     -0.8112 ) (    8918.7154    268.7770     -0.8105 )
```

The susceptibility's mean is -226.3. For a cell of 529.6 Å³ that is -0.710×10⁻⁶ by volume, so the sample's own field adds −(8π/3) × (-0.710) = 5.95 ppm. Atom 1's tensor without that term has the diagonal -151.54, -390.97, -226.96, whose mean is -256.49. With the term, and averaged over like atoms, O1 has -250.55 ppm. Like atoms differ by at most 0.00 ppm before they are averaged.

| Site | σ₁₁ | σ₂₂ | σ₃₃ | Isotropic |
| --- | --- | --- | --- | --- |
| O1 | -405.7 | -365.7 | 19.8 | -250.5 |
| O2 | -450.8 | -431.2 | 10.7 | -290.4 |
| O3 | -474.9 | -453.0 | 20.1 | -302.6 |
| O4 | -424.8 | -404.4 | 40.1 | -263.0 |
| O5 | -429.5 | -380.2 | 41.2 | -256.2 |
| O6 | -459.6 | -416.4 | 58.0 | -272.7 |
| O7 | -460.7 | -420.0 | 44.7 | -278.7 |
| O8 | -449.5 | -379.3 | 37.5 | -263.8 |
| O9 | -434.5 | -424.9 | 76.5 | -261.0 |
| O10 | -394.2 | -364.6 | 58.6 | -233.4 |
| O11 | -408.0 | -367.8 | 55.6 | -240.0 |
| O12 | -447.6 | -400.3 | 54.3 | -264.6 |
| O13 | -500.3 | -474.7 | 68.8 | -302.0 |
| O14 | -412.3 | -376.5 | 38.6 | -250.1 |
| O15 | -458.0 | -409.6 | 71.6 | -265.4 |
| O16 | -252.3 | -164.7 | -96.2 | -171.1 |
| O17 | -359.6 | -325.9 | 51.1 | -211.5 |
| O18 | -371.2 | -254.8 | -39.1 | -221.7 |
| O19 | -403.1 | -341.1 | -47.4 | -263.8 |
| O20 | -555.1 | -488.9 | 8.3 | -345.3 |
| O21 | -250.1 | -141.2 | -57.1 | -149.5 |
| O22 | -320.1 | -187.6 | -68.0 | -191.9 |
| O23 | -581.4 | -528.1 | 15.1 | -364.8 |
| O24 | -354.4 | -293.6 | -50.5 | -232.9 |
| O25 | -458.4 | -378.4 | 48.1 | -262.9 |
| O26 | -481.8 | -418.5 | 36.0 | -288.1 |
| O27 | -473.1 | -389.3 | 23.4 | -279.7 |
| Ti1 | -181.4 | -159.8 | -151.0 | -164.1 |
| Ti2 | -225.8 | -204.0 | -141.3 | -190.4 |
| Ti3 | -267.0 | -226.2 | -201.0 | -231.4 |
| Ti4 | -276.7 | -232.8 | -136.5 | -215.3 |
| Ti5 | -249.4 | -207.8 | -154.4 | -203.9 |
| Ti6 | -207.5 | -164.0 | -128.0 | -166.5 |
| Ti7 | -239.5 | -213.7 | -127.8 | -193.6 |
| Ti8 | -233.8 | -176.8 | -131.9 | -180.8 |
| Ti9 | -227.5 | -187.2 | -147.2 | -187.3 |
| Sr1 | 2980.3 | 3021.5 | 3039.2 | 3013.7 |
| Sr2 | 2961.1 | 2998.4 | 3060.6 | 3006.7 |
| Sr3 | 2947.2 | 2976.8 | 3003.5 | 2975.8 |
| Sr4 | 2946.6 | 3005.2 | 3060.5 | 3004.1 |
| Sr5 | 2972.9 | 3007.0 | 3014.2 | 2998.1 |
| Hg1 | 7973.0 | 8208.6 | 9210.5 | 8464.0 |
| Hg2 | 8166.9 | 8637.5 | 8771.5 | 8525.3 |
| Hg3 | 8025.2 | 8233.2 | 9225.8 | 8494.7 |
| Pb1 | 8745.9 | 8989.0 | 9014.5 | 8916.5 |

The coarser mesh makes the crystal repeat after at least 11.7 Å, with 6 k-points. On it r²SCAN-L's least direct gap is 2.44 eV. VASP's susceptibility, in 10⁻⁶ cm³ per mole of cells, and its tensors, in ppm, are:

```
Approximate magnetic susceptibility, vGv (10^-6 cm^3/mole)
     1       -195.921620         -1.373513         11.294764
     2         -1.754773       -190.365901          3.886610
     3         11.699883          4.092580       -190.549870

CSA tensor (J. Mason, Solid State Nucl. Magn. Reson. 2, 285 (1993))
  for chemical shielding  (including the isotropic core contribution)
  BDIR labels direction of applied magnetic field (i.e. B0)
  For BDIR==1, B0 along x-axis, etc.
  Induced field listed along cartesian directions for each BDIR
 ------------------------------------------------------------------------------------------
                 EXCLUDING G=0 CONTRIBUTION              INCLUDING G=0 CONTRIBUTION
 ------------------------------------------------------------------------------------------
  ion  BDIR            X           Y           Z                X           Y           Z
          (   iso_shield        span        skew ) (   iso_shield        span        skew )
 ------------------------------------------------------------------------------------------
    1     1    -158.3527     46.5856   -201.6378        -150.7121     46.5857   -201.8907
          2      27.3334   -393.1023    -30.6283          27.3819   -385.4139    -30.7151
          3    -175.2018    -66.0854   -225.1066        -175.5135    -66.1101   -217.6399
          (    -258.8539    417.0841      0.8449 ) (    -251.2553    417.3811      0.8459 )
    2     1    -435.8293      5.1387     -0.6170        -428.1886      5.1388     -0.8699
          2     -37.9753    -56.3531    129.1419         -37.9269    -48.6647    129.0551
          3     -13.5640    169.4680   -403.1801         -13.8758    169.4432   -395.7134
          (    -298.4542    458.4362      0.9035 ) (    -290.8556    458.5643      0.9029 )
    3     1    -250.8044    -42.2656    207.7273        -243.1637    -42.2656    207.4745
          2     -85.9520   -435.8676   -109.3977         -85.9036   -428.1792   -109.4845
          3     236.5951    -81.0143   -244.0071         236.2833    -81.0390   -236.5404
          (    -310.2264    491.6331      0.8324 ) (    -302.6278    491.2563      0.8317 )
    4     1    -165.9101     78.7583   -220.7457        -158.2694     78.7584   -220.9986
          2      86.4904   -403.1089    -62.6871          86.5388   -395.4205    -62.7739
          3    -204.2578    -56.5688   -222.0546        -204.5695    -56.5935   -214.5879
          (    -263.6912    473.6053      0.8907 ) (    -256.0926    473.8326      0.8922 )
    5     1    -423.4341     10.7988    -15.7635        -415.7934     10.7988    -16.0164
          2      14.4871     -3.2323    115.0391          14.5355      4.4561    114.9523
          3     -29.0887    128.9642   -362.2720         -29.4005    128.9395   -354.8053
          (    -262.9794    473.8200      0.7653 ) (    -255.3808    474.1004      0.7636 )
    6     1    -204.8237     71.9294   -215.2933        -197.1830     71.9295   -215.5462
          2      90.8954   -451.1566    -78.0566          90.9439   -443.4681    -78.1434
          3    -228.5814    -75.2677   -202.0405        -228.8932    -75.2924   -194.5738
          (    -286.0069    520.4025      0.8020 ) (    -278.4083    520.5804      0.8036 )
    7     1    -221.7276     74.0539   -238.8226        -214.0869     74.0540   -239.0755
          2      98.1300   -404.8612    -61.6629          98.1784   -397.1727    -61.7498
          3    -228.3438    -67.3003   -212.3416        -228.6555    -67.3251   -204.8750
          (    -279.6435    501.2815      0.8489 ) (    -272.0449    501.7366      0.8485 )
    8     1    -425.7549     33.1927    -42.0539        -418.1142     33.1928    -42.3067
          2      10.1552    -12.0057    133.9781          10.2036     -4.3173    133.8912
          3      -9.6354    138.0020   -348.9040          -9.9472    137.9773   -341.4374
          (    -262.2216    482.6139      0.7118 ) (    -254.6230    482.8766      0.7101 )
    9     1    -196.1804    -73.3314    232.5900        -188.5397    -73.3313    232.3371
          2     -99.7059   -381.7287    -91.0791         -99.6575   -374.0403    -91.1659
          3     238.3509    -88.9636   -212.6238         238.0391    -88.9883   -205.1571
          (    -263.5110    506.8314      0.9007 ) (    -255.9124    506.3486      0.9010 )
   10     1    -122.2132     68.7556   -225.3628        -114.5725     68.7557   -225.6156
          2      33.7330   -353.6974    -44.0800          33.7814   -346.0090    -44.1669
          3    -201.5108    -64.8648   -226.7906        -201.8225    -64.8895   -219.3239
          (    -234.2337    456.6884      0.8462 ) (    -226.6351    457.2654      0.8448 )
   11     1    -400.9757     -7.8599    -32.1035        -393.3350     -7.8599    -32.3564
          2      -5.5405     -1.7704    136.8587          -5.4921      5.9180    136.7719
          3     -12.5516    123.1230   -340.1834         -12.8633    123.0983   -332.7168
          (    -247.6432    456.4805      0.8177 ) (    -240.0446    456.7672      0.8158 )
   12     1    -178.8464    -71.4547    221.2834        -171.2057    -71.4546    221.0305
          2     -76.7309   -419.6289    -87.1153         -76.6825   -411.9405    -87.2021
          3     211.8319    -78.4325   -184.0080         211.5201    -78.4573   -176.5413
          (    -260.8277    506.8816      0.8065 ) (    -253.2291    506.5436      0.8055 )
   13     1    -306.3555     90.4429   -200.3790        -298.7148     90.4430   -200.6318
          2     104.4975   -410.1119   -160.0383         104.5459   -402.4235   -160.1251
          3    -261.6507   -155.0344   -205.1548        -261.9624   -155.0591   -197.6881
          (    -307.2074    563.1593      0.8457 ) (    -299.6088    563.6138      0.8450 )
   14     1    -402.9796    -78.0791    -45.0367        -395.3389    -78.0791    -45.2895
          2     -11.1902    -27.9218    120.9774         -11.1417    -20.2334    120.8906
          3     -24.2233    149.8846   -338.8386         -24.5350    149.8599   -331.3719
          (    -256.5800    448.6292      0.8265 ) (    -248.9814    448.9165      0.8247 )
   15     1    -125.8010    -71.5100    229.7224        -118.1603    -71.5099    229.4695
          2     -44.1264   -434.9250    -37.1838         -44.0780   -427.2366    -37.2706
          3     228.9541    -91.5873   -254.1566         228.6424    -91.6120   -246.6899
          (    -271.6275    520.8049      0.8516 ) (    -264.0289    520.4928      0.8507 )
   16     1    -181.9005     41.7067     -6.2075        -174.2598     41.7067     -6.4604
          2      32.3087   -251.6130    -17.9577          32.3571   -243.9246    -18.0445
          3     -32.5022    -15.1184   -119.1359         -32.8140    -15.1431   -111.6692
          (    -184.2165    159.5096     -0.1511 ) (    -176.6179    159.5363     -0.1479 )
   17     1    -348.6330     44.4790     40.1319        -340.9923     44.4791     39.8790
          2      60.7627    -34.2134    114.9799          60.8111    -26.5250    114.8931
          3      46.5214    193.7343   -255.7599          46.2096    193.7096   -248.2932
          (    -212.8688    422.1590      0.8211 ) (    -205.2702    421.8862      0.8230 )
   18     1    -219.5654   -108.2576     82.0338        -211.9247   -108.2575     81.7809
          2     -75.8263   -311.0205    -35.3299         -75.7779   -303.3321    -35.4167
          3      92.7989    -76.8291   -131.3313          92.4871    -76.8538   -123.8646
          (    -220.6391    326.1721      0.2878 ) (    -213.0405    325.8090      0.2865 )
   19     1    -214.5771     46.2790   -126.2834        -206.9364     46.2791   -126.5362
          2      19.3986   -386.9952     33.6381          19.4470   -379.3067     33.5512
          3    -195.6469     -9.8521   -204.6516        -195.9586     -9.8768   -197.1850
          (    -268.7413    364.1024      0.6382 ) (    -261.1427    364.3853      0.6393 )
   20     1    -508.7887    -67.9301     12.2763        -501.1480    -67.9301     12.0234
          2      -5.8842    -52.9906    166.1599          -5.8357    -45.3021    166.0731
          3      15.9807    139.8447   -501.8479          15.6689    139.8200   -494.3812
          (    -354.5424    556.9731      0.7775 ) (    -346.9438    556.8580      0.7788 )
   21     1     -90.2642    -41.2395     42.1859         -82.6235    -41.2394     41.9331
          2     -25.4242   -247.1337      0.1967         -25.3758   -239.4452      0.1099
          3      42.7266      3.1044   -121.8127          42.4148      3.0796   -114.3460
          (    -153.0702    197.7630     -0.0849 ) (    -145.4716    197.3904     -0.0872 )
   22     1    -162.7363     68.4997    -35.6278        -155.0957     68.4997    -35.8807
          2      73.7759   -289.5630    -40.2710          73.8244   -281.8746    -40.3578
          3     -41.9555    -70.3395   -141.8031         -42.2672    -70.3642   -134.3365
          (    -198.0342    252.7131     -0.0977 ) (    -190.4356    252.8825     -0.0937 )
   23     1    -537.1777     23.1609     19.3834        -529.5370     23.1610     19.1305
          2      -2.7134    -39.4212    164.7821          -2.6650    -31.7328    164.6953
          3      24.0647    167.0638   -531.1793          23.7529    167.0391   -523.7126
          (    -369.2594    599.9805      0.8107 ) (    -361.6608    599.9138      0.8115 )
   24     1    -250.4971    -65.6498     72.5504        -242.8564    -65.6497     72.2975
          2     -30.3273   -327.1227      5.2487         -30.2789   -319.4343      5.1619
          3     138.8385    -76.4397   -131.3020         138.5268    -76.4644   -123.8353
          (    -236.3073    293.5257      0.6398 ) (    -228.7087    293.0826      0.6391 )
   25     1    -166.2838    -81.2371    205.9805        -158.6431    -81.2371    205.7276
          2     -71.6069   -436.3833    -94.9142         -71.5584   -428.6949    -95.0010
          3     191.3339    -94.8397   -224.4752         191.0221    -94.8644   -217.0085
          (    -275.7141    508.5428      0.6764 ) (    -268.1155    508.2373      0.6753 )
   26     1    -471.5326    -12.0075    -13.4104        -463.8919    -12.0074    -13.6633
          2       0.0442    -20.1383    142.5282           0.0926    -12.4499    142.4414
          3     -43.3926    141.4289   -389.4539         -43.7044    141.4042   -381.9872
          (    -293.7082    513.6852      0.7643 ) (    -286.1096    513.9382      0.7629 )
   27     1    -164.1505    -64.3941    199.7150        -156.5098    -64.3940    199.4622
          2     -97.1170   -437.6804   -100.7869         -97.0685   -429.9919   -100.8738
          3     179.6881    -95.0859   -246.5471         179.3763    -95.1106   -239.0805
          (    -282.7927    501.4386      0.6528 ) (    -275.1941    501.1511      0.6517 )
   28     1    -179.1915      0.7377      1.4790        -171.5508      0.7378      1.2261
          2      -5.2040   -158.5304      2.4247          -5.1556   -150.8420      2.3379
          3      14.3456      2.0272   -172.2117          14.0339      2.0024   -164.7450
          (    -169.9779     26.5929     -0.3247 ) (    -162.3793     26.4089     -0.2892 )
   29     1    -168.0909    -12.8533     38.6717        -160.4502    -12.8533     38.4189
          2      -8.2431   -207.2447     -2.8893          -8.1947   -199.5563     -2.9761
          3      31.7674     -6.6038   -209.3726          31.4557     -6.6285   -201.9059
          (    -194.9027     83.8616      0.5164 ) (    -187.3041     83.4691      0.5165 )
   30     1    -246.3417     17.9041     30.9715        -238.7010     17.9042     30.7187
          2      13.1021   -240.8254    -10.5569          13.1505   -233.1370    -10.6437
          3      26.7162      8.7301   -226.7746          26.4045      8.7054   -219.3080
          (    -237.9806     68.5427     -0.0324 ) (    -230.3820     68.0274     -0.0389 )
   31     1    -219.1429     44.6877    -61.7076        -211.5022     44.6877    -61.9604
          2      29.4371   -248.4282    -12.5101          29.4855   -240.7398    -12.5969
          3     -58.5350     -1.5240   -199.0402         -58.8468     -1.5487   -191.5735
          (    -222.2038    147.4041      0.3504 ) (    -214.6052    147.7871      0.3519 )
   32     1    -241.1126    -21.8623    -16.9133        -233.4720    -21.8622    -17.1661
          2     -34.0347   -177.7008     22.1199         -33.9863   -170.0124     22.0331
          3      -6.0353     15.0375   -206.2029          -6.3470     15.0128   -198.7362
          (    -208.3388     94.4581      0.2202 ) (    -200.7402     94.5315      0.2224 )
   33     1    -191.2936    -21.7428     23.2165        -183.6529    -21.7428     22.9637
          2     -15.9986   -145.5466     15.8792         -15.9502   -137.8581     15.7924
          3      13.6000      8.6075   -182.8164          13.2883      8.5828   -175.3498
          (    -173.2189     75.3386     -0.1960 ) (    -165.6203     75.1486     -0.1829 )
   34     1    -231.3519      2.2364    -16.0439        -223.7112      2.2364    -16.2967
          2      -2.0805   -145.2831     34.2898          -2.0320   -137.5947     34.2030
          3     -13.5141     28.5127   -223.6327         -13.8258     28.4880   -216.1660
          (    -200.0892    113.1595      0.5038 ) (    -192.4906    113.4976      0.4953 )
   35     1    -194.7119    -20.3077     26.1244        -187.0712    -20.3076     25.8715
          2     -21.8085   -144.2743     16.1106         -21.7601   -136.5858     16.0237
          3      23.3281     10.3163   -219.0800          23.0164     10.2916   -211.6133
          (    -186.0221    103.3831     -0.1209 ) (    -178.4235    103.2493     -0.1129 )
   36     1    -184.0557    -25.3307     33.9598        -176.4150    -25.3306     33.7070
          2     -11.9421   -198.3151     -5.2908         -11.8937   -190.6267     -5.3776
          3      35.6934     -1.6412   -204.2603          35.3817     -1.6660   -196.7936
          (    -195.5437     81.1394      0.2494 ) (    -187.9451     80.6734      0.2514 )
   37     1    3019.0285     -7.6178    -25.4420        3026.6692     -7.6177    -25.6948
          2      -9.3809   3021.8525     -5.9300          -9.3325   3029.5409     -6.0168
          3     -27.5051      7.7497   2994.5837         -27.8168      7.7250   3002.0504
          (    3011.8216     62.0410     -0.3373 ) (    3019.4202     62.5656     -0.3420 )
   38     1    2998.4264    -11.8210     42.9332        3006.0671    -11.8209     42.6804
          2     -18.6458   2997.1389     -8.8841         -18.5973   3004.8273     -8.9709
          3      48.1070     -2.5349   3001.3608          47.7952     -2.5596   3008.8275
          (    2998.9754     96.4145      0.1502 ) (    3006.5740     95.8732      0.1502 )
   39     1    2960.6262      8.8451     10.9780        2968.2669      8.8451     10.7252
          2       4.9788   2998.3342    -11.9184           5.0272   3006.0226    -12.0052
          3       2.2993    -13.7523   2945.2028           1.9876    -13.7770   2952.6695
          (    2968.0544     62.7554      0.2416 ) (    2975.6530     62.8246      0.2497 )
   40     1    2995.4274     22.9840    -50.7558        3003.0681     22.9840    -51.0086
          2      25.9746   3010.8267     -9.7646          26.0230   3018.5152     -9.8514
          3     -50.4750     -7.0586   2994.3540         -50.7867     -7.0833   3001.8206
          (    3000.2027    115.1782     -0.0175 ) (    3007.8013    115.7374     -0.0186 )
   41     1    2981.6166      6.7267     23.3527        2989.2573      6.7267     23.0998
          2      -0.0081   2997.7443     -3.0498           0.0403   3005.4327     -3.1366
          3      17.5696      0.8278   2987.7266          17.2579      0.8031   2995.1933
          (    2989.0292     41.9305     -0.6288 ) (    2996.6278     41.3642     -0.6444 )
   42     1    8339.6856    447.7128   -186.9410        8347.3263    447.7129   -187.1938
          2     384.5937   8945.4602   -163.1220         384.6421   8953.1486   -163.2088
          3    -230.7628   -144.0326   8155.8706        -231.0746   -144.0573   8163.3372
          (    8480.3388   1207.0095      0.6213 ) (    8487.9374   1207.4880      0.6207 )
   43     1    8705.0326     39.0487     -8.3073        8712.6733     39.0488     -8.5601
          2      41.5409   8713.6259   -180.7320          41.5893   8721.3143   -180.8188
          3     -24.3067   -186.6466   8231.9566         -24.6184   -186.6714   8239.4233
          (    8550.2050    626.4264     -0.6427 ) (    8557.8036    626.7504     -0.6422 )
   44     1    8381.0505   -435.1005    172.2970        8388.6912   -435.1005    172.0441
          2    -390.1029   8959.2805   -166.1309        -390.0544   8966.9690   -166.2177
          3     221.3372   -159.8402   8191.4775         221.0255   -159.8649   8198.9442
          (    8510.6029   1173.8781      0.6665 ) (    8518.2015   1173.6499      0.6673 )
   45     1    8990.8371    -61.8721     73.4949        8998.4778    -61.8721     73.2420
          2     -26.7942   8964.4201     73.2304         -26.7457   8972.1085     73.1436
          3     118.0884     50.7780   8808.8665         117.7766     50.7533   8816.3332
          (    8921.3746    294.4239     -0.6426 ) (    8928.9732    294.1545     -0.6430 )
```

The susceptibility's mean is -192.3. For a cell of 529.6 Å³ that is -0.603×10⁻⁶ by volume, so the sample's own field adds −(8π/3) × (-0.603) = 5.05 ppm. Atom 1's tensor without that term has the diagonal -158.35, -393.10, -225.11, whose mean is -258.85. With the term, and averaged over like atoms, O1 has -253.80 ppm. Like atoms differ by at most 0.00 ppm before they are averaged.

| Site | σ₁₁ | σ₂₂ | σ₃₃ | Isotropic |
| --- | --- | --- | --- | --- |
| O1 | -403.8 | -371.5 | 13.8 | -253.8 |
| O2 | -453.6 | -431.4 | 4.7 | -293.4 |
| O3 | -482.8 | -441.4 | 8.6 | -305.2 |
| O4 | -425.2 | -399.5 | 48.8 | -258.6 |
| O5 | -434.6 | -378.5 | 39.3 | -257.9 |
| O6 | -471.7 | -420.4 | 49.2 | -281.0 |
| O7 | -454.5 | -416.6 | 47.3 | -274.6 |
| O8 | -441.4 | -371.4 | 41.3 | -257.2 |
| O9 | -435.5 | -410.7 | 70.8 | -258.5 |
| O10 | -393.4 | -358.1 | 63.9 | -229.2 |
| O11 | -408.8 | -366.7 | 47.8 | -242.6 |
| O12 | -441.2 | -391.7 | 65.6 | -255.8 |
| O13 | -504.6 | -461.0 | 59.1 | -302.2 |
| O14 | -414.2 | -374.8 | 34.5 | -251.5 |
| O15 | -453.2 | -414.1 | 67.5 | -266.6 |
| O16 | -263.0 | -171.3 | -103.2 | -179.2 |
| O17 | -360.8 | -323.5 | 60.9 | -207.8 |
| O18 | -363.0 | -246.7 | -37.1 | -215.6 |
| O19 | -407.1 | -341.4 | -42.6 | -263.7 |
| O20 | -555.5 | -494.0 | 1.1 | -349.5 |
| O21 | -249.7 | -142.2 | -52.1 | -148.0 |
| O22 | -323.5 | -185.0 | -70.4 | -193.0 |
| O23 | -582.9 | -526.4 | 16.7 | -364.2 |
| O24 | -346.6 | -293.7 | -53.4 | -231.3 |
| O25 | -467.7 | -385.0 | 40.7 | -270.7 |
| O26 | -480.2 | -419.3 | 33.5 | -288.7 |
| O27 | -474.0 | -386.5 | 27.3 | -277.7 |
| Ti1 | -179.3 | -162.3 | -153.1 | -164.9 |
| Ti2 | -224.3 | -204.4 | -140.9 | -189.9 |
| Ti3 | -267.4 | -232.1 | -199.3 | -232.9 |
| Ti4 | -282.4 | -234.6 | -134.5 | -217.2 |
| Ti5 | -247.0 | -210.2 | -152.6 | -203.3 |
| Ti6 | -207.9 | -163.5 | -133.0 | -168.2 |
| Ti7 | -242.4 | -213.7 | -129.1 | -195.0 |
| Ti8 | -234.4 | -177.1 | -131.4 | -181.0 |
| Ti9 | -227.3 | -197.4 | -146.7 | -190.5 |
| Sr1 | 2982.1 | 3023.9 | 3044.6 | 3016.9 |
| Sr2 | 2958.6 | 2999.1 | 3054.4 | 3004.0 |
| Sr3 | 2944.4 | 2967.9 | 3007.0 | 2973.1 |
| Sr4 | 2947.1 | 3005.8 | 3062.8 | 3005.3 |
| Sr5 | 2969.0 | 3002.9 | 3010.4 | 2994.1 |
| Hg1 | 8006.6 | 8235.5 | 9214.0 | 8485.4 |
| Hg2 | 8174.8 | 8689.4 | 8801.5 | 8555.3 |
| Hg3 | 8059.5 | 8254.6 | 9232.9 | 8515.7 |
| Pb1 | 8747.9 | 8989.3 | 9042.0 | 8926.4 |

| Site | Atoms | Isotropic shielding (ppm) | Span (ppm) | Skew |
| --- | --- | --- | --- | --- |
| O1 | 1 | -250.5 ± 3.3 | 425.5 ± 7.9 | +0.81 |
| O2 | 1 | -290.4 ± 3.0 | 461.5 ± 3.2 | +0.91 |
| O3 | 1 | -302.6 ± 2.6 | 495.0 ± 3.6 | +0.91 |
| O4 | 1 | -263.0 ± 4.4 | 464.9 ± 9.2 | +0.91 |
| O5 | 1 | -256.2 ± 1.8 | 470.6 ± 3.3 | +0.79 |
| O6 | 1 | -272.7 ± 8.3 | 517.6 ± 3.2 | +0.83 |
| O7 | 1 | -278.7 ± 4.1 | 505.3 ± 3.5 | +0.84 |
| O8 | 1 | -263.8 ± 6.6 | 487.0 ± 4.3 | +0.71 |
| O9 | 1 | -261.0 ± 2.5 | 511.0 ± 4.7 | +0.96 |
| O10 | 1 | -233.4 ± 4.2 | 452.8 ± 4.6 | +0.87 |
| O11 | 1 | -240.0 ± 2.5 | 463.6 ± 7.0 | +0.83 |
| O12 | 1 | -264.6 ± 8.8 | 501.9 ± 4.8 | +0.81 |
| O13 | 1 | -302.0 ± 0.1 | 569.1 ± 5.3 | +0.91 |
| O14 | 1 | -250.1 ± 1.5 | 450.9 ± 2.2 | +0.84 |
| O15 | 1 | -265.4 ± 1.2 | 529.5 ± 8.9 | +0.82 |
| O16 | 1 | -171.1 ± 8.1 | 156.1 ± 3.6 | -0.12 |
| O17 | 1 | -211.5 ± 3.7 | 410.7 ± 10.9 | +0.84 |
| O18 | 1 | -221.7 ± 6.1 | 332.1 ± 6.2 | +0.30 |
| O19 | 1 | -263.8 ± 0.2 | 355.7 ± 8.8 | +0.65 |
| O20 | 1 | -345.3 ± 4.2 | 563.4 ± 6.8 | +0.76 |
| O21 | 1 | -149.5 ± 1.5 | 192.9 ± 4.6 | -0.13 |
| O22 | 1 | -191.9 ± 1.1 | 252.1 ± 1.0 | -0.05 |
| O23 | 1 | -364.8 ± 0.6 | 596.4 ± 3.2 | +0.82 |
| O24 | 1 | -232.9 ± 1.6 | 303.9 ± 10.7 | +0.60 |
| O25 | 1 | -262.9 ± 7.8 | 506.5 ± 1.9 | +0.68 |
| O26 | 1 | -288.1 ± 0.6 | 517.8 ± 4.1 | +0.76 |
| O27 | 1 | -279.7 ± 1.9 | 496.5 ± 4.8 | +0.66 |
| Ti1 | 1 | -164.1 ± 0.8 | 30.4 ± 4.2 | -0.42 |
| Ti2 | 1 | -190.4 ± 0.5 | 84.5 ± 1.1 | +0.48 |
| Ti3 | 1 | -231.4 ± 1.5 | 66.0 ± 2.0 | -0.23 |
| Ti4 | 1 | -215.3 ± 1.8 | 140.2 ± 7.7 | +0.37 |
| Ti5 | 1 | -203.9 ± 0.6 | 95.0 ± 0.6 | +0.12 |
| Ti6 | 1 | -166.5 ± 1.7 | 79.5 ± 4.5 | -0.09 |
| Ti7 | 1 | -193.6 ± 1.4 | 111.8 ± 1.5 | +0.54 |
| Ti8 | 1 | -180.8 ± 0.1 | 101.9 ± 1.1 | -0.12 |
| Ti9 | 1 | -187.3 ± 3.2 | 80.3 ± 0.3 | -0.01 |
| Sr1 | 1 | 3013.7 ± 3.2 | 58.9 ± 3.7 | -0.40 |
| Sr2 | 1 | 3006.7 ± 2.7 | 99.5 ± 3.7 | +0.25 |
| Sr3 | 1 | 2975.8 ± 2.7 | 56.3 ± 6.3 | -0.05 |
| Sr4 | 1 | 3004.1 ± 1.1 | 113.8 ± 1.9 | -0.03 |
| Sr5 | 1 | 2998.1 ± 4.0 | 41.3 ± <0.1 | -0.65 |
| Hg1 | 1 | 8464.0 ± 21.4 | 1237.4 ± 30.1 | +0.62 |
| Hg2 | 1 | 8525.3 ± 30.0 | 604.6 ± 22.1 | -0.56 |
| Hg3 | 1 | 8494.7 ± 20.9 | 1200.6 ± 27.2 | +0.65 |
| Pb1 | 1 | 8916.5 ± 10.0 | 268.7 ± 25.4 | -0.81 |

### SrTiO3, a competing phase

Within 0.02 Å its space group is R3c, and its cell of 10 atoms has these vectors in Å, which fix x, y and z: a₁ = (0.0000, 3.1837, -4.4996); a₂ = (-2.7572, 1.5918, 4.4996); a₃ = (2.7572, 1.5918, 4.4996). Each atom's number in VASP's tables for this cell (a supercell has its own), its site and its fractional coordinates are:

```
  1 O1    0.27023 0.24808 0.76649
  2 O1    0.25192 0.22977 0.26649
  3 O1    0.75192 0.76649 0.72977
  4 O1    0.77023 0.26649 0.74808
  5 O1    0.73351 0.74808 0.22977
  6 O1    0.23351 0.72977 0.24808
  7 Ti1   0.99621 0.00379 0.00379
  8 Ti1   0.49621 0.50379 0.50379
  9 Sr1   0.24751 0.75249 0.75249
 10 Sr1   0.74751 0.25249 0.25249
```

| Site | Atoms in the cell | Neighbours (within 1.2 times either atom's nearest, as they are or scaled by covalent radii, with no atom but hydrogen between; a cation among anions lists only those) |
| --- | --- | --- |
| O1 | 6 | 2 Ti at 1.91–2.00 Å; 4 Sr at 2.66–2.86 Å |
| Ti1 | 2 | 6 O at 1.91–2.00 Å |
| Sr1 | 2 | 12 O at 2.66–2.86 Å |

The main mesh makes the crystal repeat after at least 38.6 Å, with 441 k-points. On it r²SCAN-L's least direct gap is 2.20 eV. VASP's susceptibility, in 10⁻⁶ cm³ per mole of cells, and its tensors, in ppm, are:

```
Approximate magnetic susceptibility, vGv (10^-6 cm^3/mole)
     1        -42.387994          0.000000          0.000000
     2          0.000000        -42.333428          1.782622
     3          0.000000          1.767073        -43.255768

CSA tensor (J. Mason, Solid State Nucl. Magn. Reson. 2, 285 (1993))
  for chemical shielding  (including the isotropic core contribution)
  BDIR labels direction of applied magnetic field (i.e. B0)
  For BDIR==1, B0 along x-axis, etc.
  Induced field listed along cartesian directions for each BDIR
 ------------------------------------------------------------------------------------------
                 EXCLUDING G=0 CONTRIBUTION              INCLUDING G=0 CONTRIBUTION
 ------------------------------------------------------------------------------------------
  ion  BDIR            X           Y           Z                X           Y           Z
          (   iso_shield        span        skew ) (   iso_shield        span        skew )
 ------------------------------------------------------------------------------------------
    1     1    -163.1755   -125.0585    177.4549        -156.1412   -125.0585    177.4549
          2    -123.0127   -322.7655    -97.6607        -123.0127   -315.7372    -97.7835
          3     179.1557    -97.9844   -248.3975         179.1557    -98.1094   -241.3091
          (    -244.7795    435.8908      0.9934 ) (    -237.7292    436.0197      0.9929 )
    2     1    -390.2763      8.1012      4.1669        -383.2420      8.1012      4.1669
          2       6.0509    -95.6508    202.5023           6.0509    -88.6225    202.3795
          3       4.7341    204.1433   -248.3791           4.7341    204.0183   -241.2907
          (    -244.7687    435.8747      0.9934 ) (    -237.7184    435.7624      0.9928 )
    3     1    -390.2763     -8.1012     -4.1669        -383.2420     -8.1012     -4.1669
          2      -6.0509    -95.6508    202.5023          -6.0509    -88.6225    202.3795
          3      -4.7341    204.1433   -248.3791          -4.7341    204.0183   -241.2907
          (    -244.7687    435.8747      0.9934 ) (    -237.7184    435.7624      0.9928 )
    4     1    -163.1755    125.0585   -177.4549        -156.1412    125.0585   -177.4549
          2     123.0127   -322.7655    -97.6607         123.0127   -315.7372    -97.7835
          3    -179.1557    -97.9844   -248.3975        -179.1557    -98.1094   -241.3091
          (    -244.7795    435.8908      0.9934 ) (    -237.7292    436.0197      0.9929 )
    5     1    -175.4325   -130.0844    173.2842        -168.3982   -130.0844    173.2842
          2    -132.1328   -310.5203   -104.8654        -132.1328   -303.4920   -104.9882
          3     174.4273   -106.1835   -248.3864         174.4273   -106.3085   -241.2980
          (    -244.7797    435.8743      0.9935 ) (    -237.7294    435.9187      0.9939 )
    6     1    -175.4325    130.0844   -173.2842        -168.3982    130.0844   -173.2842
          2     132.1328   -310.5203   -104.8654         132.1328   -303.4920   -104.9882
          3    -174.4273   -106.1835   -248.3864        -174.4273   -106.3085   -241.2980
          (    -244.7797    435.8743      0.9935 ) (    -237.7294    435.9187      0.9939 )
    7     1    -175.3076      4.9613     -0.0003        -168.2734      4.9613     -0.0003
          2      -4.9667   -175.3527     -0.0377          -4.9667   -168.3244     -0.1605
          3      -0.0042     -0.0381   -191.0872          -0.0042     -0.1632   -183.9988
          (    -180.5825     15.7798     -0.9943 ) (    -173.5322     15.7273     -0.9937 )
    8     1    -175.3076     -4.9613      0.0003        -168.2734     -4.9613      0.0003
          2       4.9667   -175.3527     -0.0377           4.9667   -168.3244     -0.1605
          3       0.0042     -0.0381   -191.0872           0.0042     -0.1632   -183.9988
          (    -180.5825     15.7798     -0.9943 ) (    -173.5322     15.7273     -0.9937 )
    9     1    2999.5788      1.6768     -0.0005        3006.6130      1.6768     -0.0005
          2      -1.6744   2999.5656      0.0043          -1.6744   3006.5939     -0.1184
          3       0.0017     -0.0034   2987.7422           0.0017     -0.1284   2994.8306
          (    2995.6288     11.8367     -0.9977 ) (    3002.6792     11.7838     -0.9969 )
   10     1    2999.5788     -1.6768      0.0005        3006.6130     -1.6768      0.0005
          2       1.6744   2999.5656      0.0043           1.6744   3006.5939     -0.1184
          3      -0.0017     -0.0034   2987.7422          -0.0017     -0.1284   2994.8306
          (    2995.6288     11.8367     -0.9977 ) (    3002.6792     11.7838     -0.9969 )
```

The susceptibility's mean is -42.7. For a cell of 118.5 Å³ that is -0.598×10⁻⁶ by volume, so the sample's own field adds −(8π/3) × (-0.598) = 5.01 ppm. Atom 1's tensor without that term has the diagonal -163.18, -322.77, -248.40, whose mean is -244.78. With the term, and averaged over like atoms, O1 has -239.77 ppm. Like atoms differ by at most 0.01 ppm before they are averaged.

| Site | σ₁₁ | σ₂₂ | σ₃₃ | Isotropic |
| --- | --- | --- | --- | --- |
| O1 | -385.6 | -384.1 | 50.3 | -239.8 |
| Ti1 | -186.0 | -170.4 | -170.4 | -175.6 |
| Sr1 | 2992.8 | 3004.5 | 3004.5 | 3000.6 |

The coarser mesh makes the crystal repeat after at least 27 Å, with 150 k-points. On it r²SCAN-L's least direct gap is 2.22 eV. VASP's susceptibility, in 10⁻⁶ cm³ per mole of cells, and its tensors, in ppm, are:

```
Approximate magnetic susceptibility, vGv (10^-6 cm^3/mole)
     1        -45.540227          0.000000          0.000000
     2         -0.000000        -45.712663          1.600719
     3          0.000000          1.753080        -44.950758

CSA tensor (J. Mason, Solid State Nucl. Magn. Reson. 2, 285 (1993))
  for chemical shielding  (including the isotropic core contribution)
  BDIR labels direction of applied magnetic field (i.e. B0)
  For BDIR==1, B0 along x-axis, etc.
  Induced field listed along cartesian directions for each BDIR
 ------------------------------------------------------------------------------------------
                 EXCLUDING G=0 CONTRIBUTION              INCLUDING G=0 CONTRIBUTION
 ------------------------------------------------------------------------------------------
  ion  BDIR            X           Y           Z                X           Y           Z
          (   iso_shield        span        skew ) (   iso_shield        span        skew )
 ------------------------------------------------------------------------------------------
    1     1    -163.0561   -125.0059    177.5591        -155.7105   -125.0059    177.5591
          2    -123.0016   -322.6512    -97.6802        -123.0016   -315.2806    -97.7922
          3     179.1293    -98.0122   -248.4681         179.1293    -98.1302   -241.2573
          (    -244.7251    435.8541      0.9941 ) (    -237.4161    435.9177      0.9942 )
    2     1    -390.1509      8.1377      4.2763        -382.8053      8.1377      4.2763
          2       6.0771    -95.6032    202.4966           6.0771    -88.2326    202.3845
          3       4.7392    204.1545   -248.3689           4.7392    204.0366   -241.1581
          (    -244.7077    435.7841      0.9940 ) (    -237.3987    435.6470      0.9939 )
    3     1    -390.1509     -8.1377     -4.2763        -382.8053     -8.1377     -4.2763
          2      -6.0771    -95.6032    202.4966          -6.0771    -88.2326    202.3845
          3      -4.7392    204.1545   -248.3689          -4.7392    204.0366   -241.1581
          (    -244.7077    435.7841      0.9940 ) (    -237.3987    435.6470      0.9939 )
    4     1    -163.0561    125.0059   -177.5591        -155.7105    125.0059   -177.5591
          2     123.0016   -322.6512    -97.6802         123.0016   -315.2806    -97.7922
          3    -179.1293    -98.0122   -248.4681        -179.1293    -98.1302   -241.2573
          (    -244.7251    435.8541      0.9941 ) (    -237.4161    435.9177      0.9942 )
    5     1    -175.3951   -130.0833    173.2719        -168.0495   -130.0833    173.2719
          2    -132.1531   -310.5251   -104.8334        -132.1531   -303.1545   -104.9455
          3     174.4112   -106.1873   -248.2211         174.4112   -106.3052   -241.0103
          (    -244.7138    435.9252      0.9929 ) (    -237.4048    435.9005      0.9939 )
    6     1    -175.3951    130.0833   -173.2719        -168.0495    130.0833   -173.2719
          2     132.1531   -310.5251   -104.8334         132.1531   -303.1545   -104.9455
          3    -174.4112   -106.1873   -248.2211        -174.4112   -106.3052   -241.0103
          (    -244.7138    435.9252      0.9929 ) (    -237.4048    435.9005      0.9939 )
    7     1    -174.7326      4.8819     -0.0056        -167.3870      4.8819     -0.0056
          2      -5.0036   -175.5289     -0.6560          -5.0036   -168.1583     -0.7681
          3      -0.0721     -0.5910   -190.8496          -0.0721     -0.7089   -183.6388
          (    -180.3704     16.1471     -0.9034 ) (    -173.0614     16.2918     -0.9085 )
    8     1    -174.7326     -4.8819      0.0056        -167.3870     -4.8819      0.0056
          2       5.0036   -175.5289     -0.6560           5.0036   -168.1583     -0.7681
          3       0.0721     -0.5910   -190.8496           0.0721     -0.7089   -183.6388
          (    -180.3704     16.1471     -0.9034 ) (    -173.0614     16.2918     -0.9085 )
    9     1    2999.6558      1.6845      0.0029        3007.0014      1.6845      0.0029
          2      -1.6735   2999.4617      0.1398          -1.6735   3006.8324      0.0278
          3       0.0077      0.1020   2987.7474           0.0077     -0.0159   2994.9583
          (    2995.6217     11.9098     -0.9676 ) (    3002.9307     12.0434     -0.9719 )
   10     1    2999.6558     -1.6845     -0.0029        3007.0014     -1.6845     -0.0029
          2       1.6735   2999.4617      0.1398           1.6735   3006.8324      0.0278
          3      -0.0077      0.1020   2987.7474          -0.0077     -0.0159   2994.9583
          (    2995.6217     11.9098     -0.9676 ) (    3002.9307     12.0434     -0.9719 )
```

The susceptibility's mean is -45.4. For a cell of 118.5 Å³ that is -0.636×10⁻⁶ by volume, so the sample's own field adds −(8π/3) × (-0.636) = 5.33 ppm. Atom 1's tensor without that term has the diagonal -163.06, -322.65, -248.47, whose mean is -244.73. With the term, and averaged over like atoms, O1 has -239.39 ppm. Like atoms differ by at most 0.02 ppm before they are averaged.

| Site | σ₁₁ | σ₂₂ | σ₃₃ | Isotropic |
| --- | --- | --- | --- | --- |
| O1 | -385.1 | -383.8 | 50.7 | -239.4 |
| Ti1 | -185.6 | -169.8 | -169.8 | -175.0 |
| Sr1 | 2993.0 | 3004.9 | 3004.9 | 3001.0 |

| Site | Atoms | Isotropic shielding (ppm) | Span (ppm) | Skew |
| --- | --- | --- | --- | --- |
| O1 | 6 | -239.8 ± 0.4 | 435.9 ± 0.1 | +0.99 |
| Ti1 | 2 | -175.6 ± 0.5 | 15.7 ± 0.1 | -1.00 |
| Sr1 | 2 | 3000.6 ± 0.3 | 11.7 ± 0.2 | -1.00 |

### Ti3PbO7, a competing phase

Within 0.02 Å its space group is P21/m, and its cell of 22 atoms has these vectors in Å, which fix x, y and z: a₁ = (0.0000, -3.8004, 0.0000); a₂ = (-6.5846, 0.0000, 0.0000); a₃ = (1.5258, 0.0000, -10.5968). Each atom's number in VASP's tables for this cell (a supercell has its own), its site and its fractional coordinates are:

```
  1 O1    0.25000 0.52615 0.92599
  2 O1    0.75000 0.47385 0.07401
  3 O2    0.25000 0.25587 0.61791
  4 O2    0.75000 0.74413 0.38209
  5 O3    0.25000 0.64390 0.52140
  6 O3    0.75000 0.35610 0.47860
  7 O4    0.25000 0.16708 0.05484
  8 O4    0.75000 0.83292 0.94516
  9 O5    0.25000 0.04470 0.37132
 10 O5    0.75000 0.95530 0.62868
 11 O6    0.25000 0.43349 0.28524
 12 O6    0.75000 0.56651 0.71476
 13 O7    0.25000 0.75057 0.17527
 14 O7    0.75000 0.24943 0.82472
 15 Ti1   0.25000 0.44807 0.10099
 16 Ti1   0.75000 0.55193 0.89901
 17 Ti2   0.25000 0.30636 0.43519
 18 Ti2   0.75000 0.69364 0.56481
 19 Ti3   0.25000 0.74633 0.34398
 20 Ti3   0.75000 0.25367 0.65601
 21 Pb1   0.25000 0.99240 0.84834
 22 Pb1   0.75000 0.00760 0.15166
```

| Site | Atoms in the cell | Neighbours (within 1.2 times either atom's nearest, as they are or scaled by covalent radii, with no atom but hydrogen between; a cation among anions lists only those) |
| --- | --- | --- |
| O1 | 2 | 3 Ti at 1.93–2.01 Å |
| O2 | 2 | 3 Ti at 1.94–2.03 Å |
| O3 | 2 | 4 Ti at 1.97–2.28 Å |
| O4 | 2 | 1 Ti at 1.85 Å; 3 Pb at 2.34–2.47 Å |
| O5 | 2 | 2 Ti at 1.76–1.94 Å |
| O6 | 2 | 3 Ti at 1.91–2.07 Å |
| O7 | 2 | 2 Ti at 1.81–2.04 Å; 2 Pb at 2.58 Å |
| Ti1 | 2 | 6 O at 1.85–2.04 Å |
| Ti2 | 2 | 6 O at 1.76–2.28 Å |
| Ti3 | 2 | 6 O at 1.81–2.10 Å |
| Pb1 | 2 | 5 O at 2.34–2.58 Å |

The main mesh makes the crystal repeat after at least 26.3 Å, with 84 k-points. On it r²SCAN-L's least direct gap is 2.57 eV. VASP's susceptibility, in 10⁻⁶ cm³ per mole of cells, and its tensors, in ppm, are:

```
Approximate magnetic susceptibility, vGv (10^-6 cm^3/mole)
     1        -86.330757          0.000000         -8.141248
     2          0.000000        -72.541167          0.000000
     3         -7.680153          0.000000        -73.114076

CSA tensor (J. Mason, Solid State Nucl. Magn. Reson. 2, 285 (1993))
  for chemical shielding  (including the isotropic core contribution)
  BDIR labels direction of applied magnetic field (i.e. B0)
  For BDIR==1, B0 along x-axis, etc.
  Induced field listed along cartesian directions for each BDIR
 ------------------------------------------------------------------------------------------
                 EXCLUDING G=0 CONTRIBUTION              INCLUDING G=0 CONTRIBUTION
 ------------------------------------------------------------------------------------------
  ion  BDIR            X           Y           Z                X           Y           Z
          (   iso_shield        span        skew ) (   iso_shield        span        skew )
 ------------------------------------------------------------------------------------------
    1     1    -330.4115      0.0000     23.2064        -324.1714      0.0000     23.5373
          2       0.0000   -174.7619      0.0000           0.0000   -169.0904      0.0000
          3      32.0130      0.0000   -356.1107          32.3406      0.0000   -350.3757
          (    -287.0947    198.9526      0.3877 ) (    -281.2125    199.0417      0.3799 )
    2     1    -330.4115      0.0000     23.2064        -324.1714      0.0000     23.5373
          2       0.0000   -174.7619      0.0000           0.0000   -169.0904      0.0000
          3      32.0130      0.0000   -356.1107          32.3406      0.0000   -350.3757
          (    -287.0947    198.9526      0.3877 ) (    -281.2125    199.0417      0.3799 )
    3     1    -269.8269     -0.0000     60.7421        -263.5867     -0.0000     61.0730
          2       0.0000   -123.7564      0.0000           0.0000   -118.0849      0.0000
          3      95.3343      0.0000   -470.6948          95.6620      0.0000   -464.9598
          (    -288.0927    373.6931     -0.3614 ) (    -282.2105    373.7786     -0.3654 )
    4     1    -269.8269     -0.0000     60.7421        -263.5867     -0.0000     61.0730
          2       0.0000   -123.7564      0.0000           0.0000   -118.0849      0.0000
          3      95.3343      0.0000   -470.6948          95.6620      0.0000   -464.9598
          (    -288.0927    373.6931     -0.3614 ) (    -282.2105    373.7786     -0.3654 )
    5     1    -224.8440      0.0000      4.6845        -218.6038      0.0000      5.0154
          2       0.0000    -52.8841      0.0000           0.0000    -47.2126      0.0000
          3     -25.5614      0.0000   -162.6368         -25.2338      0.0000   -156.9019
          (    -146.7883    173.6647      0.2443 ) (    -140.9061    173.0052      0.2494 )
    6     1    -224.8440      0.0000      4.6845        -218.6038      0.0000      5.0154
          2       0.0000    -52.8841      0.0000           0.0000    -47.2126      0.0000
          3     -25.5614      0.0000   -162.6368         -25.2338      0.0000   -156.9019
          (    -146.7883    173.6647      0.2443 ) (    -140.9061    173.0052      0.2494 )
    7     1      53.3902      0.0000    103.7543          59.6303      0.0000    104.0852
          2      -0.0000   -429.0178     -0.0000          -0.0000   -423.3463     -0.0000
          3     131.1305      0.0000   -356.6709         131.4581      0.0000   -350.9359
          (    -244.0995    513.6616      0.8400 ) (    -238.2173    514.3606      0.8405 )
    8     1      53.3902      0.0000    103.7543          59.6303      0.0000    104.0852
          2      -0.0000   -429.0178     -0.0000          -0.0000   -423.3463     -0.0000
          3     131.1305      0.0000   -356.6709         131.4581      0.0000   -350.9359
          (    -244.0995    513.6616      0.8400 ) (    -238.2173    514.3606      0.8405 )
    9     1      63.7749      0.0000    273.1106          70.0151      0.0000    273.4415
          2      -0.0000   -662.9339      0.0000          -0.0000   -657.2625      0.0000
          3     336.3289      0.0000   -595.8558         336.6566      0.0000   -590.1208
          (    -398.3383    898.0698      0.8839 ) (    -392.4561    898.8877      0.8838 )
   10     1      63.7749      0.0000    273.1106          70.0151      0.0000    273.4415
          2      -0.0000   -662.9339      0.0000          -0.0000   -657.2625      0.0000
          3     336.3289      0.0000   -595.8558         336.6566      0.0000   -590.1208
          (    -398.3383    898.0698      0.8839 ) (    -392.4561    898.8877      0.8838 )
   11     1    -419.9164      0.0000   -179.0494        -413.6762      0.0000   -178.7184
          2      -0.0000   -226.8566      0.0000          -0.0000   -221.1851      0.0000
          3    -185.6367      0.0000   -196.3259        -185.3091      0.0000   -190.5909
          (    -281.0329    427.7717     -0.3799 ) (    -275.1507    426.9462     -0.3792 )
   12     1    -419.9164      0.0000   -179.0494        -413.6762      0.0000   -178.7184
          2      -0.0000   -226.8566      0.0000          -0.0000   -221.1851      0.0000
          3    -185.6367      0.0000   -196.3259        -185.3091      0.0000   -190.5909
          (    -281.0329    427.7717     -0.3799 ) (    -275.1507    426.9462     -0.3792 )
   13     1    -545.9701      0.0000    -39.0653        -539.7299      0.0000    -38.7344
          2       0.0000   -423.0157      0.0000           0.0000   -417.3442      0.0000
          3     -51.1202     -0.0000    -10.4219         -50.7926     -0.0000     -4.6869
          (    -326.4692    543.0886      0.5333 ) (    -320.5870    542.4814      0.5351 )
   14     1    -545.9701      0.0000    -39.0653        -539.7299      0.0000    -38.7344
          2       0.0000   -423.0157      0.0000           0.0000   -417.3442      0.0000
          3     -51.1202     -0.0000    -10.4219         -50.7926     -0.0000     -4.6869
          (    -326.4692    543.0886      0.5333 ) (    -320.5870    542.4814      0.5351 )
   15     1      76.7895      0.0000    114.3613          83.0296      0.0000    114.6923
          2       0.0000   -180.2029      0.0000           0.0000   -174.5315      0.0000
          3     150.2052      0.0000   -237.5732         150.5329      0.0000   -231.8383
          (    -113.6622    410.8764      0.4858 ) (    -107.7800    411.6870      0.4864 )
   16     1      76.7895      0.0000    114.3613          83.0296      0.0000    114.6923
          2       0.0000   -180.2029      0.0000           0.0000   -174.5315      0.0000
          3     150.2052      0.0000   -237.5732         150.5329      0.0000   -231.8383
          (    -113.6622    410.8764      0.4858 ) (    -107.7800    411.6870      0.4864 )
   17     1      77.5437      0.0000     76.8580          83.7839      0.0000     77.1889
          2       0.0000   -222.5093      0.0000           0.0000   -216.8379      0.0000
          3      56.1341      0.0000   -124.2240          56.4617      0.0000   -118.4891
          (     -89.7299    319.9966      0.5104 ) (     -83.8477    320.7049      0.5119 )
   18     1      77.5437      0.0000     76.8580          83.7839      0.0000     77.1889
          2       0.0000   -222.5093      0.0000           0.0000   -216.8379      0.0000
          3      56.1341      0.0000   -124.2240          56.4617      0.0000   -118.4891
          (     -89.7299    319.9966      0.5104 ) (     -83.8477    320.7049      0.5119 )
   19     1    -230.2626      0.0000     26.4760        -224.0224      0.0000     26.8070
          2       0.0000    -98.0457      0.0000           0.0000    -92.3742      0.0000
          3      23.1971      0.0000     -8.3490          23.5248      0.0000     -2.6140
          (    -112.2191    227.4051     -0.1870 ) (    -106.3369    227.0572     -0.1845 )
   20     1    -230.2626      0.0000     26.4760        -224.0224      0.0000     26.8070
          2       0.0000    -98.0457      0.0000           0.0000    -92.3742      0.0000
          3      23.1971      0.0000     -8.3490          23.5248      0.0000     -2.6140
          (    -112.2191    227.4051     -0.1870 ) (    -106.3369    227.0572     -0.1845 )
   21     1    8263.2625     -0.0000     28.2940        8269.5027     -0.0000     28.6249
          2      -0.0000   8471.4971      0.0000          -0.0000   8477.1686      0.0000
          3     -33.6454      0.0000   8601.6452         -33.3177      0.0000   8607.3802
          (    8445.4683    338.4250     -0.2307 ) (    8451.3505    337.9102     -0.2292 )
   22     1    8263.2625     -0.0000     28.2940        8269.5027     -0.0000     28.6249
          2      -0.0000   8471.4971      0.0000          -0.0000   8477.1686      0.0000
          3     -33.6454      0.0000   8601.6452         -33.3177      0.0000   8607.3802
          (    8445.4683    338.4250     -0.2307 ) (    8451.3505    337.9102     -0.2292 )
```

The susceptibility's mean is -77.3. For a cell of 265.2 Å³ that is -0.484×10⁻⁶ by volume, so the sample's own field adds −(8π/3) × (-0.484) = 4.06 ppm. Atom 1's tensor without that term has the diagonal -330.41, -174.76, -356.11, whose mean is -287.09. With the term, and averaged over like atoms, O1 has -283.04 ppm. Like atoms differ by at most 0.00 ppm before they are averaged.

| Site | σ₁₁ | σ₂₂ | σ₃₃ | Isotropic |
| --- | --- | --- | --- | --- |
| O1 | -370.1 | -308.1 | -171.0 | -283.0 |
| O2 | -493.8 | -238.4 | -120.0 | -284.0 |
| O3 | -221.9 | -157.2 | -49.1 | -142.7 |
| O4 | -425.2 | -384.2 | 89.3 | -240.0 |
| O5 | -711.4 | -659.1 | 187.7 | -394.3 |
| O6 | -517.3 | -223.1 | -90.6 | -277.0 |
| O7 | -545.1 | -419.2 | -2.9 | -322.4 |
| Ti1 | -282.2 | -176.4 | 129.8 | -109.6 |
| Ti2 | -218.7 | -140.5 | 102.2 | -85.7 |
| Ti3 | -228.6 | -94.2 | -1.7 | -108.2 |
| Pb1 | 8267.8 | 8475.3 | 8605.5 | 8449.5 |

The coarser mesh makes the crystal repeat after at least 19 Å, with 30 k-points. On it r²SCAN-L's least direct gap is 2.59 eV. VASP's susceptibility, in 10⁻⁶ cm³ per mole of cells, and its tensors, in ppm, are:

```
Approximate magnetic susceptibility, vGv (10^-6 cm^3/mole)
     1        -88.097113          0.000000         -7.617552
     2          0.000000        -75.431254          0.000000
     3         -7.731642          0.000000        -77.320795

CSA tensor (J. Mason, Solid State Nucl. Magn. Reson. 2, 285 (1993))
  for chemical shielding  (including the isotropic core contribution)
  BDIR labels direction of applied magnetic field (i.e. B0)
  For BDIR==1, B0 along x-axis, etc.
  Induced field listed along cartesian directions for each BDIR
 ------------------------------------------------------------------------------------------
                 EXCLUDING G=0 CONTRIBUTION              INCLUDING G=0 CONTRIBUTION
 ------------------------------------------------------------------------------------------
  ion  BDIR            X           Y           Z                X           Y           Z
          (   iso_shield        span        skew ) (   iso_shield        span        skew )
 ------------------------------------------------------------------------------------------
    1     1    -332.4661      0.0000     18.6452        -326.2094      0.0000     18.9786
          2      -0.0000   -174.6766      0.0000          -0.0000   -168.9403      0.0000
          3      30.1148      0.0000   -357.6993          30.4742      0.0000   -351.8536
          (    -288.2807    197.8572      0.4450 ) (    -282.3344    197.9445      0.4372 )
    2     1    -332.4661      0.0000     18.6452        -326.2094      0.0000     18.9786
          2      -0.0000   -174.6766      0.0000          -0.0000   -168.9403      0.0000
          3      30.1148      0.0000   -357.6993          30.4742      0.0000   -351.8536
          (    -288.2807    197.8572      0.4450 ) (    -282.3344    197.9445      0.4372 )
    3     1    -270.3967      0.0000     59.3594        -264.1400      0.0000     59.6929
          2       0.0000   -124.3090     -0.0000           0.0000   -118.5726     -0.0000
          3      96.3944      0.0000   -469.7231          96.7538      0.0000   -463.8774
          (    -288.1429    372.2324     -0.3592 ) (    -282.1967    372.2929     -0.3630 )
    4     1    -270.3967      0.0000     59.3594        -264.1400      0.0000     59.6929
          2       0.0000   -124.3090     -0.0000           0.0000   -118.5726     -0.0000
          3      96.3944      0.0000   -469.7231          96.7538      0.0000   -463.8774
          (    -288.1429    372.2324     -0.3592 ) (    -282.1967    372.2929     -0.3630 )
    5     1    -225.6694      0.0000      3.2214        -219.4127      0.0000      3.5548
          2       0.0000    -52.3020      0.0000           0.0000    -46.5657      0.0000
          3     -26.6762      0.0000   -162.8593         -26.3167      0.0000   -157.0137
          (    -146.9436    175.4856      0.2359 ) (    -140.9974    174.8580      0.2403 )
    6     1    -225.6694      0.0000      3.2214        -219.4127      0.0000      3.5548
          2       0.0000    -52.3020      0.0000           0.0000    -46.5657      0.0000
          3     -26.6762      0.0000   -162.8593         -26.3167      0.0000   -157.0137
          (    -146.9436    175.4856      0.2359 ) (    -140.9974    174.8580      0.2403 )
    7     1      54.1570      0.0000    103.6091          60.4137      0.0000    103.9426
          2      -0.0000   -428.7861      0.0000          -0.0000   -423.0498      0.0000
          3     130.4950      0.0000   -356.0814         130.8544      0.0000   -350.2357
          (    -243.5702    513.9913      0.8379 ) (    -237.6239    514.6565      0.8383 )
    8     1      54.1570      0.0000    103.6091          60.4137      0.0000    103.9426
          2      -0.0000   -428.7861      0.0000          -0.0000   -423.0498      0.0000
          3     130.4950      0.0000   -356.0814         130.8544      0.0000   -350.2357
          (    -243.5702    513.9913      0.8379 ) (    -237.6239    514.6565      0.8383 )
    9     1      63.7725      0.0000    273.0970          70.0292      0.0000    273.4304
          2       0.0000   -663.0184      0.0000           0.0000   -657.2820      0.0000
          3     336.2177      0.0000   -595.9701         336.5772      0.0000   -590.1245
          (    -398.4053    898.0672      0.8839 ) (    -392.4591    898.8393      0.8839 )
   10     1      63.7725      0.0000    273.0970          70.0292      0.0000    273.4304
          2       0.0000   -663.0184      0.0000           0.0000   -657.2820      0.0000
          3     336.2177      0.0000   -595.9701         336.5772      0.0000   -590.1245
          (    -398.4053    898.0672      0.8839 ) (    -392.4591    898.8393      0.8839 )
   11     1    -421.5314      0.0000   -179.9535        -415.2746      0.0000   -179.6201
          2       0.0000   -226.8814     -0.0000           0.0000   -221.1451     -0.0000
          3    -186.6950      0.0000   -196.3069        -186.3356      0.0000   -190.4612
          (    -281.5732    430.2990     -0.3813 ) (    -275.6270    429.4934     -0.3806 )
   12     1    -421.5314      0.0000   -179.9535        -415.2746      0.0000   -179.6201
          2       0.0000   -226.8814     -0.0000           0.0000   -221.1451     -0.0000
          3    -186.6950      0.0000   -196.3069        -186.3356      0.0000   -190.4612
          (    -281.5732    430.2990     -0.3813 ) (    -275.6270    429.4934     -0.3806 )
   13     1    -546.2807      0.0000    -38.5190        -540.0240      0.0000    -38.1856
          2       0.0000   -422.7963      0.0000           0.0000   -417.0600      0.0000
          3     -51.1180     -0.0000    -10.9860         -50.7586     -0.0000     -5.1403
          (    -326.6877    542.7479      0.5312 ) (    -320.7414    542.2284      0.5329 )
   14     1    -546.2807      0.0000    -38.5190        -540.0240      0.0000    -38.1856
          2       0.0000   -422.7963      0.0000           0.0000   -417.0600      0.0000
          3     -51.1180     -0.0000    -10.9860         -50.7586     -0.0000     -5.1403
          (    -326.6877    542.7479      0.5312 ) (    -320.7414    542.2284      0.5329 )
   15     1      76.6562      0.0000    113.6100          82.9129      0.0000    113.9434
          2      -0.0000   -180.0009      0.0000          -0.0000   -174.2646      0.0000
          3     150.6070      0.0000   -238.1213         150.9664      0.0000   -232.2757
          (    -113.8220    410.9689      0.4831 ) (    -107.8758    411.7293      0.4837 )
   16     1      76.6562      0.0000    113.6100          82.9129      0.0000    113.9434
          2      -0.0000   -180.0009      0.0000          -0.0000   -174.2646      0.0000
          3     150.6070      0.0000   -238.1213         150.9664      0.0000   -232.2757
          (    -113.8220    410.9689      0.4831 ) (    -107.8758    411.7293      0.4837 )
   17     1      76.4440     -0.0000     76.8897          82.7008     -0.0000     77.2231
          2       0.0000   -223.5791      0.0000           0.0000   -217.8428      0.0000
          3      56.1495     -0.0000   -124.0256          56.5089     -0.0000   -118.1799
          (     -90.3869    320.0874      0.5033 ) (     -84.4406    320.7652      0.5047 )
   18     1      76.4440     -0.0000     76.8897          82.7008     -0.0000     77.2231
          2       0.0000   -223.5791      0.0000           0.0000   -217.8428      0.0000
          3      56.1495     -0.0000   -124.0256          56.5089     -0.0000   -118.1799
          (     -90.3869    320.0874      0.5033 ) (     -84.4406    320.7652      0.5047 )
   19     1    -231.2380     -0.0000     25.8536        -224.9813     -0.0000     26.1870
          2       0.0000    -98.2390     -0.0000           0.0000    -92.5027     -0.0000
          3      23.6386      0.0000     -8.2345          23.9980      0.0000     -2.3889
          (    -112.5705    228.4295     -0.1882 ) (    -106.6243    228.1796     -0.1857 )
   20     1    -231.2380     -0.0000     25.8536        -224.9813     -0.0000     26.1870
          2       0.0000    -98.2390     -0.0000           0.0000    -92.5027     -0.0000
          3      23.6386      0.0000     -8.2345          23.9980      0.0000     -2.3889
          (    -112.5705    228.4295     -0.1882 ) (    -106.6243    228.1796     -0.1857 )
   21     1    8261.9397      0.0000     28.1523        8268.1964      0.0000     28.4857
          2       0.0000   8472.3898     -0.0000           0.0000   8478.1262     -0.0000
          3     -32.9636      0.0000   8601.8626         -32.6042      0.0000   8607.7082
          (    8445.3974    339.9569     -0.2382 ) (    8451.3436    339.5368     -0.2366 )
   22     1    8261.9397      0.0000     28.1523        8268.1964      0.0000     28.4857
          2       0.0000   8472.3898     -0.0000           0.0000   8478.1262     -0.0000
          3     -32.9636      0.0000   8601.8626         -32.6042      0.0000   8607.7082
          (    8445.3974    339.9569     -0.2382 ) (    8451.3436    339.5368     -0.2366 )
```

The susceptibility's mean is -80.3. For a cell of 265.2 Å³ that is -0.503×10⁻⁶ by volume, so the sample's own field adds −(8π/3) × (-0.503) = 4.21 ppm. Atom 1's tensor without that term has the diagonal -332.47, -174.68, -357.70, whose mean is -288.28. With the term, and averaged over like atoms, O1 has -284.07 ppm. Like atoms differ by at most 0.00 ppm before they are averaged.

| Site | σ₁₁ | σ₂₂ | σ₃₃ | Isotropic |
| --- | --- | --- | --- | --- |
| O1 | -368.7 | -312.8 | -170.7 | -284.1 |
| O2 | -492.7 | -238.8 | -120.4 | -283.9 |
| O3 | -223.0 | -156.8 | -48.3 | -142.7 |
| O4 | -424.8 | -383.2 | 90.0 | -239.4 |
| O5 | -711.3 | -659.1 | 187.8 | -394.2 |
| O6 | -519.2 | -222.9 | -89.9 | -277.4 |
| O7 | -545.3 | -418.8 | -3.3 | -322.5 |
| Ti1 | -282.4 | -176.0 | 129.6 | -109.6 |
| Ti2 | -219.6 | -140.2 | 101.3 | -86.2 |
| Ti3 | -229.4 | -94.3 | -1.4 | -108.4 |
| Pb1 | 8266.5 | 8476.3 | 8605.9 | 8449.6 |

| Site | Atoms | Isotropic shielding (ppm) | Span (ppm) | Skew |
| --- | --- | --- | --- | --- |
| O1 | 2 | -283.0 ± 1.0 | 199.1 ± 1.1 | +0.38 |
| O2 | 2 | -284.0 ± 0.1 | 373.8 ± 1.5 | -0.37 |
| O3 | 2 | -142.7 ± <0.1 | 172.8 ± 1.9 | +0.25 |
| O4 | 2 | -240.0 ± 0.7 | 514.5 ± 0.3 | +0.84 |
| O5 | 2 | -394.3 ± 0.1 | 899.1 ± 0.1 | +0.88 |
| O6 | 2 | -277.0 ± 0.4 | 426.7 ± 2.6 | -0.38 |
| O7 | 2 | -322.4 ± 0.1 | 542.3 ± 0.2 | +0.54 |
| Ti1 | 2 | -109.6 ± <0.1 | 411.9 ± <0.1 | +0.49 |
| Ti2 | 2 | -85.7 ± 0.5 | 320.9 ± <0.1 | +0.51 |
| Ti3 | 2 | -108.2 ± 0.2 | 226.9 ± 1.1 | -0.18 |
| Pb1 | 2 | 8449.5 ± 0.1 | 337.7 ± 1.7 | -0.23 |

### HgO, a competing phase

Within 0.02 Å its space group is Pnma, and its cell of 8 atoms has these vectors in Å, which fix x, y and z: a₁ = (0.0000, 0.0000, -3.5237); a₂ = (0.0000, -5.5005, 0.0000); a₃ = (-6.6406, 0.0000, 0.0000). Each atom's number in VASP's tables for this cell (a supercell has its own), its site and its fractional coordinates are:

```
  1 O1    0.91477 0.25000 0.36345
  2 O1    0.08523 0.75000 0.63655
  3 O1    0.41477 0.75000 0.13655
  4 O1    0.58523 0.25000 0.86345
  5 Hg1   0.75101 0.75000 0.38560
  6 Hg1   0.24899 0.25000 0.61440
  7 Hg1   0.74899 0.75000 0.88560
  8 Hg1   0.25101 0.25000 0.11440
```

| Site | Atoms in the cell | Neighbours (within 1.2 times either atom's nearest, as they are or scaled by covalent radii, with no atom but hydrogen between; a cation among anions lists only those) |
| --- | --- | --- |
| O1 | 4 | 2 Hg at 2.03–2.04 Å |
| Hg1 | 4 | 2 O at 2.03–2.04 Å |

The main mesh makes the crystal repeat after at least 44 Å, with 728 k-points. On it r²SCAN-L's least direct gap is 1.75 eV. VASP's susceptibility, in 10⁻⁶ cm³ per mole of cells, and its tensors, in ppm, are:

```
Approximate magnetic susceptibility, vGv (10^-6 cm^3/mole)
     1       -118.691999          0.000000          0.000000
     2          0.000000       -114.216431         -0.000000
     3          0.000000         -0.000000       -121.083153

CSA tensor (J. Mason, Solid State Nucl. Magn. Reson. 2, 285 (1993))
  for chemical shielding  (including the isotropic core contribution)
  BDIR labels direction of applied magnetic field (i.e. B0)
  For BDIR==1, B0 along x-axis, etc.
  Induced field listed along cartesian directions for each BDIR
 ------------------------------------------------------------------------------------------
                 EXCLUDING G=0 CONTRIBUTION              INCLUDING G=0 CONTRIBUTION
 ------------------------------------------------------------------------------------------
  ion  BDIR            X           Y           Z                X           Y           Z
          (   iso_shield        span        skew ) (   iso_shield        span        skew )
 ------------------------------------------------------------------------------------------
    1     1     -39.2495      0.0000     34.0861         -23.5497      0.0000     34.0861
          2       0.0000    150.3718     -0.0000           0.0000    165.3955     -0.0000
          3      37.8824      0.0000     52.4248          37.8824      0.0000     68.0027
          (      54.5157    202.0587     -0.1536 ) (      69.9495    201.3956     -0.1565 )
    2     1     -39.2495      0.0000     34.0861         -23.5497      0.0000     34.0861
          2       0.0000    150.3718      0.0000           0.0000    165.3955     -0.0000
          3      37.8824      0.0000     52.4248          37.8824      0.0000     68.0027
          (      54.5157    202.0587     -0.1536 ) (      69.9495    201.3956     -0.1565 )
    3     1     -39.2495      0.0000    -34.0861         -23.5497      0.0000    -34.0861
          2      -0.0000    150.3718      0.0000          -0.0000    165.3955      0.0000
          3     -37.8824      0.0000     52.4248         -37.8824      0.0000     68.0027
          (      54.5157    202.0587     -0.1536 ) (      69.9495    201.3956     -0.1565 )
    4     1     -39.2495      0.0000    -34.0861         -23.5497      0.0000    -34.0861
          2       0.0000    150.3718     -0.0000           0.0000    165.3955     -0.0000
          3     -37.8824      0.0000     52.4248         -37.8824      0.0000     68.0027
          (      54.5157    202.0587     -0.1536 ) (      69.9495    201.3956     -0.1565 )
    5     1    8880.1737     -0.0000   1149.1165        8895.8735     -0.0000   1149.1165
          2       0.0000   6636.8614     -0.0000           0.0000   6651.8851     -0.0000
          3    1236.5271      0.0000   7815.3890        1236.5271      0.0000   7830.9669
          (    7777.4747   3017.1609      0.7317 ) (    7792.9085   3017.8010      0.7314 )
    6     1    8880.1737     -0.0000   1149.1165        8895.8735     -0.0000   1149.1165
          2       0.0000   6636.8614     -0.0000           0.0000   6651.8851     -0.0000
          3    1236.5271      0.0000   7815.3890        1236.5271      0.0000   7830.9669
          (    7777.4747   3017.1609      0.7317 ) (    7792.9085   3017.8010      0.7314 )
    7     1    8880.1737     -0.0000  -1149.1165        8895.8735     -0.0000  -1149.1165
          2       0.0000   6636.8614     -0.0000           0.0000   6651.8851     -0.0000
          3   -1236.5271     -0.0000   7815.3890       -1236.5271     -0.0000   7830.9669
          (    7777.4747   3017.1609      0.7317 ) (    7792.9085   3017.8010      0.7314 )
    8     1    8880.1737     -0.0000  -1149.1165        8895.8735     -0.0000  -1149.1165
          2       0.0000   6636.8614     -0.0000           0.0000   6651.8851     -0.0000
          3   -1236.5271      0.0000   7815.3890       -1236.5271      0.0000   7830.9669
          (    7777.4747   3017.1609      0.7317 ) (    7792.9085   3017.8010      0.7314 )
```

The susceptibility's mean is -118.0. For a cell of 128.7 Å³ that is -1.522×10⁻⁶ by volume, so the sample's own field adds −(8π/3) × (-1.522) = 12.75 ppm. Atom 1's tensor without that term has the diagonal -39.25, 150.37, 52.42, whose mean is 54.52. With the term, and averaged over like atoms, O1 has 67.27 ppm. Like atoms differ by at most 0.00 ppm before they are averaged.

| Site | σ₁₁ | σ₂₂ | σ₃₃ | Isotropic |
| --- | --- | --- | --- | --- |
| O1 | -38.8 | 77.9 | 162.7 | 67.3 |
| Hg1 | 6649.2 | 7054.6 | 9666.9 | 7790.2 |

The coarser mesh makes the crystal repeat after at least 31.7 Å, with 270 k-points. On it r²SCAN-L's least direct gap is 1.82 eV. VASP's susceptibility, in 10⁻⁶ cm³ per mole of cells, and its tensors, in ppm, are:

```
Approximate magnetic susceptibility, vGv (10^-6 cm^3/mole)
     1       -118.719913          0.000000          0.000000
     2          0.000000       -114.065099          0.000000
     3          0.000000          0.000000       -120.818885

CSA tensor (J. Mason, Solid State Nucl. Magn. Reson. 2, 285 (1993))
  for chemical shielding  (including the isotropic core contribution)
  BDIR labels direction of applied magnetic field (i.e. B0)
  For BDIR==1, B0 along x-axis, etc.
  Induced field listed along cartesian directions for each BDIR
 ------------------------------------------------------------------------------------------
                 EXCLUDING G=0 CONTRIBUTION              INCLUDING G=0 CONTRIBUTION
 ------------------------------------------------------------------------------------------
  ion  BDIR            X           Y           Z                X           Y           Z
          (   iso_shield        span        skew ) (   iso_shield        span        skew )
 ------------------------------------------------------------------------------------------
    1     1     -38.9482      0.0000     34.1081         -23.2431      0.0000     34.1081
          2       0.0000    150.7075     -0.0000           0.0000    165.7181     -0.0000
          3      37.9242      0.0000     52.6660          37.9242      0.0000     68.2142
          (      54.8084    202.1191     -0.1532 ) (      70.2297    201.4414     -0.1558 )
    2     1     -38.9482      0.0000     34.1081         -23.2431      0.0000     34.1081
          2       0.0000    150.7075     -0.0000           0.0000    165.7181     -0.0000
          3      37.9242      0.0000     52.6660          37.9242      0.0000     68.2142
          (      54.8084    202.1191     -0.1532 ) (      70.2297    201.4414     -0.1558 )
    3     1     -38.9482      0.0000    -34.1081         -23.2431      0.0000    -34.1081
          2       0.0000    150.7075     -0.0000           0.0000    165.7181     -0.0000
          3     -37.9242      0.0000     52.6660         -37.9242      0.0000     68.2142
          (      54.8084    202.1191     -0.1532 ) (      70.2297    201.4414     -0.1558 )
    4     1     -38.9482      0.0000    -34.1081         -23.2431      0.0000    -34.1081
          2      -0.0000    150.7075     -0.0000          -0.0000    165.7181     -0.0000
          3     -37.9242     -0.0000     52.6660         -37.9242     -0.0000     68.2142
          (      54.8084    202.1191     -0.1532 ) (      70.2297    201.4414     -0.1558 )
    5     1    8879.9732      0.0000   1149.1648        8895.6783      0.0000   1149.1648
          2      -0.0000   6637.4319     -0.0000          -0.0000   6652.4425     -0.0000
          3    1236.2656     -0.0000   7815.3781        1236.2656     -0.0000   7830.9264
          (    7777.5944   3016.3488      0.7320 ) (    7793.0157   3016.9968      0.7317 )
    6     1    8879.9732      0.0000   1149.1648        8895.6783      0.0000   1149.1648
          2      -0.0000   6637.4319     -0.0000          -0.0000   6652.4425     -0.0000
          3    1236.2656     -0.0000   7815.3781        1236.2656     -0.0000   7830.9264
          (    7777.5944   3016.3488      0.7320 ) (    7793.0157   3016.9968      0.7317 )
    7     1    8879.9732      0.0000  -1149.1648        8895.6783      0.0000  -1149.1648
          2      -0.0000   6637.4319      0.0000          -0.0000   6652.4425      0.0000
          3   -1236.2656      0.0000   7815.3781       -1236.2656      0.0000   7830.9264
          (    7777.5944   3016.3488      0.7320 ) (    7793.0157   3016.9968      0.7317 )
    8     1    8879.9732     -0.0000  -1149.1648        8895.6783     -0.0000  -1149.1648
          2       0.0000   6637.4319      0.0000           0.0000   6652.4425      0.0000
          3   -1236.2656      0.0000   7815.3781       -1236.2656      0.0000   7830.9264
          (    7777.5944   3016.3488      0.7320 ) (    7793.0157   3016.9968      0.7317 )
```

The susceptibility's mean is -117.9. For a cell of 128.7 Å³ that is -1.521×10⁻⁶ by volume, so the sample's own field adds −(8π/3) × (-1.521) = 12.74 ppm. Atom 1's tensor without that term has the diagonal -38.95, 150.71, 52.67, whose mean is 54.81. With the term, and averaged over like atoms, O1 has 67.55 ppm. Like atoms differ by at most 0.00 ppm before they are averaged.

| Site | σ₁₁ | σ₂₂ | σ₃₃ | Isotropic |
| --- | --- | --- | --- | --- |
| O1 | -38.6 | 78.2 | 163.0 | 67.5 |
| Hg1 | 6649.8 | 7054.6 | 9666.7 | 7790.3 |

| Site | Atoms | Isotropic shielding (ppm) | Span (ppm) | Skew |
| --- | --- | --- | --- | --- |
| O1 | 4 | 67.3 ± 0.3 | 201.5 ± <0.1 | -0.16 |
| Hg1 | 4 | 7790.2 ± 0.1 | 3017.7 ± 0.8 | +0.73 |

### TiO2, a competing phase

Within 0.02 Å its space group is Pbcn, and its cell of 12 atoms has these vectors in Å, which fix x, y and z: a₁ = (-4.5346, 0.0000, 0.0000); a₂ = (0.0000, 0.0000, -4.8853); a₃ = (0.0000, -5.4972, 0.0000). Each atom's number in VASP's tables for this cell (a supercell has its own), its site and its fractional coordinates are:

```
  1 O1    0.77076 0.91924 0.88249
  2 O1    0.27076 0.08076 0.61751
  3 O1    0.72924 0.41924 0.61751
  4 O1    0.22924 0.58076 0.88249
  5 O1    0.77076 0.41924 0.11751
  6 O1    0.27076 0.58076 0.38249
  7 O1    0.72924 0.91924 0.38249
  8 O1    0.22924 0.08076 0.11751
  9 Ti1   0.00000 0.25000 0.82445
 10 Ti1   0.50000 0.75000 0.67555
 11 Ti1   0.00000 0.75000 0.17555
 12 Ti1   0.50000 0.25000 0.32445
```

| Site | Atoms in the cell | Neighbours (within 1.2 times either atom's nearest, as they are or scaled by covalent radii, with no atom but hydrogen between; a cation among anions lists only those) |
| --- | --- | --- |
| O1 | 8 | 3 Ti at 1.87–2.09 Å |
| Ti1 | 4 | 6 O at 1.87–2.09 Å |

The main mesh makes the crystal repeat after at least 34.2 Å, with 392 k-points. On it r²SCAN-L's least direct gap is 2.88 eV. VASP's susceptibility, in 10⁻⁶ cm³ per mole of cells, and its tensors, in ppm, are:

```
Approximate magnetic susceptibility, vGv (10^-6 cm^3/mole)
     1         32.855852          0.000000          0.000000
     2          0.000000         48.289016          0.000000
     3          0.000000          0.000000         41.921665

CSA tensor (J. Mason, Solid State Nucl. Magn. Reson. 2, 285 (1993))
  for chemical shielding  (including the isotropic core contribution)
  BDIR labels direction of applied magnetic field (i.e. B0)
  For BDIR==1, B0 along x-axis, etc.
  Induced field listed along cartesian directions for each BDIR
 ------------------------------------------------------------------------------------------
                 EXCLUDING G=0 CONTRIBUTION              INCLUDING G=0 CONTRIBUTION
 ------------------------------------------------------------------------------------------
  ion  BDIR            X           Y           Z                X           Y           Z
          (   iso_shield        span        skew ) (   iso_shield        span        skew )
 ------------------------------------------------------------------------------------------
    1     1    -290.5916     72.0640    148.9393        -291.0609     72.0640    148.9393
          2     111.3387   -405.5487    149.4886         111.3387   -407.3976    149.4886
          3     145.5456     98.7834   -355.4978         145.5456     98.7834   -356.6962
          (    -350.5461    413.1305      0.6577 ) (    -351.7182    413.5904      0.6561 )
    2     1    -290.5916    -72.0640   -148.9393        -291.0609    -72.0640   -148.9393
          2    -111.3387   -405.5487    149.4886        -111.3387   -407.3976    149.4886
          3    -145.5456     98.7834   -355.4978        -145.5456     98.7834   -356.6962
          (    -350.5461    413.1305      0.6577 ) (    -351.7182    413.5904      0.6561 )
    3     1    -290.5916     72.0640   -148.9393        -291.0609     72.0640   -148.9393
          2     111.3387   -405.5487   -149.4886         111.3387   -407.3976   -149.4886
          3    -145.5456    -98.7834   -355.4978        -145.5456    -98.7834   -356.6962
          (    -350.5461    413.1305      0.6577 ) (    -351.7182    413.5904      0.6561 )
    4     1    -290.5916    -72.0640    148.9393        -291.0609    -72.0640    148.9393
          2    -111.3387   -405.5487   -149.4886        -111.3387   -407.3976   -149.4886
          3     145.5456    -98.7834   -355.4978         145.5456    -98.7834   -356.6962
          (    -350.5461    413.1305      0.6577 ) (    -351.7182    413.5904      0.6561 )
    5     1    -290.5916    -72.0640    148.9393        -291.0609    -72.0640    148.9393
          2    -111.3387   -405.5487   -149.4886        -111.3387   -407.3976   -149.4886
          3     145.5456    -98.7834   -355.4978         145.5456    -98.7834   -356.6962
          (    -350.5461    413.1305      0.6577 ) (    -351.7182    413.5904      0.6561 )
    6     1    -290.5916     72.0640   -148.9393        -291.0609     72.0640   -148.9393
          2     111.3387   -405.5487   -149.4886         111.3387   -407.3976   -149.4886
          3    -145.5456    -98.7834   -355.4978        -145.5456    -98.7834   -356.6962
          (    -350.5461    413.1305      0.6577 ) (    -351.7182    413.5904      0.6561 )
    7     1    -290.5916    -72.0640   -148.9393        -291.0609    -72.0640   -148.9393
          2    -111.3387   -405.5487    149.4886        -111.3387   -407.3976    149.4886
          3    -145.5456     98.7834   -355.4978        -145.5456     98.7834   -356.6962
          (    -350.5461    413.1305      0.6577 ) (    -351.7182    413.5904      0.6561 )
    8     1    -290.5916     72.0640    148.9393        -291.0609     72.0640    148.9393
          2     111.3387   -405.5487    149.4886         111.3387   -407.3976    149.4886
          3     145.5456     98.7834   -355.4978         145.5456     98.7834   -356.6962
          (    -350.5461    413.1305      0.6577 ) (    -351.7182    413.5904      0.6561 )
    9     1     -58.0986      0.0000    -48.1554         -58.5679      0.0000    -48.1554
          2      -0.0000   -221.3383      0.0000          -0.0000   -223.1872      0.0000
          3     -91.8053      0.0000   -153.9434         -91.8053      0.0000   -155.1418
          (    -144.4601    200.1336      0.6952 ) (    -145.6323    201.3552      0.6890 )
   10     1     -58.0986      0.0000     48.1554         -58.5679      0.0000     48.1554
          2       0.0000   -221.3383      0.0000           0.0000   -223.1872      0.0000
          3      91.8053     -0.0000   -153.9434          91.8053     -0.0000   -155.1418
          (    -144.4601    200.1336      0.6952 ) (    -145.6323    201.3552      0.6890 )
   11     1     -58.0986      0.0000    -48.1554         -58.5679      0.0000    -48.1554
          2      -0.0000   -221.3383      0.0000          -0.0000   -223.1872      0.0000
          3     -91.8053      0.0000   -153.9434         -91.8053      0.0000   -155.1418
          (    -144.4601    200.1336      0.6952 ) (    -145.6323    201.3552      0.6890 )
   12     1     -58.0986      0.0000     48.1554         -58.5679      0.0000     48.1554
          2       0.0000   -221.3383      0.0000           0.0000   -223.1872      0.0000
          3      91.8053     -0.0000   -153.9434          91.8053     -0.0000   -155.1418
          (    -144.4601    200.1336      0.6952 ) (    -145.6323    201.3552      0.6890 )
```

The susceptibility's mean is 41.0. For a cell of 121.8 Å³ that is 0.559×10⁻⁶ by volume, so the sample's own field adds −(8π/3) × (0.559) = -4.69 ppm. Atom 1's tensor without that term has the diagonal -290.59, -405.55, -355.50, whose mean is -350.55. With the term, and averaged over like atoms, O1 has -355.23 ppm. Like atoms differ by at most 0.00 ppm before they are averaged.

| Site | σ₁₁ | σ₂₂ | σ₃₃ | Isotropic |
| --- | --- | --- | --- | --- |
| O1 | -516.9 | -445.6 | -103.2 | -355.2 |
| Ti1 | -226.9 | -195.4 | -25.2 | -149.1 |

The coarser mesh makes the crystal repeat after at least 24.4 Å, with 150 k-points. On it r²SCAN-L's least direct gap is 2.92 eV. VASP's susceptibility, in 10⁻⁶ cm³ per mole of cells, and its tensors, in ppm, are:

```
Approximate magnetic susceptibility, vGv (10^-6 cm^3/mole)
     1        -32.305888          0.000000          0.000000
     2          0.000000        -20.324986          0.000000
     3          0.000000          0.000000        -26.407883

CSA tensor (J. Mason, Solid State Nucl. Magn. Reson. 2, 285 (1993))
  for chemical shielding  (including the isotropic core contribution)
  BDIR labels direction of applied magnetic field (i.e. B0)
  For BDIR==1, B0 along x-axis, etc.
  Induced field listed along cartesian directions for each BDIR
 ------------------------------------------------------------------------------------------
                 EXCLUDING G=0 CONTRIBUTION              INCLUDING G=0 CONTRIBUTION
 ------------------------------------------------------------------------------------------
  ion  BDIR            X           Y           Z                X           Y           Z
          (   iso_shield        span        skew ) (   iso_shield        span        skew )
 ------------------------------------------------------------------------------------------
    1     1    -290.6019     72.0557    148.9701        -286.8722     72.0557    148.9701
          2     111.2936   -405.5797    149.4769         111.2936   -402.9691    149.4769
          3     145.5088     98.8038   -355.6365         145.5088     98.8038   -352.4131
          (    -350.6060    413.1508      0.6573 ) (    -347.4181    413.5097      0.6562 )
    2     1    -290.6019    -72.0557   -148.9701        -286.8722    -72.0557   -148.9701
          2    -111.2936   -405.5797    149.4769        -111.2936   -402.9691    149.4769
          3    -145.5088     98.8038   -355.6365        -145.5088     98.8038   -352.4131
          (    -350.6060    413.1508      0.6573 ) (    -347.4181    413.5097      0.6562 )
    3     1    -290.6019     72.0557   -148.9701        -286.8722     72.0557   -148.9701
          2     111.2936   -405.5797   -149.4769         111.2936   -402.9691   -149.4769
          3    -145.5088    -98.8038   -355.6365        -145.5088    -98.8038   -352.4131
          (    -350.6060    413.1508      0.6573 ) (    -347.4181    413.5097      0.6562 )
    4     1    -290.6019    -72.0557    148.9701        -286.8722    -72.0557    148.9701
          2    -111.2936   -405.5797   -149.4769        -111.2936   -402.9691   -149.4769
          3     145.5088    -98.8038   -355.6365         145.5088    -98.8038   -352.4131
          (    -350.6060    413.1508      0.6573 ) (    -347.4181    413.5097      0.6562 )
    5     1    -290.6019    -72.0557    148.9701        -286.8722    -72.0557    148.9701
          2    -111.2936   -405.5797   -149.4769        -111.2936   -402.9691   -149.4769
          3     145.5088    -98.8038   -355.6365         145.5088    -98.8038   -352.4131
          (    -350.6060    413.1508      0.6573 ) (    -347.4181    413.5097      0.6562 )
    6     1    -290.6019     72.0557   -148.9701        -286.8722     72.0557   -148.9701
          2     111.2936   -405.5797   -149.4769         111.2936   -402.9691   -149.4769
          3    -145.5088    -98.8038   -355.6365        -145.5088    -98.8038   -352.4131
          (    -350.6060    413.1508      0.6573 ) (    -347.4181    413.5097      0.6562 )
    7     1    -290.6019    -72.0557   -148.9701        -286.8722    -72.0557   -148.9701
          2    -111.2936   -405.5797    149.4769        -111.2936   -402.9691    149.4769
          3    -145.5088     98.8038   -355.6365        -145.5088     98.8038   -352.4131
          (    -350.6060    413.1508      0.6573 ) (    -347.4181    413.5097      0.6562 )
    8     1    -290.6019     72.0557    148.9701        -286.8722     72.0557    148.9701
          2     111.2936   -405.5797    149.4769         111.2936   -402.9691    149.4769
          3     145.5088     98.8038   -355.6365         145.5088     98.8038   -352.4131
          (    -350.6060    413.1508      0.6573 ) (    -347.4181    413.5097      0.6562 )
    9     1     -58.2134     -0.0000    -48.1077         -54.4837     -0.0000    -48.1077
          2       0.0000   -221.4794      0.0000           0.0000   -218.8688      0.0000
          3     -91.7603      0.0000   -154.1689         -91.7603      0.0000   -150.9455
          (    -144.6206    200.0976      0.6954 ) (    -141.4327    201.1070      0.6897 )
   10     1     -58.2134     -0.0000     48.1077         -54.4837     -0.0000     48.1077
          2       0.0000   -221.4794     -0.0000           0.0000   -218.8688     -0.0000
          3      91.7603      0.0000   -154.1689          91.7603      0.0000   -150.9455
          (    -144.6206    200.0976      0.6954 ) (    -141.4327    201.1070      0.6897 )
   11     1     -58.2134     -0.0000    -48.1077         -54.4837     -0.0000    -48.1077
          2       0.0000   -221.4794      0.0000           0.0000   -218.8688      0.0000
          3     -91.7603      0.0000   -154.1689         -91.7603      0.0000   -150.9455
          (    -144.6206    200.0976      0.6954 ) (    -141.4327    201.1070      0.6897 )
   12     1     -58.2134     -0.0000     48.1077         -54.4837     -0.0000     48.1077
          2       0.0000   -221.4794     -0.0000           0.0000   -218.8688     -0.0000
          3      91.7603      0.0000   -154.1689          91.7603      0.0000   -150.9455
          (    -144.6206    200.0976      0.6954 ) (    -141.4327    201.1070      0.6897 )
```

The susceptibility's mean is -26.3. For a cell of 121.8 Å³ that is -0.359×10⁻⁶ by volume, so the sample's own field adds −(8π/3) × (-0.359) = 3.01 ppm. Atom 1's tensor without that term has the diagonal -290.60, -405.58, -355.64, whose mean is -350.61. With the term, and averaged over like atoms, O1 has -347.60 ppm. Like atoms differ by at most 0.00 ppm before they are averaged.

| Site | σ₁₁ | σ₂₂ | σ₃₃ | Isotropic |
| --- | --- | --- | --- | --- |
| O1 | -509.2 | -438.0 | -95.6 | -347.6 |
| Ti1 | -219.2 | -187.8 | -17.8 | -141.6 |

| Site | Atoms | Isotropic shielding (ppm) | Span (ppm) | Skew |
| --- | --- | --- | --- | --- |
| O1 | 8 | -355.2 ± 7.6 | 413.7 ± 0.1 | +0.66 |
| Ti1 | 4 | -149.1 ± 7.5 | 201.7 ± 0.4 | +0.69 |

### Shifts

O's mean shielding in SrTiO3 is -239.8 ppm, so O1 has a shift of -239.8 − (-307.6) = +67.8 ppm. The others follow in the same way.

| Element | Reference | Its mean shielding (ppm) |
| --- | --- | --- |
| O | SrTiO3 | -239.8 |
| Ti | SrTiO3 | -175.6 |
| Sr | SrTiO3 | 3000.6 |
| Hg | HgO | 7790.2 |
| Pb | Ti3PbO7 | 8449.5 |

| Phase | Site | Reference | Shift (ppm) |
| --- | --- | --- | --- |
| F3-13 | O1 | SrTiO3 | +67.8 ± 16.4 |
| F3-13 | O2 | SrTiO3 | +20.0 ± 0.3 |
| F3-13 | O3 | SrTiO3 | +35.7 ± 0.1 |
| F3-13 | O4 | SrTiO3 | -30.3 ± 1.0 |
| F3-13 | O5 | SrTiO3 | -26.5 ± 1.0 |
| F3-13 | O6 | SrTiO3 | +28.6 ± 3.5 |
| F3-13 | O7 | SrTiO3 | +4.8 ± 1.6 |
| F3-13 | O8 | SrTiO3 | +43.8 ± 4.6 |
| F3-13 | O9 | SrTiO3 | +52.9 ± 1.8 |
| F3-13 | O10 | SrTiO3 | -42.1 ± 11.1 |
| F3-13 | O11 | SrTiO3 | +119.7 ± 1.4 |
| F3-13 | O12 | SrTiO3 | +3.3 ± <0.1 |
| F3-13 | O13 | SrTiO3 | +13.7 ± 2.3 |
| F3-13 | O14 | SrTiO3 | +42.3 ± 2.7 |
| F3-13 | O15 | SrTiO3 | +40.7 ± 2.0 |
| F3-13 | O16 | SrTiO3 | -20.8 ± 1.2 |
| F3-13 | O17 | SrTiO3 | -0.2 ± 1.0 |
| F3-13 | O18 | SrTiO3 | +30.8 ± 1.2 |
| F3-13 | O19 | SrTiO3 | -7.9 ± 6.7 |
| F3-13 | O20 | SrTiO3 | -14.6 ± 2.1 |
| F3-13 | O21 | SrTiO3 | +6.2 ± 7.0 |
| F3-13 | O22 | SrTiO3 | +40.5 ± 0.4 |
| F3-13 | O23 | SrTiO3 | +30.1 ± 1.5 |
| F3-13 | O24 | SrTiO3 | +31.5 ± 0.8 |
| F3-13 | O25 | SrTiO3 | -21.3 ± 4.1 |
| F3-13 | O26 | SrTiO3 | +111.5 ± 0.7 |
| F3-13 | O27 | SrTiO3 | -76.6 ± 0.1 |
| F3-1 | O1 | SrTiO3 | +10.8 ± 3.6 |
| F3-1 | O2 | SrTiO3 | +50.7 ± 3.4 |
| F3-1 | O3 | SrTiO3 | +62.8 ± 3.0 |
| F3-1 | O4 | SrTiO3 | +23.3 ± 4.0 |
| F3-1 | O5 | SrTiO3 | +16.4 ± 2.1 |
| F3-1 | O6 | SrTiO3 | +32.9 ± 8.6 |
| F3-1 | O7 | SrTiO3 | +38.9 ± 3.7 |
| F3-1 | O8 | SrTiO3 | +24.0 ± 6.2 |
| F3-1 | O9 | SrTiO3 | +21.2 ± 2.1 |
| F3-1 | O10 | SrTiO3 | -6.3 ± 3.9 |
| F3-1 | O11 | SrTiO3 | +0.3 ± 2.9 |
| F3-1 | O12 | SrTiO3 | +24.8 ± 8.4 |
| F3-1 | O13 | SrTiO3 | +62.3 ± 0.5 |
| F3-1 | O14 | SrTiO3 | +10.3 ± 1.8 |
| F3-1 | O15 | SrTiO3 | +25.6 ± 1.6 |
| F3-1 | O16 | SrTiO3 | -68.7 ± 8.5 |
| F3-1 | O17 | SrTiO3 | -28.3 ± 3.3 |
| F3-1 | O18 | SrTiO3 | -18.1 ± 5.7 |
| F3-1 | O19 | SrTiO3 | +24.1 ± 0.2 |
| F3-1 | O20 | SrTiO3 | +105.5 ± 4.6 |
| F3-1 | O21 | SrTiO3 | -90.3 ± 1.1 |
| F3-1 | O22 | SrTiO3 | -47.9 ± 1.5 |
| F3-1 | O23 | SrTiO3 | +125.0 ± 0.2 |
| F3-1 | O24 | SrTiO3 | -6.9 ± 1.2 |
| F3-1 | O25 | SrTiO3 | +23.1 ± 8.1 |
| F3-1 | O26 | SrTiO3 | +48.3 ± 0.9 |
| F3-1 | O27 | SrTiO3 | +39.9 ± 1.5 |
| Ti3PbO7 | O1 | SrTiO3 | +43.3 ± 1.4 |
| Ti3PbO7 | O2 | SrTiO3 | +44.3 ± 0.3 |
| Ti3PbO7 | O3 | SrTiO3 | -97.0 ± 0.4 |
| Ti3PbO7 | O4 | SrTiO3 | +0.3 ± 0.3 |
| Ti3PbO7 | O5 | SrTiO3 | +154.5 ± 0.3 |
| Ti3PbO7 | O6 | SrTiO3 | +37.2 ± 0.8 |
| Ti3PbO7 | O7 | SrTiO3 | +82.6 ± 0.4 |
| HgO | O1 | SrTiO3 | -307.0 ± 0.1 |
| TiO2 | O1 | SrTiO3 | +115.5 ± 7.3 |
| F3-13 | Ti1 | SrTiO3 | +18.0 ± 4.2 |
| F3-13 | Ti2 | SrTiO3 | -6.7 ± 0.5 |
| F3-13 | Ti3 | SrTiO3 | -10.4 ± 0.1 |
| F3-13 | Ti4 | SrTiO3 | +6.7 ± 1.5 |
| F3-13 | Ti5 | SrTiO3 | +19.5 ± 0.2 |
| F3-13 | Ti6 | SrTiO3 | +39.0 ± 2.9 |
| F3-13 | Ti7 | SrTiO3 | +12.7 ± 1.2 |
| F3-13 | Ti8 | SrTiO3 | +49.6 ± 2.1 |
| F3-13 | Ti9 | SrTiO3 | +12.4 ± 3.4 |
| F3-1 | Ti1 | SrTiO3 | -11.5 ± 1.4 |
| F3-1 | Ti2 | SrTiO3 | +14.8 ± <0.1 |
| F3-1 | Ti3 | SrTiO3 | +55.8 ± 2.1 |
| F3-1 | Ti4 | SrTiO3 | +39.7 ± 2.4 |
| F3-1 | Ti5 | SrTiO3 | +28.3 ± 0.1 |
| F3-1 | Ti6 | SrTiO3 | -9.1 ± 2.2 |
| F3-1 | Ti7 | SrTiO3 | +18.1 ± 1.9 |
| F3-1 | Ti8 | SrTiO3 | +5.2 ± 0.7 |
| F3-1 | Ti9 | SrTiO3 | +11.7 ± 3.7 |
| Ti3PbO7 | Ti1 | SrTiO3 | -66.0 ± 0.5 |
| Ti3PbO7 | Ti2 | SrTiO3 | -89.9 ± 1.0 |
| Ti3PbO7 | Ti3 | SrTiO3 | -67.4 ± 0.7 |
| TiO2 | Ti1 | SrTiO3 | -26.4 ± 7.0 |
| F3-13 | Sr1 | SrTiO3 | +20.1 ± 4.4 |
| F3-13 | Sr2 | SrTiO3 | -9.8 ± 5.4 |
| F3-13 | Sr3 | SrTiO3 | -1.2 ± 0.3 |
| F3-13 | Sr4 | SrTiO3 | -0.8 ± 3.5 |
| F3-13 | Sr5 | SrTiO3 | +25.7 ± 2.5 |
| F3-1 | Sr1 | SrTiO3 | -13.0 ± 2.9 |
| F3-1 | Sr2 | SrTiO3 | -6.0 ± 3.0 |
| F3-1 | Sr3 | SrTiO3 | +24.8 ± 3.0 |
| F3-1 | Sr4 | SrTiO3 | -3.5 ± 0.8 |
| F3-1 | Sr5 | SrTiO3 | +2.6 ± 4.3 |
| F3-13 | Hg1 | HgO | -725.3 ± 22.6 |
| F3-13 | Hg2 | HgO | -683.6 ± 27.4 |
| F3-13 | Hg3 | HgO | -715.8 ± 16.7 |
| F3-1 | Hg1 | HgO | -673.8 ± 21.3 |
| F3-1 | Hg2 | HgO | -735.0 ± 29.9 |
| F3-1 | Hg3 | HgO | -704.5 ± 20.8 |
| F3-13 | Pb1 | Ti3PbO7 | -607.5 ± 4.8 |
| F3-1 | Pb1 | Ti3PbO7 | -466.9 ± 9.9 |

### Pictures

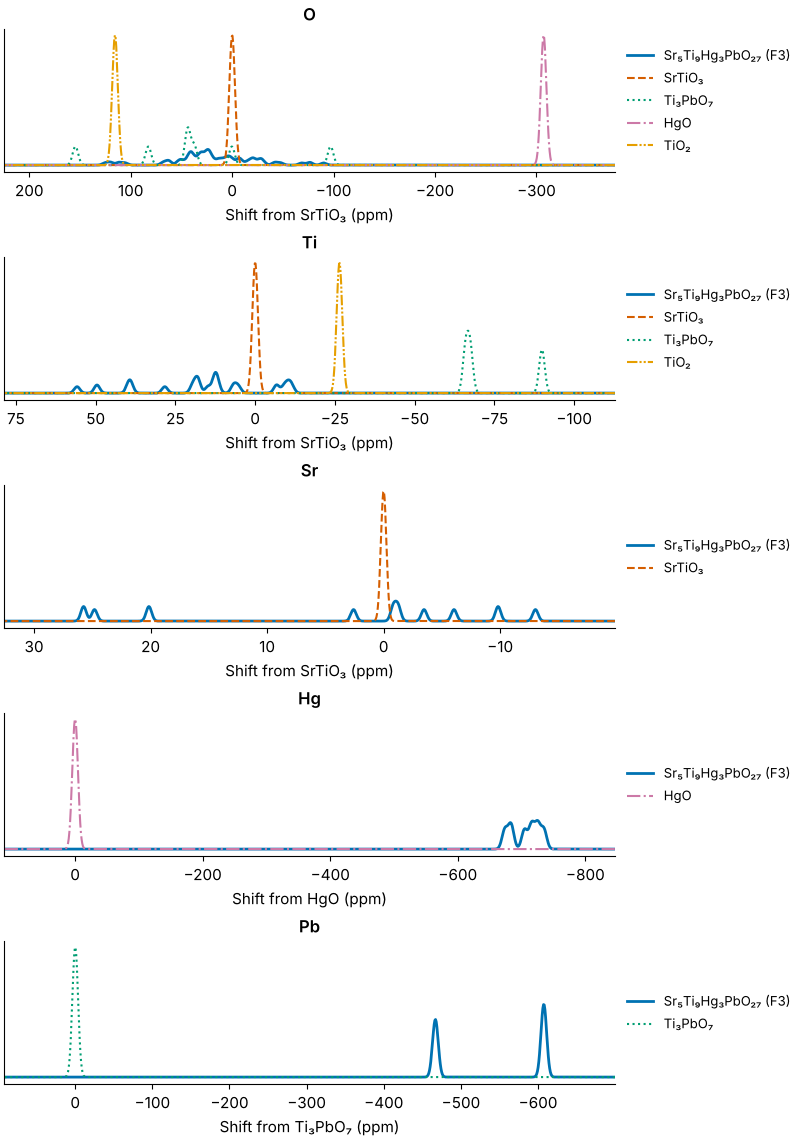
The isotropic NMR lines of Sr5Ti9Hg3PbO27 (F3) and of its competing phases, as fast spinning would leave them, in r²SCAN-L. Areas follow the numbers of atoms. The widths are only for drawing, and quadrupolar shifts and broadening are left out.

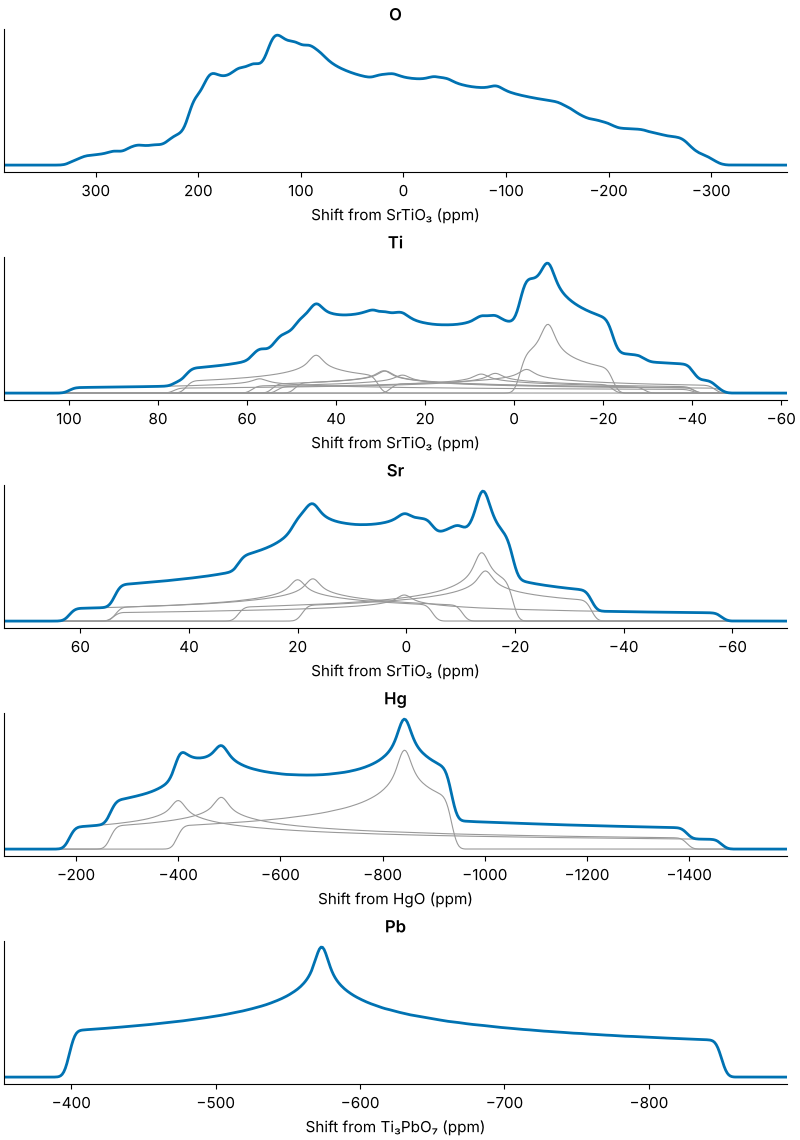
The lines of a powder of Sr5Ti9Hg3PbO27 (F3-13) at rest, from the shieldings' anisotropy alone. Thick lines are the sums, and thin ones single sites. Quadrupolar and dipolar broadening are left out.

### Wall times

Each is the whole time from the start to the converged result. Like runs can differ several times over from one machine to another.

```
VASP, r²SCAN-L, NMR shieldings, Sr5Ti9Hg3PbO27 (F3-13), 45 atoms, 600 eV, 12 k-points: 223.4 min on 16 virtual CPU cores (AMD EPYC)
VASP, r²SCAN-L, NMR shieldings, Sr5Ti9Hg3PbO27 (F3-13), 45 atoms, 600 eV, 6 k-points: 98.7 min on 16 virtual CPU cores (AMD EPYC)
VASP, r²SCAN-L, NMR shieldings, Sr5Ti9Hg3PbO27 (F3-1), 45 atoms, 600 eV, 12 k-points: 308.2 min on 16 virtual CPU cores (Intel(R) Xeon(R) Processor)
VASP, r²SCAN-L, NMR shieldings, Sr5Ti9Hg3PbO27 (F3-1), 45 atoms, 600 eV, 6 k-points: 89.1 min on 16 virtual CPU cores (AMD EPYC)
VASP, r²SCAN-L, NMR shieldings, SrTiO3, 10 atoms, 600 eV, 441 k-points: 117.0 min on 16 virtual CPU cores (AMD EPYC)
VASP, r²SCAN-L, NMR shieldings, SrTiO3, 10 atoms, 600 eV, 150 k-points: 58.5 min on 16 virtual CPU cores (Intel(R) Xeon(R) Processor)
VASP, r²SCAN-L, NMR shieldings, Ti3PbO7, 22 atoms, 600 eV, 84 k-points: 192.2 min on 16 virtual CPU cores (Intel(R) Xeon(R) Processor @ 2.80GHz)
VASP, r²SCAN-L, NMR shieldings, Ti3PbO7, 22 atoms, 600 eV, 30 k-points: 59.0 min on 16 virtual CPU cores (Intel(R) Xeon(R) Processor)
VASP, r²SCAN-L, NMR shieldings, HgO, 8 atoms, 600 eV, 728 k-points: 88.4 min on 16 virtual CPU cores (AMD EPYC)
VASP, r²SCAN-L, NMR shieldings, HgO, 8 atoms, 600 eV, 270 k-points: 23.4 min on 16 virtual CPU cores (Intel(R) Xeon(R) Processor)
VASP, r²SCAN-L, NMR shieldings, TiO2, 12 atoms, 600 eV, 392 k-points: 39.0 min on 16 virtual CPU cores (Intel(R) Xeon(R) Processor)
VASP, r²SCAN-L, NMR shieldings, TiO2, 12 atoms, 600 eV, 150 k-points: 18.1 min on 16 virtual CPU cores (Intel(R) Xeon(R) Processor)
```

## Core-level photoemission of Sr5Ti9Hg3PbO27, polymorph F3

A core electron's binding energy is the cost of taking it out, and has two parts. The first is the depth of its level in the ground state, which follows the electrostatic potential at the atom. The second is the energy that the other electrons gain as they screen the hole. The second's change between crystals can outweigh the first's, so both are calculated. What the hole adds to the depth is E(hole) − E(ground) + the level in that supercell + the images' correction, or in a metal less the Fermi level in place of that correction. Softer PAW files move the zero of all levels, so a supercell's level differs from that in the crystal's own cell.

The depths come from the crystal's own cell, in r²SCAN at a cutoff of 500 eV, on the structure that r²SCAN+rVV10 relaxed. They are repeated in LAK, a meta-GGA of another design, for an error bar. A level includes exchange and correlation, and feels the potential over its own shell, so its shifts differ from shell to shell, and from those of the electrostatic potential at the core. The holes are made one at a time in supercells, in the same functional at 450 eV with the atoms held, and with softer PAW files for the atoms that only screen. They are made on sites that are picked to differ in depth and in neighbours, and each other site takes the screening of the one that is most like it in both.

Every energy with a hole holds a constant of that atom's PAW file, so the sums below aren't binding energies, and only their differences between crystals or sites have meaning. Each crystal's energies are counted from its own valence top, or from its Fermi level if it has no gap. A spectrometer counts from the Fermi level, whose place in a gap depends on the sample, so a measurement would shift all of one insulator's lines together, and their spacings are the safer test. Spin–orbit partners, multiplets and satellites aren't calculated.

Orderings of polymorph F3: F3-13, P1, 45 atoms, standing for orderings with 53% of the polymorph's weight at 300 K; F3-1, P1, 45 atoms, standing for orderings with 42% of the polymorph's weight at 300 K.

For reference, SrTiO3, Ti3PbO7, HgO and TiO2 are relaxed in the same way and put through the same calculation. They made up the lowest mixture of competing phases at 0 K in the learned potential of the structure search. DFT may favour another mixture, so a sample that split could hold other phases, with other spectra.

### Sr5Ti9Hg3PbO27, polymorph F3, ordering F3-13

Within 0.02 Å its space group is P1, and its cell of 45 atoms has these vectors in Å, which fix x, y and z: a₁ = (5.4984, 0.0000, -0.0031); a₂ = (2.7423, 8.1991, -0.0119); a₃ = (0.0197, 0.1544, 11.7423). Each atom's number in VASP's tables for this cell (a supercell has its own), its site and its fractional coordinates are:

(This output is printed above, under “Field gradients at the nuclei of Sr5Ti9Hg3PbO27, polymorph F3”.)

(This table is printed above, under “NMR shieldings of Sr5Ti9Hg3PbO27, polymorph F3”.)

The ground state in r²SCAN, on a 5×3×2 mesh, where the highest filled level is at 5.2262 and the lowest empty one at 7.6154 eV. Its core levels, by atom, are:

```
       N       E                     dE             d eps       ncg     rms          rms(c)
DAV:  10    -0.732019239510E+03   -0.64777E-05   -0.11732E-05  6080   0.346E-02
   1 F= -.73201924E+03 E0= -.73201924E+03  d E =-.260366-129

the core state eigenenergies are
   1-  1s   -511.7797
   2-  1s   -511.7860
   3-  1s   -511.8785
   4-  1s   -511.9938
   5-  1s   -512.1106
   6-  1s   -512.2090
   7-  1s   -511.7851
   8-  1s   -511.7820
   9-  1s   -511.7628
  10-  1s   -512.1980
  11-  1s   -511.8320
  12-  1s   -512.1841
  13-  1s   -511.6568
  14-  1s   -511.6620
  15-  1s   -511.6760
  16-  1s   -511.7721
  17-  1s   -511.5874
  18-  1s   -511.6783
  19-  1s   -511.6580
  20-  1s   -511.6429
  21-  1s   -511.7622
  22-  1s   -511.6969
  23-  1s   -511.7667
  24-  1s   -511.7234
  25-  1s   -512.0548
  26-  1s   -511.9134
  27-  1s   -512.2316
  28-  1s  -4902.7977  2s   -540.5777  2p   -448.4332
  29-  1s  -4902.5461  2s   -540.3520  2p   -448.2049
  30-  1s  -4902.5670  2s   -540.3733  2p   -448.2262
  31-  1s  -4902.5576  2s   -540.3601  2p   -448.2133
  32-  1s  -4902.7319  2s   -540.5158  2p   -448.3708
  33-  1s  -4902.8919  2s   -540.6705  2p   -448.5262
  34-  1s  -4902.7666  2s   -540.5435  2p   -448.3992
  35-  1s  -4902.8949  2s   -540.6796  2p   -448.5348
  36-  1s  -4902.7051  2s   -540.4966  2p   -448.3510
  37-  1s -16006.5347  2s  -2173.4202  2p  -1934.6169  3s   -332.8998  3p   -254.5514
       3d   -124.8078
  38-  1s -16006.7225  2s  -2173.6024  2p  -1934.8000  3s   -333.0691  3p   -254.7204
       3d   -124.9769
  39-  1s -16006.6534  2s  -2173.5365  2p  -1934.7336  3s   -333.0085  3p   -254.6599
       3d   -124.9165
  40-  1s -16006.6422  2s  -2173.5240  2p  -1934.7212  3s   -332.9949  3p   -254.6464
       3d   -124.9028
  41-  1s -16006.4699  2s  -2173.3564  2p  -1934.5530  3s   -332.8377  3p   -254.4893
       3d   -124.7458
  42-  1s -83352.9494  2s -14808.0332  2p -12775.8868  3s  -3526.6890  3p  -2937.9656
       3d  -2320.5767  4s   -779.8420  4p   -585.7770  4d   -355.2977  4f    -99.5884
  43-  1s -83353.1761  2s -14808.2765  2p -12776.1303  3s  -3526.9258  3p  -2938.2023
       3d  -2320.8152  4s   -780.0702  4p   -586.0049  4d   -355.5260  4f    -99.8150
  44-  1s -83353.1951  2s -14808.2914  2p -12776.1452  3s  -3526.9411  3p  -2938.2176
       3d  -2320.8303  4s   -780.0860  4p   -586.0206  4d   -355.5415  4f    -99.8307
  45-  1s -88304.1954  2s -15829.4542  2p -13584.2286  3s  -3812.3968  3p  -3166.9571
       3d  -2510.8079  4s   -867.1253  4p   -654.5288  4d   -408.3023  4f   -136.4324
       5p    -81.0452  5p    -81.0452
```

The ground state in LAK, on a 5×3×2 mesh, where the highest filled level is at 5.4318 and the lowest empty one at 7.9797 eV. Its core levels, by atom, are:

```
       N       E                     dE             d eps       ncg     rms          rms(c)
DAV:  12     0.139414562008E+02    0.43255E-05   -0.48645E-05  9208   0.367E-02
   1 F= 0.13941456E+02 E0= 0.13941456E+02  d E =-.166408E-18

the core state eigenenergies are
   1-  1s   -512.1431
   2-  1s   -512.1487
   3-  1s   -512.2423
   4-  1s   -512.3381
   5-  1s   -512.4698
   6-  1s   -512.5564
   7-  1s   -512.1474
   8-  1s   -512.1541
   9-  1s   -512.1390
  10-  1s   -512.5407
  11-  1s   -512.1963
  12-  1s   -512.5316
  13-  1s   -512.0311
  14-  1s   -512.0351
  15-  1s   -512.0530
  16-  1s   -512.1387
  17-  1s   -511.9630
  18-  1s   -512.0540
  19-  1s   -512.0154
  20-  1s   -512.0100
  21-  1s   -512.1451
  22-  1s   -512.0630
  23-  1s   -512.1249
  24-  1s   -512.0994
  25-  1s   -512.4004
  26-  1s   -512.2687
  27-  1s   -512.5636
  28-  1s  -4910.9020  2s   -544.3111  2p   -452.5117
  29-  1s  -4910.6517  2s   -544.0860  2p   -452.2843
  30-  1s  -4910.6743  2s   -544.1074  2p   -452.3058
  31-  1s  -4910.6632  2s   -544.0937  2p   -452.2923
  32-  1s  -4910.8372  2s   -544.2485  2p   -452.4489
  33-  1s  -4910.9938  2s   -544.4005  2p   -452.6014
  34-  1s  -4910.8716  2s   -544.2761  2p   -452.4770
  35-  1s  -4910.9991  2s   -544.4113  2p   -452.6119
  36-  1s  -4910.8111  2s   -544.2301  2p   -452.4298
  37-  1s -16022.9253  2s  -2181.9380  2p  -1944.0449  3s   -336.8050  3p   -258.2429
       3d   -128.0116
  38-  1s -16023.1005  2s  -2182.1082  2p  -1944.2159  3s   -336.9635  3p   -258.4012
       3d   -128.1700
  39-  1s -16023.0356  2s  -2182.0462  2p  -1944.1535  3s   -336.9064  3p   -258.3442
       3d   -128.1130
  40-  1s -16023.0216  2s  -2182.0309  2p  -1944.1384  3s   -336.8899  3p   -258.3277
       3d   -128.0964
  41-  1s -16022.8636  2s  -2181.8773  2p  -1943.9841  3s   -336.7459  3p   -258.1839
       3d   -127.9526
  42-  1s -83387.4954  2s -14829.8451  2p -12799.8871  3s  -3536.4132  3p  -2948.2770
       3d  -2332.2506  4s   -784.3705  4p   -590.2421  4d   -359.8249  4f   -103.5238
  43-  1s -83387.7405  2s -14830.1064  2p -12800.1489  3s  -3536.6658  3p  -2948.5293
       3d  -2332.5049  4s   -784.6114  4p   -590.4832  4d   -360.0666  4f   -103.7630
  44-  1s -83387.7565  2s -14830.1182  2p -12800.1606  3s  -3536.6783  3p  -2948.5419
       3d  -2332.5172  4s   -784.6249  4p   -590.4964  4d   -360.0796  4f   -103.7763
  45-  1s -88338.7561  2s -15851.7763  2p -13608.7895  3s  -3822.5331  3p  -3177.6904
       3d  -2522.8775  4s   -871.8956  4p   -659.2333  4d   -413.1196  4f   -140.7693
       5p    -82.5082  5p    -82.5082
```

A level's depth is the highest filled level less its own energy:

| Site | Shell | Depth in r²SCAN (eV) | Depth in LAK (eV) |
| --- | --- | --- | --- |
| O1 | 1s | 517.006 | 517.575 |
| O2 | 1s | 517.012 | 517.580 |
| O3 | 1s | 517.105 | 517.674 |
| O4 | 1s | 517.220 | 517.770 |
| O5 | 1s | 517.337 | 517.902 |
| O6 | 1s | 517.435 | 517.988 |
| O7 | 1s | 517.011 | 517.579 |
| O8 | 1s | 517.008 | 517.586 |
| O9 | 1s | 516.989 | 517.571 |
| O10 | 1s | 517.424 | 517.972 |
| O11 | 1s | 517.058 | 517.628 |
| O12 | 1s | 517.410 | 517.963 |
| O13 | 1s | 516.883 | 517.463 |
| O14 | 1s | 516.888 | 517.467 |
| O15 | 1s | 516.902 | 517.485 |
| O16 | 1s | 516.998 | 517.570 |
| O17 | 1s | 516.814 | 517.395 |
| O18 | 1s | 516.904 | 517.486 |
| O19 | 1s | 516.884 | 517.447 |
| O20 | 1s | 516.869 | 517.442 |
| O21 | 1s | 516.988 | 517.577 |
| O22 | 1s | 516.923 | 517.495 |
| O23 | 1s | 516.993 | 517.557 |
| O24 | 1s | 516.950 | 517.531 |
| O25 | 1s | 517.281 | 517.832 |
| O26 | 1s | 517.140 | 517.700 |
| O27 | 1s | 517.458 | 517.995 |
| Ti1 | 2p | 453.659 | 457.944 |
| Ti2 | 2p | 453.431 | 457.716 |
| Ti3 | 2p | 453.452 | 457.738 |
| Ti4 | 2p | 453.440 | 457.724 |
| Ti5 | 2p | 453.597 | 457.881 |
| Ti6 | 2p | 453.752 | 458.033 |
| Ti7 | 2p | 453.625 | 457.909 |
| Ti8 | 2p | 453.761 | 458.044 |
| Ti9 | 2p | 453.577 | 457.862 |
| Sr1 | 3d | 130.034 | 133.443 |
| Sr2 | 3d | 130.203 | 133.602 |
| Sr3 | 3d | 130.143 | 133.545 |
| Sr4 | 3d | 130.129 | 133.528 |
| Sr5 | 3d | 129.972 | 133.384 |
| Hg1 | 4f | 104.815 | 108.956 |
| Hg2 | 4f | 105.041 | 109.195 |
| Hg3 | 4f | 105.057 | 109.208 |
| Pb1 | 4f | 141.659 | 146.201 |

Its holes are made in a supercell of 90 atoms, in which a hole's images lie at least 8.6 Å away. The electron leaves the cell, whose charge a uniform background cancels.

The charge's images are screened by the electrons' permittivity, which r²SCAN gives, for independent particles and at zero frequency, as:

```
  frequency dependent      REAL DIELECTRIC FUNCTION (independent particle, no local field effects) density-density
     E(ev)        X           Y           Z
  ------------------------------------------------
    0.000000    6.158475    6.523297    6.084194
```

Only the diagonal is shown and used.

With it, Ewald's sum for a point charge in this supercell gives 0.312 eV, which the images have taken off the hole's energy and is added back.

A hole in O1's 1s shell, on a 2×2×2 mesh. The settings with the hole are below, and then the last cycles without it and with it.

```
ENCUT = 450
LREAL = Auto
NBANDS = 356
ISMEAR = 0
SIGMA = 0.03
METAGGA = R2SCAN
ICORELEVEL = 2
CLNT = 1
CLN = 1
CLL = 0
CLZ = 1
NELECT = 684.0

       N       E                     dE             d eps       ncg     rms          rms(c)
DAV:   8    -0.137415913521E+04   -0.40395E-04   -0.19293E-03  6728   0.120E-01    0.713E-02
DAV:   9    -0.137415914335E+04   -0.81372E-05   -0.48815E-04  4912   0.625E-02
   1 F= -.13741591E+04 E0= -.13741591E+04  d E =-.493937E-15
the core state eigenenergies are
   1-  1s   -514.0532

       N       E                     dE             d eps       ncg     rms          rms(c)
DAV:  15    -0.150610118339E+04    0.19986E-03   -0.85585E-04  6008   0.875E-02    0.854E-02
DAV:  16    -0.150610115734E+04    0.26051E-04   -0.72716E-04  5888   0.553E-02
   1 F= -.15061012E+04 E0= -.15061012E+04  d E =-.117986E-10
```

VASP's list of core levels for the supercell without the hole has it at -514.0532 eV. So the hole adds (-1506.101) − (-1374.159) + (-514.053) + 0.312 = -645.683 eV to the level's depth.

A hole in O2's 1s shell, on a 2×2×2 mesh. The settings with the hole are below, and then the last cycles without it and with it.

```
ENCUT = 450
LREAL = Auto
NBANDS = 356
ISMEAR = 0
SIGMA = 0.03
METAGGA = R2SCAN
ICORELEVEL = 2
CLNT = 1
CLN = 1
CLL = 0
CLZ = 1
NELECT = 684.0

       N       E                     dE             d eps       ncg     rms          rms(c)
DAV:   8    -0.137415758537E+04   -0.24124E-04   -0.18348E-03  6920   0.120E-01    0.711E-02
DAV:   9    -0.137415759589E+04   -0.10525E-04   -0.50944E-04  4984   0.626E-02
   1 F= -.13741576E+04 E0= -.13741576E+04  d E =-.136661E-13
the core state eigenenergies are
   1-  1s   -514.0581

       N       E                     dE             d eps       ncg     rms          rms(c)
DAV:  14    -0.150606725626E+04    0.33618E-03   -0.35756E-03  6944   0.142E-01    0.110E-01
DAV:  15    -0.150606727412E+04   -0.17858E-04   -0.65747E-04  5320   0.622E-02
   1 F= -.15060673E+04 E0= -.15060673E+04  d E =-.144952E-11
```

VASP's list of core levels for the supercell without the hole has it at -514.0581 eV. So the hole adds (-1506.067) − (-1374.158) + (-514.058) + 0.312 = -645.656 eV to the level's depth.

A hole in O5's 1s shell, on a 2×2×2 mesh. The settings with the hole are below, and then the last cycles without it and with it.

```
ENCUT = 450
LREAL = Auto
NBANDS = 356
ISMEAR = 0
SIGMA = 0.03
METAGGA = R2SCAN
ICORELEVEL = 2
CLNT = 1
CLN = 1
CLL = 0
CLZ = 1
NELECT = 684.0

       N       E                     dE             d eps       ncg     rms          rms(c)
DAV:   8    -0.137415801795E+04   -0.44170E-04   -0.18833E-03  6696   0.117E-01    0.707E-02
DAV:   9    -0.137415802078E+04   -0.28304E-05   -0.42132E-04  4712   0.607E-02
   1 F= -.13741580E+04 E0= -.13741580E+04  d E =-.125981E-13
the core state eigenenergies are
   1-  1s   -514.3877

       N       E                     dE             d eps       ncg     rms          rms(c)
DAV:  14    -0.150588127973E+04   -0.16604E-03   -0.33049E-03  6864   0.116E-01    0.117E-01
DAV:  15    -0.150588126530E+04    0.14427E-04   -0.28682E-04  4064   0.516E-02
   1 F= -.15058813E+04 E0= -.15058813E+04  d E =-.477437E-25
```

VASP's list of core levels for the supercell without the hole has it at -514.3877 eV. So the hole adds (-1505.881) − (-1374.158) + (-514.388) + 0.312 = -645.799 eV to the level's depth.

A hole in O9's 1s shell, on a 2×2×2 mesh. The settings with the hole are below, and then the last cycles without it and with it.

```
ENCUT = 450
LREAL = Auto
NBANDS = 356
ISMEAR = 0
SIGMA = 0.03
METAGGA = R2SCAN
ICORELEVEL = 2
CLNT = 1
CLN = 1
CLL = 0
CLZ = 1
NELECT = 684.0

       N       E                     dE             d eps       ncg     rms          rms(c)
DAV:   8    -0.137415844486E+04   -0.48774E-04   -0.19228E-03  6776   0.120E-01    0.708E-02
DAV:   9    -0.137415844735E+04   -0.24837E-05   -0.43570E-04  4752   0.610E-02
   1 F= -.13741584E+04 E0= -.13741584E+04  d E =-.224376E-14
the core state eigenenergies are
   1-  1s   -514.0384

       N       E                     dE             d eps       ncg     rms          rms(c)
DAV:  15    -0.150596554253E+04   -0.11065E-04   -0.13111E-03  6608   0.103E-01    0.864E-02
DAV:  16    -0.150596547302E+04    0.69504E-04   -0.56498E-04  4896   0.584E-02
   1 F= -.15059655E+04 E0= -.15059655E+04  d E =-.325576E-22
```

VASP's list of core levels for the supercell without the hole has it at -514.0384 eV. So the hole adds (-1505.965) − (-1374.158) + (-514.038) + 0.312 = -645.533 eV to the level's depth.

A hole in O17's 1s shell, on a 2×2×2 mesh. The settings with the hole are below, and then the last cycles without it and with it.

```
ENCUT = 450
LREAL = Auto
NBANDS = 356
ISMEAR = 0
SIGMA = 0.03
METAGGA = R2SCAN
ICORELEVEL = 2
CLNT = 1
CLN = 1
CLL = 0
CLZ = 1
NELECT = 684.0

       N       E                     dE             d eps       ncg     rms          rms(c)
DAV:   8    -0.137415679446E+04   -0.79767E-04   -0.20711E-03  6912   0.119E-01    0.720E-02
DAV:   9    -0.137415678362E+04    0.10840E-04   -0.34819E-04  4400   0.601E-02
   1 F= -.13741568E+04 E0= -.13741568E+04  d E =-.718718E-13
the core state eigenenergies are
   1-  1s   -513.8645

       N       E                     dE             d eps       ncg     rms          rms(c)
DAV:  16    -0.150608005008E+04    0.22942E-03   -0.14807E-03  6312   0.832E-02    0.979E-02
DAV:  17    -0.150607997052E+04    0.79568E-04   -0.79979E-04  5552   0.601E-02
   1 F= -.15060800E+04 E0= -.15060800E+04  d E =-.322603E-24
```

VASP's list of core levels for the supercell without the hole has it at -513.8645 eV. So the hole adds (-1506.080) − (-1374.157) + (-513.865) + 0.312 = -645.475 eV to the level's depth.

A hole in O20's 1s shell, on a 2×2×2 mesh. The settings with the hole are below, and then the last cycles without it and with it.

```
ENCUT = 450
LREAL = Auto
NBANDS = 356
ISMEAR = 0
SIGMA = 0.03
METAGGA = R2SCAN
ICORELEVEL = 2
CLNT = 1
CLN = 1
CLL = 0
CLZ = 1
NELECT = 684.0

       N       E                     dE             d eps       ncg     rms          rms(c)
DAV:   8    -0.137415764494E+04   -0.84407E-04   -0.20330E-03  6880   0.116E-01    0.706E-02
DAV:   9    -0.137415763326E+04    0.11674E-04   -0.32944E-04  4264   0.600E-02
   1 F= -.13741576E+04 E0= -.13741576E+04  d E =-.415859E-17
the core state eigenenergies are
   1-  1s   -513.9207

       N       E                     dE             d eps       ncg     rms          rms(c)
DAV:  15    -0.150610557558E+04    0.19120E-04   -0.11313E-03  6752   0.941E-02    0.826E-02
DAV:  16    -0.150610555974E+04    0.15838E-04   -0.16732E-04  3760   0.369E-02
   1 F= -.15061056E+04 E0= -.15061056E+04  d E =-.647551E-20
```

VASP's list of core levels for the supercell without the hole has it at -513.9207 eV. So the hole adds (-1506.106) − (-1374.158) + (-513.921) + 0.312 = -645.556 eV to the level's depth.

A hole in O26's 1s shell, on a 2×2×2 mesh. The settings with the hole are below, and then the last cycles without it and with it.

```
ENCUT = 450
LREAL = Auto
NBANDS = 356
ISMEAR = 0
SIGMA = 0.03
METAGGA = R2SCAN
ICORELEVEL = 2
CLNT = 1
CLN = 1
CLL = 0
CLZ = 1
NELECT = 684.0

       N       E                     dE             d eps       ncg     rms          rms(c)
DAV:   8    -0.137415834457E+04   -0.88759E-04   -0.20415E-03  6696   0.116E-01    0.711E-02
DAV:   9    -0.137415833613E+04    0.84333E-05   -0.34079E-04  4376   0.622E-02
   1 F= -.13741583E+04 E0= -.13741583E+04  d E =-.131852E-13
the core state eigenenergies are
   1-  1s   -514.1937

       N       E                     dE             d eps       ncg     rms          rms(c)
DAV:  15    -0.150609818961E+04    0.12341E-03   -0.94159E-04  6112   0.822E-02    0.982E-02
DAV:  16    -0.150609816459E+04    0.25028E-04   -0.45087E-04  4984   0.462E-02
   1 F= -.15060982E+04 E0= -.15060982E+04  d E =-.758503E-33
```

VASP's list of core levels for the supercell without the hole has it at -514.1937 eV. So the hole adds (-1506.098) − (-1374.158) + (-514.194) + 0.312 = -645.821 eV to the level's depth.

A hole in O27's 1s shell, on a 2×2×2 mesh. The settings with the hole are below, and then the last cycles without it and with it.

```
ENCUT = 450
LREAL = Auto
NBANDS = 356
ISMEAR = 0
SIGMA = 0.03
METAGGA = R2SCAN
ICORELEVEL = 2
CLNT = 1
CLN = 1
CLL = 0
CLZ = 1
NELECT = 684.0

       N       E                     dE             d eps       ncg     rms          rms(c)
DAV:   8    -0.137415840396E+04   -0.10018E-03   -0.21390E-03  6904   0.116E-01    0.721E-02
DAV:   9    -0.137415838990E+04    0.14063E-04   -0.32731E-04  4280   0.641E-02
   1 F= -.13741584E+04 E0= -.13741584E+04  d E =-.461227E-15
the core state eigenenergies are
   1-  1s   -514.5116

       N       E                     dE             d eps       ncg     rms          rms(c)
DAV:  15    -0.150589018578E+04    0.94201E-04   -0.10054E-03  6224   0.825E-02    0.584E-02
DAV:  16    -0.150589020697E+04   -0.21183E-04   -0.39640E-04  4904   0.502E-02
   1 F= -.15058902E+04 E0= -.15058902E+04  d E =-.177242E-13
```

VASP's list of core levels for the supercell without the hole has it at -514.5116 eV. So the hole adds (-1505.890) − (-1374.158) + (-514.512) + 0.312 = -645.931 eV to the level's depth.

A hole in Ti1's 2p shell, on a 2×2×2 mesh. The settings with the hole are below, and then the last cycles without it and with it.

```
ENCUT = 450
LREAL = Auto
NBANDS = 357
ISMEAR = 0
SIGMA = 0.03
NELECT = 686.0
METAGGA = R2SCAN
ICORELEVEL = 2
CLNT = 2
CLN = 2
CLL = 1
CLZ = 1

       N       E                     dE             d eps       ncg     rms          rms(c)
DAV:   8    -0.137655975832E+04    0.93062E-05   -0.21522E-03  9273   0.126E-01    0.733E-02
DAV:   9    -0.137655975755E+04    0.76881E-06   -0.47373E-04  5576   0.699E-02
   1 F= -.13765598E+04 E0= -.13765598E+04  d E =-.135549E-11
the core state eigenenergies are
  55-  1s  -4904.8576  2s   -542.6609  2p   -450.5136

       N       E                     dE             d eps       ncg     rms          rms(c)
DAV:  15    -0.162219671589E+04    0.26767E-03   -0.11634E-03  7352   0.135E-01    0.881E-02
DAV:  16    -0.162219668697E+04    0.28919E-04   -0.69108E-04  5157   0.600E-02
   1 F= -.16221967E+04 E0= -.16221967E+04  d E =-.775404E-18
```

VASP's list of core levels for the supercell without the hole has it at -450.5136 eV. So the hole adds (-1622.197) − (-1376.560) + (-450.514) + 0.312 = -695.838 eV to the level's depth.

A hole in Ti2's 2p shell, on a 2×2×2 mesh. The settings with the hole are below, and then the last cycles without it and with it.

```
ENCUT = 450
LREAL = Auto
NBANDS = 357
ISMEAR = 0
SIGMA = 0.03
NELECT = 686.0
METAGGA = R2SCAN
ICORELEVEL = 2
CLNT = 2
CLN = 2
CLL = 1
CLZ = 1

       N       E                     dE             d eps       ncg     rms          rms(c)
DAV:   8    -0.137656642642E+04    0.14271E-04   -0.16416E-03  8102   0.113E-01    0.709E-02
DAV:   9    -0.137656642640E+04    0.25990E-07   -0.38294E-04  4704   0.686E-02
   1 F= -.13765664E+04 E0= -.13765664E+04  d E =-.167813E-15
the core state eigenenergies are
  55-  1s  -4904.6073  2s   -542.4359  2p   -450.2860

       N       E                     dE             d eps       ncg     rms          rms(c)
DAV:  13    -0.162234196633E+04    0.13670E-03   -0.22970E-03  8475   0.185E-01    0.139E-01
DAV:  14    -0.162234199308E+04   -0.26749E-04   -0.44592E-04  5226   0.106E-01
   1 F= -.16223420E+04 E0= -.16223420E+04  d E =-.118165E-35
```

VASP's list of core levels for the supercell without the hole has it at -450.2860 eV. So the hole adds (-1622.342) − (-1376.566) + (-450.286) + 0.312 = -695.749 eV to the level's depth.

A hole in Ti4's 2p shell, on a 2×2×2 mesh. The settings with the hole are below, and then the last cycles without it and with it.

```
ENCUT = 450
LREAL = Auto
NBANDS = 357
ISMEAR = 0
SIGMA = 0.03
NELECT = 686.0
METAGGA = R2SCAN
ICORELEVEL = 2
CLNT = 2
CLN = 2
CLL = 1
CLZ = 1

       N       E                     dE             d eps       ncg     rms          rms(c)
DAV:   8    -0.137656517452E+04   -0.79624E-05   -0.17221E-03  7599   0.114E-01    0.746E-02
DAV:   9    -0.137656517273E+04    0.17908E-05   -0.55350E-04  5824   0.772E-02
   1 F= -.13765652E+04 E0= -.13765652E+04  d E =-.687716E-15
the core state eigenenergies are
  55-  1s  -4904.6203  2s   -542.4455  2p   -450.2959

       N       E                     dE             d eps       ncg     rms          rms(c)
DAV:  15    -0.162231317982E+04    0.12397E-03   -0.66692E-04  6299   0.880E-02    0.429E-02
DAV:  16    -0.162231318457E+04   -0.47535E-05   -0.23675E-04  3823   0.473E-02
   1 F= -.16223132E+04 E0= -.16223132E+04  d E =-.274725E-29
```

VASP's list of core levels for the supercell without the hole has it at -450.2959 eV. So the hole adds (-1622.313) − (-1376.565) + (-450.296) + 0.312 = -695.732 eV to the level's depth.

A hole in Ti5's 2p shell, on a 2×2×2 mesh. The settings with the hole are below, and then the last cycles without it and with it.

```
ENCUT = 450
LREAL = Auto
NBANDS = 357
ISMEAR = 0
SIGMA = 0.03
NELECT = 686.0
METAGGA = R2SCAN
ICORELEVEL = 2
CLNT = 2
CLN = 2
CLL = 1
CLZ = 1

       N       E                     dE             d eps       ncg     rms          rms(c)
DAV:   8    -0.137656241735E+04   -0.94851E-05   -0.20010E-03  8177   0.118E-01    0.778E-02
DAV:   9    -0.137656240645E+04    0.10904E-04   -0.47081E-04  5284   0.798E-02
   1 F= -.13765624E+04 E0= -.13765624E+04  d E =-.263412E-14
the core state eigenenergies are
  55-  1s  -4904.7945  2s   -542.6009  2p   -450.4532

       N       E                     dE             d eps       ncg     rms          rms(c)
DAV:  13    -0.162222987311E+04    0.15733E-03   -0.11117E-03  7214   0.157E-01    0.130E-01
DAV:  14    -0.162222989456E+04   -0.21450E-04   -0.32691E-04  4481   0.782E-02
   1 F= -.16222299E+04 E0= -.16222299E+04  d E =-.354143E-30
```

VASP's list of core levels for the supercell without the hole has it at -450.4532 eV. So the hole adds (-1622.230) − (-1376.562) + (-450.453) + 0.312 = -695.808 eV to the level's depth.

A hole in Ti7's 2p shell, on a 2×2×2 mesh. The settings with the hole are below, and then the last cycles without it and with it.

```
ENCUT = 450
LREAL = Auto
NBANDS = 357
ISMEAR = 0
SIGMA = 0.03
NELECT = 686.0
METAGGA = R2SCAN
ICORELEVEL = 2
CLNT = 2
CLN = 2
CLL = 1
CLZ = 1

       N       E                     dE             d eps       ncg     rms          rms(c)
DAV:   8    -0.137656315735E+04   -0.38341E-04   -0.28964E-03  8919   0.134E-01    0.827E-02
DAV:   9    -0.137656313283E+04    0.24526E-04   -0.56143E-04  6099   0.818E-02
   1 F= -.13765631E+04 E0= -.13765631E+04  d E =-.451721E-11
the core state eigenenergies are
  55-  1s  -4904.8289  2s   -542.6285  2p   -450.4815

       N       E                     dE             d eps       ncg     rms          rms(c)
DAV:  14    -0.162222260158E+04    0.26528E-03   -0.24754E-03  7059   0.132E-01    0.142E-01
DAV:  15    -0.162222258648E+04    0.15100E-04   -0.61271E-04  6015   0.915E-02
   1 F= -.16222226E+04 E0= -.16222226E+04  d E =-.525982E-23
```

VASP's list of core levels for the supercell without the hole has it at -450.4815 eV. So the hole adds (-1622.223) − (-1376.563) + (-450.481) + 0.312 = -695.829 eV to the level's depth.

A hole in Ti8's 2p shell, on a 2×2×2 mesh. The settings with the hole are below, and then the last cycles without it and with it.

```
ENCUT = 450
LREAL = Auto
NBANDS = 357
ISMEAR = 0
SIGMA = 0.03
NELECT = 686.0
METAGGA = R2SCAN
ICORELEVEL = 2
CLNT = 2
CLN = 2
CLL = 1
CLZ = 1

       N       E                     dE             d eps       ncg     rms          rms(c)
DAV:   8    -0.137655403649E+04    0.33327E-04   -0.19628E-03  8660   0.121E-01    0.764E-02
DAV:   9    -0.137655404160E+04   -0.51079E-05   -0.59388E-04  5768   0.710E-02
   1 F= -.13765540E+04 E0= -.13765540E+04  d E =-.168678E-11
the core state eigenenergies are
  55-  1s  -4904.9557  2s   -542.7632  2p   -450.6157

       N       E                     dE             d eps       ncg     rms          rms(c)
DAV:  14    -0.162213107395E+04   -0.93925E-04   -0.24536E-03  7649   0.122E-01    0.746E-02
DAV:  15    -0.162213102652E+04    0.47430E-04   -0.18522E-04  3360   0.637E-02
   1 F= -.16221310E+04 E0= -.16221310E+04  d E =-.897787E-21
```

VASP's list of core levels for the supercell without the hole has it at -450.6157 eV. So the hole adds (-1622.131) − (-1376.554) + (-450.616) + 0.312 = -695.880 eV to the level's depth.

A hole in Sr1's 3d shell, on a 2×2×2 mesh. The settings with the hole are below, and then the last cycles without it and with it.

```
ENCUT = 450
LREAL = Auto
NBANDS = 356
ISMEAR = 0
SIGMA = 0.03
METAGGA = R2SCAN
ICORELEVEL = 2
CLNT = 3
CLN = 3
CLL = 2
CLZ = 1
NELECT = 684.0

       N       E                     dE             d eps       ncg     rms          rms(c)
DAV:   9    -0.137892006923E+04    0.90719E-04   -0.17581E-03  5504   0.826E-02    0.521E-02
DAV:  10    -0.137892010342E+04   -0.34190E-04   -0.35127E-04  4320   0.471E-02
   1 F= -.13789201E+04 E0= -.13789201E+04  d E =-.215926E-12
the core state eigenenergies are
  73-  1s -16008.6406  2s  -2175.5247  2p  -1936.7216  3s   -335.0022  3p   -256.6537
       3d   -126.9101

       N       E                     dE             d eps       ncg     rms          rms(c)
DAV:  15    -0.150631176839E+04   -0.11993E-03   -0.19985E-03  6880   0.904E-02    0.867E-02
DAV:  16    -0.150631174123E+04    0.27157E-04   -0.34476E-04  4592   0.488E-02
   1 F= -.15063117E+04 E0= -.15063117E+04  d E =-.433359E-18
```

VASP's list of core levels for the supercell without the hole has it at -126.9101 eV. So the hole adds (-1506.312) − (-1378.920) + (-126.910) + 0.312 = -253.990 eV to the level's depth.

A hole in Sr2's 3d shell, on a 2×2×2 mesh. The settings with the hole are below, and then the last cycles without it and with it.

```
ENCUT = 450
LREAL = Auto
NBANDS = 356
ISMEAR = 0
SIGMA = 0.03
METAGGA = R2SCAN
ICORELEVEL = 2
CLNT = 3
CLN = 3
CLL = 2
CLZ = 1
NELECT = 684.0

       N       E                     dE             d eps       ncg     rms          rms(c)
DAV:   9    -0.137891677519E+04    0.45078E-04   -0.12740E-03  5872   0.829E-02    0.660E-02
DAV:  10    -0.137891678594E+04   -0.10751E-04   -0.24488E-04  4072   0.454E-02
   1 F= -.13789168E+04 E0= -.13789168E+04  d E =-.195845E-13
the core state eigenenergies are
  73-  1s -16008.8251  2s  -2175.7038  2p  -1936.9015  3s   -335.1685  3p   -256.8198
       3d   -127.0762

       N       E                     dE             d eps       ncg     rms          rms(c)
DAV:  16    -0.150613569284E+04    0.25696E-03   -0.69907E-04  5240   0.640E-02    0.762E-02
DAV:  17    -0.150613567581E+04    0.17036E-04   -0.63860E-04  5312   0.494E-02
   1 F= -.15061357E+04 E0= -.15061357E+04  d E =-.152880E-29
```

VASP's list of core levels for the supercell without the hole has it at -127.0762 eV. So the hole adds (-1506.136) − (-1378.917) + (-127.076) + 0.312 = -253.983 eV to the level's depth.

A hole in Sr4's 3d shell, on a 2×2×2 mesh. The settings with the hole are below, and then the last cycles without it and with it.

```
ENCUT = 450
LREAL = Auto
NBANDS = 356
ISMEAR = 0
SIGMA = 0.03
METAGGA = R2SCAN
ICORELEVEL = 2
CLNT = 3
CLN = 3
CLL = 2
CLZ = 1
NELECT = 684.0

       N       E                     dE             d eps       ncg     rms          rms(c)
DAV:   7    -0.137891828178E+04   -0.56081E-04   -0.42648E-03  6928   0.142E-01    0.103E-01
DAV:   8    -0.137891822250E+04    0.59279E-04   -0.77484E-04  5768   0.794E-02
   1 F= -.13789182E+04 E0= -.13789182E+04  d E =-.648025E-13
the core state eigenenergies are
  73-  1s -16008.7496  2s  -2175.6298  2p  -1936.8272  3s   -335.0982  3p   -256.7496
       3d   -127.0060

       N       E                     dE             d eps       ncg     rms          rms(c)
DAV:  13    -0.150621611803E+04    0.28791E-03   -0.19309E-03  6864   0.106E-01    0.109E-01
DAV:  14    -0.150621612424E+04   -0.62121E-05   -0.45223E-04  5112   0.502E-02
   1 F= -.15062161E+04 E0= -.15062161E+04  d E =-.181542E-28
```

VASP's list of core levels for the supercell without the hole has it at -127.0060 eV. So the hole adds (-1506.216) − (-1378.918) + (-127.006) + 0.312 = -253.992 eV to the level's depth.

A hole in Sr5's 3d shell, on a 2×2×2 mesh. The settings with the hole are below, and then the last cycles without it and with it.

```
ENCUT = 450
LREAL = Auto
NBANDS = 356
ISMEAR = 0
SIGMA = 0.03
METAGGA = R2SCAN
ICORELEVEL = 2
CLNT = 3
CLN = 3
CLL = 2
CLZ = 1
NELECT = 684.0

       N       E                     dE             d eps       ncg     rms          rms(c)
DAV:   9    -0.137892080980E+04    0.17351E-03   -0.21117E-03  5304   0.880E-02    0.532E-02
DAV:  10    -0.137892085343E+04   -0.43627E-04   -0.69389E-04  5736   0.541E-02
   1 F= -.13789209E+04 E0= -.13789209E+04  d E =-.966770E-14
the core state eigenenergies are
  73-  1s -16008.5753  2s  -2175.4605  2p  -1936.6572  3s   -334.9396  3p   -256.5912
       3d   -126.8476

       N       E                     dE             d eps       ncg     rms          rms(c)
DAV:  15    -0.150637748834E+04    0.21283E-03   -0.27865E-03  7192   0.120E-01    0.157E-01
DAV:  16    -0.150637742670E+04    0.61636E-04   -0.48355E-04  4944   0.449E-02
   1 F= -.15063774E+04 E0= -.15063774E+04  d E =-.506697E-29
```

VASP's list of core levels for the supercell without the hole has it at -126.8476 eV. So the hole adds (-1506.377) − (-1378.921) + (-126.848) + 0.312 = -253.992 eV to the level's depth.

A hole in Hg1's 4f shell, on a 2×2×2 mesh. The settings with the hole are below, and then the last cycles without it and with it.

```
ENCUT = 450
LREAL = Auto
NBANDS = 360
ISMEAR = 0
SIGMA = 0.03
NELECT = 692.0
METAGGA = R2SCAN
ICORELEVEL = 2
CLNT = 4
CLN = 4
CLL = 3
CLZ = 1

       N       E                     dE             d eps       ncg     rms          rms(c)
DAV:   8    -0.137415309314E+04   -0.42114E-04   -0.19963E-03  7184   0.123E-01    0.680E-02
DAV:   9    -0.137415309995E+04   -0.68044E-05   -0.43349E-04  4912   0.595E-02
   1 F= -.13741531E+04 E0= -.13741531E+04  d E =-.335463E-29
the core state eigenenergies are
  83-  1s -83354.9353  2s -14810.0319  2p -12777.8843  3s  -3528.7047  3p  -2939.9815
       3d  -2322.5907  4s   -781.8823  4p   -587.8198  4d   -357.3429  4f   -101.6361

       N       E                     dE             d eps       ncg     rms          rms(c)
DAV:  15    -0.177487998837E+04    0.27719E-03   -0.16814E-03  7168   0.102E-01    0.180E-01
DAV:  16    -0.177487998467E+04    0.37091E-05   -0.52374E-04  4800   0.538E-02
   1 F= -.17748800E+04 E0= -.17748800E+04  d E =-.232359E-53
```

VASP's list of core levels for the supercell without the hole has it at -101.6361 eV. So the hole adds (-1774.880) − (-1374.153) + (-101.636) + 0.312 = -502.051 eV to the level's depth.

A hole in Hg2's 4f shell, on a 2×2×2 mesh. The settings with the hole are below, and then the last cycles without it and with it.

```
ENCUT = 450
LREAL = Auto
NBANDS = 360
ISMEAR = 0
SIGMA = 0.03
NELECT = 692.0
METAGGA = R2SCAN
ICORELEVEL = 2
CLNT = 4
CLN = 4
CLL = 3
CLZ = 1

       N       E                     dE             d eps       ncg     rms          rms(c)
DAV:   8    -0.137416684226E+04   -0.72613E-04   -0.21075E-03  7464   0.126E-01    0.753E-02
DAV:   9    -0.137416682960E+04    0.12661E-04   -0.40121E-04  4816   0.611E-02
   1 F= -.13741668E+04 E0= -.13741668E+04  d E =-.530892E-31
the core state eigenenergies are
  83-  1s -83355.1622  2s -14810.2756  2p -12778.1282  3s  -3528.9419  3p  -2940.2186
       3d  -2322.8296  4s   -782.1108  4p   -588.0481  4d   -357.5714  4f   -101.8630

       N       E                     dE             d eps       ncg     rms          rms(c)
DAV:  15    -0.177466520148E+04    0.17639E-03   -0.14928E-03  6536   0.108E-01    0.154E-01
DAV:  16    -0.177466525488E+04   -0.53400E-04   -0.84238E-04  5632   0.586E-02
   1 F= -.17746653E+04 E0= -.17746653E+04  d E =-.223626E-76
```

VASP's list of core levels for the supercell without the hole has it at -101.8630 eV. So the hole adds (-1774.665) − (-1374.167) + (-101.863) + 0.312 = -502.049 eV to the level's depth.

A hole in Hg3's 4f shell, on a 2×2×2 mesh. The settings with the hole are below, and then the last cycles without it and with it.

```
ENCUT = 450
LREAL = Auto
NBANDS = 360
ISMEAR = 0
SIGMA = 0.03
NELECT = 692.0
METAGGA = R2SCAN
ICORELEVEL = 2
CLNT = 4
CLN = 4
CLL = 3
CLZ = 1

       N       E                     dE             d eps       ncg     rms          rms(c)
DAV:   8    -0.137416167318E+04   -0.95580E-04   -0.21731E-03  7224   0.125E-01    0.772E-02
DAV:   9    -0.137416166546E+04    0.77154E-05   -0.37423E-04  4600   0.593E-02
   1 F= -.13741617E+04 E0= -.13741617E+04  d E =-.181016E-28
the core state eigenenergies are
  83-  1s -83355.1819  2s -14810.2912  2p -12778.1438  3s  -3528.9581  3p  -2940.2348
       3d  -2322.8455  4s   -782.1278  4p   -588.0650  4d   -357.5882  4f   -101.8799

       N       E                     dE             d eps       ncg     rms          rms(c)
DAV:  15    -0.177464701746E+04    0.12198E-03   -0.18731E-03  6472   0.111E-01    0.110E-01
DAV:  16    -0.177464704798E+04   -0.30518E-04   -0.30038E-04  4032   0.480E-02
   1 F= -.17746470E+04 E0= -.17746470E+04  d E =-.175670E-53
```

VASP's list of core levels for the supercell without the hole has it at -101.8799 eV. So the hole adds (-1774.647) − (-1374.162) + (-101.880) + 0.312 = -502.053 eV to the level's depth.

A hole in Pb1's 4f shell, on a 2×2×2 mesh. The settings with the hole are below, and then the last cycles without it and with it.

```
ENCUT = 450
LREAL = Auto
NBANDS = 362
ISMEAR = 0
SIGMA = 0.03
NELECT = 696.0
METAGGA = R2SCAN
ICORELEVEL = 2
CLNT = 5
CLN = 4
CLL = 3
CLZ = 1

       N       E                     dE             d eps       ncg     rms          rms(c)
DAV:   8    -0.137371955720E+04   -0.16869E-03   -0.36546E-03  8218   0.138E-01    0.828E-02
DAV:   9    -0.137371952797E+04    0.29227E-04   -0.39458E-04  4720   0.664E-02
   1 F= -.13737195E+04 E0= -.13737195E+04  d E =-.602763E-33
the core state eigenenergies are
  89-  1s -88306.3616  2s -15831.6229  2p -13586.3971  3s  -3814.5688  3p  -3169.1292
       3d  -2512.9795  4s   -869.3023  4p   -656.7064  4d   -410.4804  4f   -138.6108
       5p    -83.2307  5p    -83.2307

       N       E                     dE             d eps       ncg     rms          rms(c)
DAV:  14    -0.164674440348E+04    0.24092E-03   -0.15052E-03  6968   0.966E-02    0.866E-02
DAV:  15    -0.164674442756E+04   -0.24083E-04   -0.34488E-04  4520   0.512E-02
   1 F= -.16467444E+04 E0= -.16467444E+04  d E =-.937769E-58
```

VASP's list of core levels for the supercell without the hole has it at -138.6108 eV. So the hole adds (-1646.744) − (-1373.720) + (-138.611) + 0.312 = -411.323 eV to the level's depth.

| Site | Depth (eV) | Hole taken from | What it adds (eV) | Sum (eV) |
| --- | --- | --- | --- | --- |
| O1 | 517.006 | O1 | -645.683 | -128.677 |
| O2 | 517.012 | O2 | -645.656 | -128.643 |
| O3 | 517.105 | O9 | -645.533 | -128.429 |
| O4 | 517.220 | O2 | -645.656 | -128.436 |
| O5 | 517.337 | O5 | -645.799 | -128.462 |
| O6 | 517.435 | O27 | -645.931 | -128.496 |
| O7 | 517.011 | O9 | -645.533 | -128.522 |
| O8 | 517.008 | O9 | -645.533 | -128.525 |
| O9 | 516.989 | O9 | -645.533 | -128.544 |
| O10 | 517.424 | O5 | -645.799 | -128.375 |
| O11 | 517.058 | O2 | -645.656 | -128.597 |
| O12 | 517.410 | O5 | -645.799 | -128.388 |
| O13 | 516.883 | O20 | -645.556 | -128.673 |
| O14 | 516.888 | O20 | -645.556 | -128.668 |
| O15 | 516.902 | O20 | -645.556 | -128.654 |
| O16 | 516.998 | O20 | -645.556 | -128.558 |
| O17 | 516.814 | O17 | -645.475 | -128.662 |
| O18 | 516.904 | O20 | -645.556 | -128.652 |
| O19 | 516.884 | O20 | -645.556 | -128.672 |
| O20 | 516.869 | O20 | -645.556 | -128.687 |
| O21 | 516.988 | O17 | -645.475 | -128.487 |
| O22 | 516.923 | O20 | -645.556 | -128.633 |
| O23 | 516.993 | O1 | -645.683 | -128.690 |
| O24 | 516.950 | O9 | -645.533 | -128.584 |
| O25 | 517.281 | O2 | -645.656 | -128.375 |
| O26 | 517.140 | O26 | -645.821 | -128.682 |
| O27 | 517.458 | O27 | -645.931 | -128.473 |
| Ti1 | 453.659 | Ti1 | -695.838 | -242.179 |
| Ti2 | 453.431 | Ti2 | -695.749 | -242.318 |
| Ti3 | 453.452 | Ti2 | -695.749 | -242.297 |
| Ti4 | 453.440 | Ti4 | -695.732 | -242.292 |
| Ti5 | 453.597 | Ti5 | -695.808 | -242.211 |
| Ti6 | 453.752 | Ti8 | -695.880 | -242.128 |
| Ti7 | 453.625 | Ti7 | -695.829 | -242.203 |
| Ti8 | 453.761 | Ti8 | -695.880 | -242.119 |
| Ti9 | 453.577 | Ti5 | -695.808 | -242.231 |
| Sr1 | 130.034 | Sr1 | -253.990 | -123.956 |
| Sr2 | 130.203 | Sr2 | -253.983 | -123.780 |
| Sr3 | 130.143 | Sr1 | -253.990 | -123.847 |
| Sr4 | 130.129 | Sr4 | -253.992 | -123.863 |
| Sr5 | 129.972 | Sr5 | -253.992 | -124.020 |
| Hg1 | 104.815 | Hg1 | -502.051 | -397.236 |
| Hg2 | 105.041 | Hg2 | -502.049 | -397.008 |
| Hg3 | 105.057 | Hg3 | -502.053 | -396.996 |
| Pb1 | 141.659 | Pb1 | -411.323 | -269.665 |

### Sr5Ti9Hg3PbO27, polymorph F3, ordering F3-1

Within 0.02 Å its space group is P1, and its cell of 45 atoms has these vectors in Å, which fix x, y and z: a₁ = (5.4981, -0.0012, 0.0000); a₂ = (-2.7490, 8.2015, 0.0134); a₃ = (-0.0021, -0.1753, 11.7450). Each atom's number in VASP's tables for this cell (a supercell has its own), its site and its fractional coordinates are:

(This output is printed above, under “Field gradients at the nuclei of Sr5Ti9Hg3PbO27, polymorph F3”.)

(This table is printed above, under “NMR shieldings of Sr5Ti9Hg3PbO27, polymorph F3”.)

The ground state in r²SCAN, on a 5×3×2 mesh, where the highest filled level is at 5.3097 and the lowest empty one at 7.5830 eV. Its core levels, by atom, are:

```
       N       E                     dE             d eps       ncg     rms          rms(c)
DAV:  10    -0.732064614216E+03   -0.73654E-05   -0.11146E-05  6080   0.343E-02
   1 F= -.73206461E+03 E0= -.73206461E+03  d E =-.624129E-71

the core state eigenenergies are
   1-  1s   -511.9006
   2-  1s   -511.8806
   3-  1s   -511.8472
   4-  1s   -511.6201
   5-  1s   -511.6016
   6-  1s   -511.6673
   7-  1s   -511.6434
   8-  1s   -511.6561
   9-  1s   -511.6673
  10-  1s   -511.7044
  11-  1s   -511.5445
  12-  1s   -511.6564
  13-  1s   -511.7431
  14-  1s   -511.7949
  15-  1s   -511.8640
  16-  1s   -512.1475
  17-  1s   -512.1803
  18-  1s   -512.0766
  19-  1s   -512.2185
  20-  1s   -511.8937
  21-  1s   -512.2308
  22-  1s   -512.1969
  23-  1s   -511.8729
  24-  1s   -512.2576
  25-  1s   -511.7361
  26-  1s   -511.6473
  27-  1s   -511.7123
  28-  1s  -4902.5384  2s   -540.3502  2p   -448.2026
  29-  1s  -4902.7579  2s   -540.5418  2p   -448.3969
  30-  1s  -4902.9332  2s   -540.7169  2p   -448.5722
  31-  1s  -4902.8741  2s   -540.6471  2p   -448.5032
  32-  1s  -4902.8031  2s   -540.5697  2p   -448.4262
  33-  1s  -4902.5798  2s   -540.3864  2p   -448.2393
  34-  1s  -4902.7510  2s   -540.5375  2p   -448.3924
  35-  1s  -4902.5352  2s   -540.3367  2p   -448.1900
  36-  1s  -4902.6534  2s   -540.4415  2p   -448.2961
  37-  1s -16006.7310  2s  -2173.6107  2p  -1934.8083  3s   -333.0766  3p   -254.7279
       3d   -124.9844
  38-  1s -16006.6620  2s  -2173.5440  2p  -1934.7413  3s   -333.0135  3p   -254.6649
       3d   -124.9215
  39-  1s -16006.4890  2s  -2173.3752  2p  -1934.5718  3s   -332.8555  3p   -254.5071
       3d   -124.7635
  40-  1s -16006.6876  2s  -2173.5697  2p  -1934.7670  3s   -333.0394  3p   -254.6909
       3d   -124.9474
  41-  1s -16006.6040  2s  -2173.4864  2p  -1934.6835  3s   -332.9589  3p   -254.6104
       3d   -124.8668
  42-  1s -83353.1755  2s -14808.2751  2p -12776.1288  3s  -3526.9251  3p  -2938.2016
       3d  -2320.8144  4s   -780.0705  4p   -586.0053  4d   -355.5264  4f    -99.8156
  43-  1s -83352.9945  2s -14808.0789  2p -12775.9325  3s  -3526.7342  3p  -2938.0107
       3d  -2320.6220  4s   -779.8865  4p   -585.8214  4d   -355.3422  4f    -99.6327
  44-  1s -83353.2040  2s -14808.3026  2p -12776.1564  3s  -3526.9523  3p  -2938.2288
       3d  -2320.8416  4s   -780.0972  4p   -586.0320  4d   -355.5530  4f    -99.8421
  45-  1s -88304.0834  2s -15829.3444  2p -13584.1186  3s  -3812.2892  3p  -3166.8496
       3d  -2510.7002  4s   -867.0208  4p   -654.4246  4d   -408.1984  4f   -136.3289
       5p    -80.9476  5p    -80.9476
```

The ground state in LAK, on a 5×3×2 mesh, where the highest filled level is at 5.5133 and the lowest empty one at 7.9457 eV. Its core levels, by atom, are:

```
       N       E                     dE             d eps       ncg     rms          rms(c)
DAV:  13     0.139005999292E+02   -0.76329E-05   -0.85812E-06  6080   0.275E-02
   1 F= 0.13900600E+02 E0= 0.13900600E+02  d E =-.202829-101

the core state eigenenergies are
   1-  1s   -512.2554
   2-  1s   -512.2359
   3-  1s   -512.2086
   4-  1s   -511.9908
   5-  1s   -511.9694
   6-  1s   -512.0327
   7-  1s   -512.0186
   8-  1s   -512.0309
   9-  1s   -512.0414
  10-  1s   -512.0866
  11-  1s   -511.9151
  12-  1s   -512.0342
  13-  1s   -512.1222
  14-  1s   -512.1632
  15-  1s   -512.2297
  16-  1s   -512.4827
  17-  1s   -512.5315
  18-  1s   -512.4232
  19-  1s   -512.5661
  20-  1s   -512.2617
  21-  1s   -512.5720
  22-  1s   -512.5380
  23-  1s   -512.2432
  24-  1s   -512.5991
  25-  1s   -512.1036
  26-  1s   -512.0183
  27-  1s   -512.0831
  28-  1s  -4910.6455  2s   -544.0838  2p   -452.2818
  29-  1s  -4910.8646  2s   -544.2762  2p   -452.4766
  30-  1s  -4911.0395  2s   -544.4507  2p   -452.6513
  31-  1s  -4910.9764  2s   -544.3777  2p   -452.5789
  32-  1s  -4910.9083  2s   -544.3040  2p   -452.5055
  33-  1s  -4910.6877  2s   -544.1219  2p   -452.3203
  34-  1s  -4910.8566  2s   -544.2709  2p   -452.4710
  35-  1s  -4910.6376  2s   -544.0667  2p   -452.2654
  36-  1s  -4910.7573  2s   -544.1736  2p   -452.3734
  37-  1s -16023.1092  2s  -2182.1164  2p  -1944.2242  3s   -336.9705  3p   -258.4082
       3d   -128.1770
  38-  1s -16023.0421  2s  -2182.0516  2p  -1944.1591  3s   -336.9092  3p   -258.3470
       3d   -128.1158
  39-  1s -16022.8807  2s  -2181.8940  2p  -1944.0008  3s   -336.7615  3p   -258.1994
       3d   -127.9681
  40-  1s -16023.0708  2s  -2182.0802  2p  -1944.1877  3s   -336.9379  3p   -258.3757
       3d   -128.1445
  41-  1s -16022.9848  2s  -2181.9944  2p  -1944.1018  3s   -336.8546  3p   -258.2923
       3d   -128.0610
  42-  1s -83387.7359  2s -14830.1009  2p -12800.1433  3s  -3536.6610  3p  -2948.5246
       3d  -2332.5000  4s   -784.6079  4p   -590.4797  4d   -360.0631  4f   -103.7598
  43-  1s -83387.5479  2s -14829.8982  2p -12799.9403  3s  -3536.4658  3p  -2948.3295
       3d  -2332.3032  4s   -784.4222  4p   -590.2937  4d   -359.8765  4f   -103.5753
  44-  1s -83387.7667  2s -14830.1307  2p -12800.1731  3s  -3536.6907  3p  -2948.5543
       3d  -2332.5297  4s   -784.6372  4p   -590.5088  4d   -360.0921  4f   -103.7888
  45-  1s -88338.6349  2s -15851.6574  2p -13608.6703  3s  -3822.4169  3p  -3177.5742
       3d  -2522.7611  4s   -871.7834  4p   -659.1215  4d   -413.0082  4f   -140.6583
       5p    -82.4066  5p    -82.4066
```

A level's depth is the highest filled level less its own energy:

| Site | Shell | Depth in r²SCAN (eV) | Depth in LAK (eV) |
| --- | --- | --- | --- |
| O1 | 1s | 517.210 | 517.769 |
| O2 | 1s | 517.190 | 517.749 |
| O3 | 1s | 517.157 | 517.722 |
| O4 | 1s | 516.930 | 517.504 |
| O5 | 1s | 516.911 | 517.483 |
| O6 | 1s | 516.977 | 517.546 |
| O7 | 1s | 516.953 | 517.532 |
| O8 | 1s | 516.966 | 517.544 |
| O9 | 1s | 516.977 | 517.555 |
| O10 | 1s | 517.014 | 517.600 |
| O11 | 1s | 516.854 | 517.428 |
| O12 | 1s | 516.966 | 517.548 |
| O13 | 1s | 517.053 | 517.635 |
| O14 | 1s | 517.105 | 517.676 |
| O15 | 1s | 517.174 | 517.743 |
| O16 | 1s | 517.457 | 517.996 |
| O17 | 1s | 517.490 | 518.045 |
| O18 | 1s | 517.386 | 517.936 |
| O19 | 1s | 517.528 | 518.079 |
| O20 | 1s | 517.203 | 517.775 |
| O21 | 1s | 517.541 | 518.085 |
| O22 | 1s | 517.507 | 518.051 |
| O23 | 1s | 517.183 | 517.756 |
| O24 | 1s | 517.567 | 518.112 |
| O25 | 1s | 517.046 | 517.617 |
| O26 | 1s | 516.957 | 517.532 |
| O27 | 1s | 517.022 | 517.596 |
| Ti1 | 2p | 453.512 | 457.795 |
| Ti2 | 2p | 453.707 | 457.990 |
| Ti3 | 2p | 453.882 | 458.165 |
| Ti4 | 2p | 453.813 | 458.092 |
| Ti5 | 2p | 453.736 | 458.019 |
| Ti6 | 2p | 453.549 | 457.834 |
| Ti7 | 2p | 453.702 | 457.984 |
| Ti8 | 2p | 453.500 | 457.779 |
| Ti9 | 2p | 453.606 | 457.887 |
| Sr1 | 3d | 130.294 | 133.690 |
| Sr2 | 3d | 130.231 | 133.629 |
| Sr3 | 3d | 130.073 | 133.481 |
| Sr4 | 3d | 130.257 | 133.658 |
| Sr5 | 3d | 130.177 | 133.574 |
| Hg1 | 4f | 105.125 | 109.273 |
| Hg2 | 4f | 104.942 | 109.089 |
| Hg3 | 4f | 105.152 | 109.302 |
| Pb1 | 4f | 141.639 | 146.172 |

Its holes are made in a supercell of 90 atoms, in which a hole's images lie at least 8.6 Å away. The electron leaves the cell, whose charge a uniform background cancels.

The charge's images are screened by the electrons' permittivity, which r²SCAN gives, for independent particles and at zero frequency, as:

```
  frequency dependent      REAL DIELECTRIC FUNCTION (independent particle, no local field effects) density-density
     E(ev)        X           Y           Z
  ------------------------------------------------
    0.000000    6.159533    6.534626    6.052070
```

Only the diagonal is shown and used.

With it, Ewald's sum for a point charge in this supercell gives 0.312 eV, which the images have taken off the hole's energy and is added back.

A hole in O1's 1s shell, on a 2×2×2 mesh. The settings with the hole are below, and then the last cycles without it and with it.

```
ENCUT = 450
LREAL = Auto
NBANDS = 356
ISMEAR = 0
SIGMA = 0.03
METAGGA = R2SCAN
ICORELEVEL = 2
CLNT = 1
CLN = 1
CLL = 0
CLZ = 1
NELECT = 684.0

       N       E                     dE             d eps       ncg     rms          rms(c)
DAV:   8    -0.137425338556E+04   -0.67735E-04   -0.20299E-03  6920   0.117E-01    0.709E-02
DAV:   9    -0.137425337789E+04    0.76701E-05   -0.34102E-04  4384   0.545E-02
   1 F= -.13742534E+04 E0= -.13742534E+04  d E =-.475375E-20
the core state eigenenergies are
   1-  1s   -514.1714

       N       E                     dE             d eps       ncg     rms          rms(c)
DAV:  15    -0.150613779825E+04    0.68924E-04   -0.12980E-03  6584   0.844E-02    0.722E-02
DAV:  16    -0.150613777353E+04    0.24723E-04   -0.51697E-04  5176   0.539E-02
   1 F= -.15061378E+04 E0= -.15061378E+04  d E =-.402519E-21
```

VASP's list of core levels for the supercell without the hole has it at -514.1714 eV. So the hole adds (-1506.138) − (-1374.253) + (-514.171) + 0.312 = -645.743 eV to the level's depth.

A hole in O11's 1s shell, on a 2×2×2 mesh. The settings with the hole are below, and then the last cycles without it and with it.

```
ENCUT = 450
LREAL = Auto
NBANDS = 356
ISMEAR = 0
SIGMA = 0.03
METAGGA = R2SCAN
ICORELEVEL = 2
CLNT = 1
CLN = 1
CLL = 0
CLZ = 1
NELECT = 684.0

       N       E                     dE             d eps       ncg     rms          rms(c)
DAV:   8    -0.137425286919E+04   -0.94470E-04   -0.24284E-03  7008   0.116E-01    0.779E-02
DAV:   9    -0.137425284339E+04    0.25804E-04   -0.33017E-04  4280   0.561E-02
   1 F= -.13742528E+04 E0= -.13742528E+04  d E =-.188380E-23
the core state eigenenergies are
   1-  1s   -513.8220

       N       E                     dE             d eps       ncg     rms          rms(c)
DAV:  14    -0.150621510036E+04    0.10539E-03   -0.87216E-03  6920   0.179E-01    0.127E-01
DAV:  15    -0.150621517491E+04   -0.74549E-04   -0.79351E-04  5328   0.687E-02
   1 F= -.15062152E+04 E0= -.15062152E+04  d E =-.537407E-20
```

VASP's list of core levels for the supercell without the hole has it at -513.8220 eV. So the hole adds (-1506.215) − (-1374.253) + (-513.822) + 0.312 = -645.472 eV to the level's depth.

A hole in O14's 1s shell, on a 2×2×2 mesh. The settings with the hole are below, and then the last cycles without it and with it.

```
ENCUT = 450
LREAL = Auto
NBANDS = 356
ISMEAR = 0
SIGMA = 0.03
METAGGA = R2SCAN
ICORELEVEL = 2
CLNT = 1
CLN = 1
CLL = 0
CLZ = 1
NELECT = 684.0

       N       E                     dE             d eps       ncg     rms          rms(c)
DAV:   8    -0.137425341799E+04   -0.73345E-04   -0.20289E-03  6976   0.113E-01    0.716E-02
DAV:   9    -0.137425340897E+04    0.90205E-05   -0.34491E-04  4440   0.556E-02
   1 F= -.13742534E+04 E0= -.13742534E+04  d E =-.395733E-21
the core state eigenenergies are
   1-  1s   -514.0659

       N       E                     dE             d eps       ncg     rms          rms(c)
DAV:  14    -0.150614070015E+04   -0.10688E-03   -0.44243E-03  6824   0.130E-01    0.121E-01
DAV:  15    -0.150614064345E+04    0.56700E-04   -0.30300E-04  4176   0.543E-02
   1 F= -.15061406E+04 E0= -.15061406E+04  d E =-.262954E-26
```

VASP's list of core levels for the supercell without the hole has it at -514.0659 eV. So the hole adds (-1506.141) − (-1374.253) + (-514.066) + 0.312 = -645.641 eV to the level's depth.

A hole in O16's 1s shell, on a 2×2×2 mesh. The settings with the hole are below, and then the last cycles without it and with it.

```
ENCUT = 450
LREAL = Auto
NBANDS = 356
ISMEAR = 0
SIGMA = 0.03
METAGGA = R2SCAN
ICORELEVEL = 2
CLNT = 1
CLN = 1
CLL = 0
CLZ = 1
NELECT = 684.0

       N       E                     dE             d eps       ncg     rms          rms(c)
DAV:   8    -0.137425425869E+04   -0.83177E-04   -0.23521E-03  7136   0.115E-01    0.751E-02
DAV:   9    -0.137425423908E+04    0.19616E-04   -0.32176E-04  4304   0.577E-02
   1 F= -.13742542E+04 E0= -.13742542E+04  d E =-.213399E-22
the core state eigenenergies are
   1-  1s   -514.4179

       N       E                     dE             d eps       ncg     rms          rms(c)
DAV:  14    -0.150601348877E+04   -0.12523E-03   -0.16990E-03  6408   0.837E-02    0.154E-01
DAV:  15    -0.150601348300E+04    0.57679E-05   -0.10757E-04  3368   0.288E-02
   1 F= -.15060135E+04 E0= -.15060135E+04  d E =-.201490E-15
```

VASP's list of core levels for the supercell without the hole has it at -514.4179 eV. So the hole adds (-1506.013) − (-1374.254) + (-514.418) + 0.312 = -645.865 eV to the level's depth.

A hole in O18's 1s shell, on a 2×2×2 mesh. The settings with the hole are below, and then the last cycles without it and with it.

```
ENCUT = 450
LREAL = Auto
NBANDS = 356
ISMEAR = 0
SIGMA = 0.03
METAGGA = R2SCAN
ICORELEVEL = 2
CLNT = 1
CLN = 1
CLL = 0
CLZ = 1
NELECT = 684.0

       N       E                     dE             d eps       ncg     rms          rms(c)
DAV:   8    -0.137425495502E+04   -0.95617E-04   -0.23523E-03  7128   0.118E-01    0.766E-02
DAV:   9    -0.137425493698E+04    0.18045E-04   -0.35119E-04  4416   0.590E-02
   1 F= -.13742549E+04 E0= -.13742549E+04  d E =-.258530E-21
the core state eigenenergies are
   1-  1s   -514.3495

       N       E                     dE             d eps       ncg     rms          rms(c)
DAV:  14    -0.150601007502E+04    0.13638E-03   -0.36324E-03  6904   0.126E-01    0.933E-02
DAV:  15    -0.150601001105E+04    0.63971E-04   -0.72612E-04  6040   0.708E-02
   1 F= -.15060100E+04 E0= -.15060100E+04  d E =-.317938E-18
```

VASP's list of core levels for the supercell without the hole has it at -514.3495 eV. So the hole adds (-1506.010) − (-1374.255) + (-514.350) + 0.312 = -645.792 eV to the level's depth.

A hole in O23's 1s shell, on a 2×2×2 mesh. The settings with the hole are below, and then the last cycles without it and with it.

```
ENCUT = 450
LREAL = Auto
NBANDS = 356
ISMEAR = 0
SIGMA = 0.03
METAGGA = R2SCAN
ICORELEVEL = 2
CLNT = 1
CLN = 1
CLL = 0
CLZ = 1
NELECT = 684.0

       N       E                     dE             d eps       ncg     rms          rms(c)
DAV:   8    -0.137425510707E+04   -0.11487E-03   -0.24740E-03  6976   0.116E-01    0.778E-02
DAV:   9    -0.137425508731E+04    0.19756E-04   -0.34650E-04  4400   0.580E-02
   1 F= -.13742551E+04 E0= -.13742551E+04  d E =-.589018E-21
the core state eigenenergies are
   1-  1s   -514.1422

       N       E                     dE             d eps       ncg     rms          rms(c)
DAV:  15    -0.150617062906E+04    0.90872E-04   -0.67739E-04  5824   0.705E-02    0.738E-02
DAV:  16    -0.150617061728E+04    0.11780E-04   -0.38381E-04  4672   0.417E-02
   1 F= -.15061706E+04 E0= -.15061706E+04  d E =-.627874E-29
```

VASP's list of core levels for the supercell without the hole has it at -514.1422 eV. So the hole adds (-1506.171) − (-1374.255) + (-514.142) + 0.312 = -645.745 eV to the level's depth.

A hole in O24's 1s shell, on a 2×2×2 mesh. The settings with the hole are below, and then the last cycles without it and with it.

```
ENCUT = 450
LREAL = Auto
NBANDS = 356
ISMEAR = 0
SIGMA = 0.03
METAGGA = R2SCAN
ICORELEVEL = 2
CLNT = 1
CLN = 1
CLL = 0
CLZ = 1
NELECT = 684.0

       N       E                     dE             d eps       ncg     rms          rms(c)
DAV:   8    -0.137425424998E+04   -0.91548E-04   -0.22665E-03  7024   0.113E-01    0.747E-02
DAV:   9    -0.137425423032E+04    0.19657E-04   -0.31454E-04  4232   0.571E-02
   1 F= -.13742542E+04 E0= -.13742542E+04  d E =-.548365E-22
the core state eigenenergies are
   1-  1s   -514.5374

       N       E                     dE             d eps       ncg     rms          rms(c)
DAV:  14    -0.150597220225E+04   -0.52393E-04   -0.15946E-03  6064   0.832E-02    0.123E-01
DAV:  15    -0.150597217383E+04    0.28425E-04   -0.11612E-04  3520   0.344E-02
   1 F= -.15059722E+04 E0= -.15059722E+04  d E =-.429720E-33
```

VASP's list of core levels for the supercell without the hole has it at -514.5374 eV. So the hole adds (-1505.972) − (-1374.254) + (-514.537) + 0.312 = -645.943 eV to the level's depth.

A hole in O25's 1s shell, on a 2×2×2 mesh. The settings with the hole are below, and then the last cycles without it and with it.

```
ENCUT = 450
LREAL = Auto
NBANDS = 356
ISMEAR = 0
SIGMA = 0.03
METAGGA = R2SCAN
ICORELEVEL = 2
CLNT = 1
CLN = 1
CLL = 0
CLZ = 1
NELECT = 684.0

       N       E                     dE             d eps       ncg     rms          rms(c)
DAV:   8    -0.137425383592E+04   -0.84512E-04   -0.23768E-03  6984   0.118E-01    0.757E-02
DAV:   9    -0.137425381376E+04    0.22154E-04   -0.32440E-04  4264   0.573E-02
   1 F= -.13742538E+04 E0= -.13742538E+04  d E =-.113909E-21
the core state eigenenergies are
   1-  1s   -514.0158

       N       E                     dE             d eps       ncg     rms          rms(c)
DAV:  15    -0.150610897081E+04   -0.90647E-05   -0.11476E-03  5928   0.821E-02    0.118E-01
DAV:  16    -0.150610895879E+04    0.12015E-04   -0.40079E-04  4800   0.458E-02
   1 F= -.15061090E+04 E0= -.15061090E+04  d E =-.168295E-11
```

VASP's list of core levels for the supercell without the hole has it at -514.0158 eV. So the hole adds (-1506.109) − (-1374.254) + (-514.016) + 0.312 = -645.559 eV to the level's depth.

A hole in Ti3's 2p shell, on a 2×2×2 mesh. The settings with the hole are below, and then the last cycles without it and with it.

```
ENCUT = 450
LREAL = Auto
NBANDS = 357
ISMEAR = 0
SIGMA = 0.03
NELECT = 686.0
METAGGA = R2SCAN
ICORELEVEL = 2
CLNT = 2
CLN = 2
CLL = 1
CLZ = 1

       N       E                     dE             d eps       ncg     rms          rms(c)
DAV:   8    -0.137664923691E+04   -0.20946E-04   -0.19909E-03  8465   0.130E-01    0.782E-02
DAV:   9    -0.137664923203E+04    0.48748E-05   -0.52558E-04  5328   0.669E-02
   1 F= -.13766492E+04 E0= -.13766492E+04  d E =-.143156E-43
the core state eigenenergies are
  55-  1s  -4904.9906  2s   -542.7980  2p   -450.6504

       N       E                     dE             d eps       ncg     rms          rms(c)
DAV:  15    -0.162224154360E+04   -0.10477E-04   -0.18558E-03  7620   0.125E-01    0.984E-02
DAV:  16    -0.162224147094E+04    0.72662E-04   -0.74797E-04  5825   0.842E-02
   1 F= -.16222415E+04 E0= -.16222415E+04  d E =-.266516E-20
```

VASP's list of core levels for the supercell without the hole has it at -450.6504 eV. So the hole adds (-1622.241) − (-1376.649) + (-450.650) + 0.312 = -695.930 eV to the level's depth.

A hole in Ti7's 2p shell, on a 2×2×2 mesh. The settings with the hole are below, and then the last cycles without it and with it.

```
ENCUT = 450
LREAL = Auto
NBANDS = 357
ISMEAR = 0
SIGMA = 0.03
NELECT = 686.0
METAGGA = R2SCAN
ICORELEVEL = 2
CLNT = 2
CLN = 2
CLL = 1
CLZ = 1

       N       E                     dE             d eps       ncg     rms          rms(c)
DAV:   8    -0.137665621671E+04    0.31444E-04   -0.19002E-03  8822   0.138E-01    0.767E-02
DAV:   9    -0.137665623723E+04   -0.20514E-04   -0.64579E-04  6160   0.686E-02
   1 F= -.13766562E+04 E0= -.13766562E+04  d E =-.135731E-33
the core state eigenenergies are
  55-  1s  -4904.8077  2s   -542.6177  2p   -450.4697

       N       E                     dE             d eps       ncg     rms          rms(c)
DAV:  18    -0.162234046107E+04    0.21617E-03   -0.94750E-04  6587   0.748E-02    0.959E-02
DAV:  19    -0.162234044290E+04    0.18172E-04   -0.10600E-04  3193   0.328E-02
   1 F= -.16223404E+04 E0= -.16223404E+04  d E =-.258717E-23
```

VASP's list of core levels for the supercell without the hole has it at -450.4697 eV. So the hole adds (-1622.340) − (-1376.656) + (-450.470) + 0.312 = -695.842 eV to the level's depth.

A hole in Ti8's 2p shell, on a 2×2×2 mesh. The settings with the hole are below, and then the last cycles without it and with it.

```
ENCUT = 450
LREAL = Auto
NBANDS = 357
ISMEAR = 0
SIGMA = 0.03
NELECT = 686.0
METAGGA = R2SCAN
ICORELEVEL = 2
CLNT = 2
CLN = 2
CLL = 1
CLZ = 1

       N       E                     dE             d eps       ncg     rms          rms(c)
DAV:   8    -0.137666158839E+04    0.25824E-04   -0.17815E-03  7833   0.110E-01    0.754E-02
DAV:   9    -0.137666159411E+04   -0.57237E-05   -0.53120E-04  5624   0.762E-02
   1 F= -.13766616E+04 E0= -.13766616E+04  d E =-.436599E-37
the core state eigenenergies are
  55-  1s  -4904.5998  2s   -542.4239  2p   -450.2744

       N       E                     dE             d eps       ncg     rms          rms(c)
DAV:  12    -0.162241965496E+04    0.51860E-04   -0.14084E-03  8056   0.164E-01    0.167E-01
DAV:  13    -0.162241964258E+04    0.12383E-04   -0.64845E-04  6294   0.869E-02
   1 F= -.16224196E+04 E0= -.16224196E+04  d E =-.473675E-19
```

VASP's list of core levels for the supercell without the hole has it at -450.2744 eV. So the hole adds (-1622.420) − (-1376.662) + (-450.274) + 0.312 = -695.720 eV to the level's depth.

A hole in Sr1's 3d shell, on a 2×2×2 mesh. The settings with the hole are below, and then the last cycles without it and with it.

```
ENCUT = 450
LREAL = Auto
NBANDS = 356
ISMEAR = 0
SIGMA = 0.03
METAGGA = R2SCAN
ICORELEVEL = 2
CLNT = 3
CLN = 3
CLL = 2
CLZ = 1
NELECT = 684.0

       N       E                     dE             d eps       ncg     rms          rms(c)
DAV:   9    -0.137901249668E+04   -0.28108E-04   -0.11134E-03  6560   0.870E-02    0.975E-02
DAV:  10    -0.137901241507E+04    0.81607E-04   -0.50244E-04  4856   0.627E-02
   1 F= -.13790124E+04 E0= -.13790124E+04  d E =-.759132E-16
the core state eigenenergies are
  73-  1s -16008.8348  2s  -2175.7132  2p  -1936.9110  3s   -335.1770  3p   -256.8283
       3d   -127.0847

       N       E                     dE             d eps       ncg     rms          rms(c)
DAV:  16    -0.150621859756E+04    0.97140E-04   -0.90403E-05  3176   0.333E-02    0.961E-02
DAV:  17    -0.150621857013E+04    0.27436E-04   -0.56108E-04  4760   0.438E-02
   1 F= -.15062186E+04 E0= -.15062186E+04  d E =-.141784E-20
```

VASP's list of core levels for the supercell without the hole has it at -127.0847 eV. So the hole adds (-1506.219) − (-1379.012) + (-127.085) + 0.312 = -253.979 eV to the level's depth.

A hole in Sr3's 3d shell, on a 2×2×2 mesh. The settings with the hole are below, and then the last cycles without it and with it.

```
ENCUT = 450
LREAL = Auto
NBANDS = 356
ISMEAR = 0
SIGMA = 0.03
METAGGA = R2SCAN
ICORELEVEL = 2
CLNT = 3
CLN = 3
CLL = 2
CLZ = 1
NELECT = 684.0

       N       E                     dE             d eps       ncg     rms          rms(c)
DAV:  10    -0.137901651299E+04    0.90276E-04   -0.78504E-04  6024   0.703E-02    0.405E-02
DAV:  11    -0.137901650572E+04    0.72726E-05   -0.23672E-04  3712   0.424E-02
   1 F= -.13790165E+04 E0= -.13790165E+04  d E =-.454891E-15
the core state eigenenergies are
  73-  1s -16008.5925  2s  -2175.4773  2p  -1936.6741  3s   -334.9556  3p   -256.6072
       3d   -126.8636

       N       E                     dE             d eps       ncg     rms          rms(c)
DAV:  17    -0.150645344495E+04    0.94781E-04   -0.12675E-04  3336   0.294E-02    0.163E-01
DAV:  18    -0.150645340205E+04    0.42894E-04   -0.86325E-05  3152   0.240E-02
   1 F= -.15064534E+04 E0= -.15064534E+04  d E =-.369221E-24
```

VASP's list of core levels for the supercell without the hole has it at -126.8636 eV. So the hole adds (-1506.453) − (-1379.017) + (-126.864) + 0.312 = -253.988 eV to the level's depth.

A hole in Sr4's 3d shell, on a 2×2×2 mesh. The settings with the hole are below, and then the last cycles without it and with it.

```
ENCUT = 450
LREAL = Auto
NBANDS = 356
ISMEAR = 0
SIGMA = 0.03
METAGGA = R2SCAN
ICORELEVEL = 2
CLNT = 3
CLN = 3
CLL = 2
CLZ = 1
NELECT = 684.0

       N       E                     dE             d eps       ncg     rms          rms(c)
DAV:   8    -0.137901320435E+04    0.38406E-04   -0.12485E-03  5800   0.933E-02    0.920E-02
DAV:   9    -0.137901318309E+04    0.21256E-04   -0.83439E-04  5016   0.580E-02
   1 F= -.13790132E+04 E0= -.13790132E+04  d E =-.235493E-15
the core state eigenenergies are
  73-  1s -16008.7923  2s  -2175.6731  2p  -1936.8706  3s   -335.1408  3p   -256.7922
       3d   -127.0487

       N       E                     dE             d eps       ncg     rms          rms(c)
DAV:  15    -0.150625055679E+04    0.15189E-03   -0.84859E-04  6104   0.702E-02    0.558E-02
DAV:  16    -0.150625055677E+04    0.19805E-07   -0.32319E-04  4600   0.364E-02
   1 F= -.15062506E+04 E0= -.15062506E+04  d E =-.497825E-23
```

VASP's list of core levels for the supercell without the hole has it at -127.0487 eV. So the hole adds (-1506.251) − (-1379.013) + (-127.049) + 0.312 = -253.974 eV to the level's depth.

A hole in Hg2's 4f shell, on a 2×2×2 mesh. The settings with the hole are below, and then the last cycles without it and with it.

```
ENCUT = 450
LREAL = Auto
NBANDS = 360
ISMEAR = 0
SIGMA = 0.03
NELECT = 692.0
METAGGA = R2SCAN
ICORELEVEL = 2
CLNT = 4
CLN = 4
CLL = 3
CLZ = 1

       N       E                     dE             d eps       ncg     rms          rms(c)
DAV:   8    -0.137424839530E+04   -0.43972E-04   -0.21038E-03  6984   0.127E-01    0.792E-02
DAV:   9    -0.137424841279E+04   -0.17487E-04   -0.60275E-04  5496   0.618E-02
   1 F= -.13742484E+04 E0= -.13742484E+04  d E =-.931236E-22
the core state eigenenergies are
  83-  1s -83354.9759  2s -14810.0731  2p -12777.9255  3s  -3528.7454  3p  -2940.0222
       3d  -2322.6315  4s   -781.9224  4p   -587.8598  4d   -357.3828  4f   -101.6759

       N       E                     dE             d eps       ncg     rms          rms(c)
DAV:  15    -0.177492964793E+04    0.30806E-03   -0.21019E-03  7384   0.112E-01    0.164E-01
DAV:  16    -0.177492968978E+04   -0.41852E-04   -0.59207E-04  5280   0.480E-02
   1 F= -.17749297E+04 E0= -.17749297E+04  d E =-.443464E-41
```

VASP's list of core levels for the supercell without the hole has it at -101.6759 eV. So the hole adds (-1774.930) − (-1374.248) + (-101.676) + 0.312 = -502.045 eV to the level's depth.

A hole in Hg3's 4f shell, on a 2×2×2 mesh. The settings with the hole are below, and then the last cycles without it and with it.

```
ENCUT = 450
LREAL = Auto
NBANDS = 360
ISMEAR = 0
SIGMA = 0.03
NELECT = 692.0
METAGGA = R2SCAN
ICORELEVEL = 2
CLNT = 4
CLN = 4
CLL = 3
CLZ = 1

       N       E                     dE             d eps       ncg     rms          rms(c)
DAV:   8    -0.137426036075E+04   -0.11867E-03   -0.23709E-03  7304   0.126E-01    0.857E-02
DAV:   9    -0.137426034213E+04    0.18619E-04   -0.36822E-04  4584   0.592E-02
   1 F= -.13742603E+04 E0= -.13742603E+04  d E =-.138344E-14
the core state eigenenergies are
  83-  1s -83355.1876  2s -14810.2991  2p -12778.1518  3s  -3528.9660  3p  -2940.2427
       3d  -2322.8535  4s   -782.1356  4p   -588.0730  4d   -357.5962  4f   -101.8879

       N       E                     dE             d eps       ncg     rms          rms(c)
DAV:  15    -0.177473093601E+04    0.20212E-03   -0.21399E-03  6360   0.102E-01    0.193E-01
DAV:  16    -0.177473093900E+04   -0.29989E-05   -0.38636E-04  4552   0.620E-02
   1 F= -.17747309E+04 E0= -.17747309E+04  d E =-.478728E-75
```

VASP's list of core levels for the supercell without the hole has it at -101.8879 eV. So the hole adds (-1774.731) − (-1374.260) + (-101.888) + 0.312 = -502.046 eV to the level's depth.

A hole in Pb1's 4f shell, on a 2×2×2 mesh. The settings with the hole are below, and then the last cycles without it and with it.

```
ENCUT = 450
LREAL = Auto
NBANDS = 362
ISMEAR = 0
SIGMA = 0.03
NELECT = 696.0
METAGGA = R2SCAN
ICORELEVEL = 2
CLNT = 5
CLN = 4
CLL = 3
CLZ = 1

       N       E                     dE             d eps       ncg     rms          rms(c)
DAV:   8    -0.137381061560E+04   -0.28270E-04   -0.51809E-03  7488   0.152E-01    0.880E-02
DAV:   9    -0.137381057739E+04    0.38211E-04   -0.57774E-04  5408   0.692E-02
   1 F= -.13738106E+04 E0= -.13738106E+04  d E =-.150224E-13
the core state eigenenergies are
  89-  1s -88306.2479  2s -15831.5113  2p -13586.2853  3s  -3814.4595  3p  -3169.0199
       3d  -2512.8700  4s   -869.1961  4p   -656.6005  4d   -410.3748  4f   -138.5056
       5p    -83.1314  5p    -83.1314

       N       E                     dE             d eps       ncg     rms          rms(c)
DAV:  14    -0.164695675032E+04    0.10623E-03   -0.16130E-03  6754   0.985E-02    0.123E-01
DAV:  15    -0.164695677450E+04   -0.24185E-04   -0.65134E-04  5848   0.776E-02
   1 F= -.16469568E+04 E0= -.16469568E+04  d E =-.685064E-62
```

VASP's list of core levels for the supercell without the hole has it at -138.5056 eV. So the hole adds (-1646.957) − (-1373.811) + (-138.506) + 0.312 = -411.339 eV to the level's depth.

| Site | Depth (eV) | Hole taken from | What it adds (eV) | Sum (eV) |
| --- | --- | --- | --- | --- |
| O1 | 517.210 | O1 | -645.743 | -128.533 |
| O2 | 517.190 | O23 | -645.745 | -128.555 |
| O3 | 517.157 | O23 | -645.745 | -128.589 |
| O4 | 516.930 | O25 | -645.559 | -128.629 |
| O5 | 516.911 | O25 | -645.559 | -128.647 |
| O6 | 516.977 | O25 | -645.559 | -128.582 |
| O7 | 516.953 | O25 | -645.559 | -128.606 |
| O8 | 516.966 | O25 | -645.559 | -128.593 |
| O9 | 516.977 | O11 | -645.472 | -128.495 |
| O10 | 517.014 | O11 | -645.472 | -128.458 |
| O11 | 516.854 | O11 | -645.472 | -128.618 |
| O12 | 516.966 | O25 | -645.559 | -128.593 |
| O13 | 517.053 | O25 | -645.559 | -128.506 |
| O14 | 517.105 | O14 | -645.641 | -128.536 |
| O15 | 517.174 | O23 | -645.745 | -128.572 |
| O16 | 517.457 | O16 | -645.865 | -128.408 |
| O17 | 517.490 | O18 | -645.792 | -128.302 |
| O18 | 517.386 | O18 | -645.792 | -128.406 |
| O19 | 517.528 | O24 | -645.943 | -128.415 |
| O20 | 517.203 | O23 | -645.745 | -128.542 |
| O21 | 517.541 | O24 | -645.943 | -128.403 |
| O22 | 517.507 | O18 | -645.792 | -128.286 |
| O23 | 517.183 | O23 | -645.745 | -128.563 |
| O24 | 517.567 | O24 | -645.943 | -128.376 |
| O25 | 517.046 | O25 | -645.559 | -128.513 |
| O26 | 516.957 | O25 | -645.559 | -128.602 |
| O27 | 517.022 | O25 | -645.559 | -128.537 |
| Ti1 | 453.512 | Ti7 | -695.842 | -242.329 |
| Ti2 | 453.707 | Ti7 | -695.842 | -242.135 |
| Ti3 | 453.882 | Ti3 | -695.930 | -242.048 |
| Ti4 | 453.813 | Ti3 | -695.930 | -242.117 |
| Ti5 | 453.736 | Ti7 | -695.842 | -242.106 |
| Ti6 | 453.549 | Ti7 | -695.842 | -242.293 |
| Ti7 | 453.702 | Ti7 | -695.842 | -242.139 |
| Ti8 | 453.500 | Ti8 | -695.720 | -242.220 |
| Ti9 | 453.606 | Ti7 | -695.842 | -242.236 |
| Sr1 | 130.294 | Sr1 | -253.979 | -123.684 |
| Sr2 | 130.231 | Sr3 | -253.988 | -123.757 |
| Sr3 | 130.073 | Sr3 | -253.988 | -123.915 |
| Sr4 | 130.257 | Sr4 | -253.974 | -123.717 |
| Sr5 | 130.177 | Sr3 | -253.988 | -123.812 |
| Hg1 | 105.125 | Hg3 | -502.046 | -396.921 |
| Hg2 | 104.942 | Hg2 | -502.045 | -397.102 |
| Hg3 | 105.152 | Hg3 | -502.046 | -396.894 |
| Pb1 | 141.639 | Pb1 | -411.339 | -269.701 |

### SrTiO3, a competing phase

Within 0.02 Å its space group is R3c, and its cell of 10 atoms has these vectors in Å, which fix x, y and z: a₁ = (-2.7572, 4.7755, 0.0000); a₂ = (2.7572, 4.7755, 0.0000); a₃ = (0.0000, 3.1837, -4.4996). Each atom's number in VASP's tables for this cell (a supercell has its own), its site and its fractional coordinates are:

(This output is printed above, under “Field gradients at the nuclei of Sr5Ti9Hg3PbO27, polymorph F3”.)

(This table is printed above, under “NMR shieldings of Sr5Ti9Hg3PbO27, polymorph F3”.)

The ground state in r²SCAN, on a 5×5×5 mesh, where the highest filled level is at 5.2438 and the lowest empty one at 7.6823 eV. Its core levels, by atom, are:

```
       N       E                     dE             d eps       ncg     rms          rms(c)
DAV:   9    -0.140750576977E+03   -0.34706E-06   -0.93206E-07  1952   0.152E-02
   1 F= -.14075058E+03 E0= -.14075058E+03  d E =-.154194E-25

the core state eigenenergies are
   1-  1s   -511.5943
   2-  1s   -511.5943
   3-  1s   -511.5942
   4-  1s   -511.5943
   5-  1s   -511.5943
   6-  1s   -511.5942
   7-  1s  -4902.4962  2s   -540.3224  2p   -448.1736
   8-  1s  -4902.4962  2s   -540.3224  2p   -448.1736
   9-  1s -16006.8100  2s  -2173.6877  2p  -1934.8856  3s   -333.1480  3p   -254.7993
       3d   -125.0558
  10-  1s -16006.8100  2s  -2173.6877  2p  -1934.8856  3s   -333.1480  3p   -254.7993
       3d   -125.0558
```

The ground state in LAK, on a 5×5×5 mesh, where the highest filled level is at 5.4429 and the lowest empty one at 8.0383 eV. Its core levels, by atom, are:

```
       N       E                     dE             d eps       ncg     rms          rms(c)
DAV:  17    -0.400195212261E+02    0.91115E-06   -0.45256E-07  1520   0.131E-02
   1 F= -.40019521E+02 E0= -.40019521E+02  d E =-.145891E-13

the core state eigenenergies are
   1-  1s   -511.9914
   2-  1s   -511.9913
   3-  1s   -511.9913
   4-  1s   -511.9914
   5-  1s   -511.9914
   6-  1s   -511.9914
   7-  1s  -4910.6258  2s   -544.0781  2p   -452.2752
   8-  1s  -4910.6258  2s   -544.0781  2p   -452.2752
   9-  1s -16023.1952  2s  -2182.2006  2p  -1944.3088  3s   -337.0498  3p   -258.4874
       3d   -128.2562
  10-  1s -16023.1952  2s  -2182.2007  2p  -1944.3088  3s   -337.0498  3p   -258.4874
       3d   -128.2562
```

A level's depth is the highest filled level less its own energy:

| Site | Shell | Depth in r²SCAN (eV) | Depth in LAK (eV) |
| --- | --- | --- | --- |
| O1 | 1s | 516.838 | 517.434 |
| Ti1 | 2p | 453.417 | 457.718 |
| Sr1 | 3d | 130.300 | 133.699 |

Its holes are made in a supercell of 60 atoms, in which a hole's images lie at least 9.5 Å away. The electron leaves the cell, whose charge a uniform background cancels.

The charge's images are screened by the electrons' permittivity, which r²SCAN gives, for independent particles and at zero frequency, as:

```
  frequency dependent      REAL DIELECTRIC FUNCTION (independent particle, no local field effects) density-density
     E(ev)        X           Y           Z
  ------------------------------------------------
    0.000000    5.604871    5.604871    5.519778
```

Only the diagonal is shown and used.

With it, Ewald's sum for a point charge in this supercell gives 0.416 eV, which the images have taken off the hole's energy and is added back.

A hole in O1's 1s shell, on a 2×2×2 mesh. The settings with the hole are below, and then the last cycles without it and with it.

```
ENCUT = 450
LREAL = Auto
NBANDS = 237
ISMEAR = 0
SIGMA = 0.03
METAGGA = R2SCAN
ICORELEVEL = 2
CLNT = 1
CLN = 1
CLL = 0
CLZ = 1
NELECT = 456.0

       N       E                     dE             d eps       ncg     rms          rms(c)
DAV:   6    -0.758695112243E+03   -0.26388E-04   -0.24371E-03  5318   0.184E-01    0.826E-02
DAV:   7    -0.758695139419E+03   -0.27176E-04   -0.36789E-04  3520   0.758E-02
   1 F= -.75869514E+03 E0= -.75869514E+03  d E =-.665624E-22
the core state eigenenergies are
   1-  1s   -513.8772

       N       E                     dE             d eps       ncg     rms          rms(c)
DAV:  15    -0.890661844772E+03    0.68530E-04   -0.66204E-04  4224   0.768E-02    0.402E-02
DAV:  16    -0.890661855513E+03   -0.10741E-04   -0.15913E-04  2528   0.405E-02
   1 F= -.89066186E+03 E0= -.89066186E+03  d E =-.117327E-21
```

VASP's list of core levels for the supercell without the hole has it at -513.8772 eV. So the hole adds (-890.662) − (-758.695) + (-513.877) + 0.416 = -645.428 eV to the level's depth.

A hole in Ti1's 2p shell, on a 2×2×2 mesh. The settings with the hole are below, and then the last cycles without it and with it.

```
ENCUT = 450
LREAL = Auto
NBANDS = 238
ISMEAR = 0
SIGMA = 0.03
NELECT = 458.0
METAGGA = R2SCAN
ICORELEVEL = 2
CLNT = 2
CLN = 2
CLL = 1
CLZ = 1

       N       E                     dE             d eps       ncg     rms          rms(c)
DAV:   7    -0.761101329647E+03   -0.14222E-05   -0.14513E-03  5704   0.167E-01    0.540E-02
DAV:   8    -0.761101362692E+03   -0.33045E-04   -0.48480E-04  4526   0.103E-01
   1 F= -.76110136E+03 E0= -.76110136E+03  d E =-.130718E-25
the core state eigenenergies are
  37-  1s  -4904.5253  2s   -542.3770  2p   -450.2250

       N       E                     dE             d eps       ncg     rms          rms(c)
DAV:  14    -0.100690655112E+04   -0.49301E-04   -0.69932E-04  4880   0.118E-01    0.846E-02
DAV:  15    -0.100690656225E+04   -0.11125E-04   -0.43042E-04  4000   0.753E-02
   1 F= -.10069066E+04 E0= -.10069066E+04  d E =-.708244E-44
```

VASP's list of core levels for the supercell without the hole has it at -450.2250 eV. So the hole adds (-1006.907) − (-761.101) + (-450.225) + 0.416 = -695.615 eV to the level's depth.

A hole in Sr1's 3d shell, on a 2×2×2 mesh. The settings with the hole are below, and then the last cycles without it and with it.

```
ENCUT = 450
LREAL = Auto
NBANDS = 237
ISMEAR = 0
SIGMA = 0.03
METAGGA = R2SCAN
ICORELEVEL = 2
CLNT = 3
CLN = 3
CLL = 2
CLZ = 1
NELECT = 456.0

       N       E                     dE             d eps       ncg     rms          rms(c)
DAV:   9    -0.763451594284E+03    0.69221E-04   -0.40908E-04  3360   0.538E-02    0.596E-02
DAV:  10    -0.763451546406E+03    0.47878E-04   -0.34472E-04  3328   0.500E-02
   1 F= -.76345155E+03 E0= -.76345155E+03  d E =-.103672E-20
the core state eigenenergies are
  49-  1s -16008.9018  2s  -2175.7781  2p  -1936.9762  3s   -335.2361  3p   -256.8874
       3d   -127.1439

       N       E                     dE             d eps       ncg     rms          rms(c)
DAV:  14    -0.890648529645E+03   -0.48334E-05   -0.84523E-04  4128   0.778E-02    0.384E-02
DAV:  15    -0.890648544951E+03   -0.15307E-04   -0.62337E-05  2112   0.264E-02
   1 F= -.89064854E+03 E0= -.89064854E+03  d E =-.109975E-22
```

VASP's list of core levels for the supercell without the hole has it at -127.1439 eV. So the hole adds (-890.649) − (-763.452) + (-127.144) + 0.416 = -253.925 eV to the level's depth.

| Site | Depth (eV) | Hole taken from | What it adds (eV) | Sum (eV) |
| --- | --- | --- | --- | --- |
| O1 | 516.838 | O1 | -645.428 | -128.590 |
| Ti1 | 453.417 | Ti1 | -695.615 | -242.197 |
| Sr1 | 130.300 | Sr1 | -253.925 | -123.626 |

### Ti3PbO7, a competing phase

Within 0.02 Å its space group is P21/m, and its cell of 22 atoms has these vectors in Å, which fix x, y and z: a₁ = (0.0000, -3.8004, 0.0000); a₂ = (-6.5846, 0.0000, 0.0021); a₃ = (1.5225, 0.0000, -10.5973). Each atom's number in VASP's tables for this cell (a supercell has its own), its site and its fractional coordinates are:

(This output is printed above, under “Field gradients at the nuclei of Sr5Ti9Hg3PbO27, polymorph F3”.)

(This table is printed above, under “NMR shieldings of Sr5Ti9Hg3PbO27, polymorph F3”.)

The ground state in r²SCAN, on a 6×4×2 mesh, where the highest filled level is at 4.4218 and the lowest empty one at 6.7898 eV. Its core levels, by atom, are:

```
       N       E                     dE             d eps       ncg     rms          rms(c)
DAV:   9    -0.353196691738E+03   -0.34592E-05   -0.14701E-05  4988   0.447E-02
   1 F= -.35319669E+03 E0= -.35319669E+03  d E =-.729758E-36

the core state eigenenergies are
   1-  1s   -513.1008
   2-  1s   -513.1008
   3-  1s   -513.1599
   4-  1s   -513.1599
   5-  1s   -513.4337
   6-  1s   -513.4337
   7-  1s   -512.9821
   8-  1s   -512.9821
   9-  1s   -513.2514
  10-  1s   -513.2514
  11-  1s   -513.2527
  12-  1s   -513.2527
  13-  1s   -513.0849
  14-  1s   -513.0849
  15-  1s  -4903.8895  2s   -541.6843  2p   -449.5384
  16-  1s  -4903.8895  2s   -541.6843  2p   -449.5384
  17-  1s  -4903.9737  2s   -541.7151  2p   -449.5737
  18-  1s  -4903.9737  2s   -541.7151  2p   -449.5737
  19-  1s  -4903.9463  2s   -541.7072  2p   -449.5641
  20-  1s  -4903.9463  2s   -541.7072  2p   -449.5641
  21-  1s -88305.1173  2s -15830.3740  2p -13585.1482  3s  -3813.3185  3p  -3167.8788
       3d  -2511.7293  4s   -868.0481  4p   -655.4515  4d   -409.2250  4f   -137.3552
       5p    -81.9671  5p    -81.9671
  22-  1s -88305.1173  2s -15830.3740  2p -13585.1482  3s  -3813.3185  3p  -3167.8788
       3d  -2511.7293  4s   -868.0481  4p   -655.4515  4d   -409.2250  4f   -137.3552
       5p    -81.9671  5p    -81.9671
```

The ground state in LAK, on a 6×4×2 mesh, where the highest filled level is at 4.6328 and the lowest empty one at 7.1142 eV. Its core levels, by atom, are:

```
       N       E                     dE             d eps       ncg     rms          rms(c)
DAV:   9    -0.458922101169E+02   -0.11736E-05   -0.43029E-05  7406   0.712E-02
   1 F= -.45892210E+02 E0= -.45892210E+02  d E =-.455633E-71

the core state eigenenergies are
   1-  1s   -513.5145
   2-  1s   -513.5145
   3-  1s   -513.5871
   4-  1s   -513.5871
   5-  1s   -513.8646
   6-  1s   -513.8646
   7-  1s   -513.3274
   8-  1s   -513.3274
   9-  1s   -513.7011
  10-  1s   -513.7011
  11-  1s   -513.6974
  12-  1s   -513.6974
  13-  1s   -513.4767
  14-  1s   -513.4767
  15-  1s  -4911.9898  2s   -545.4141  2p   -453.6134
  16-  1s  -4911.9898  2s   -545.4141  2p   -453.6134
  17-  1s  -4912.0906  2s   -545.4634  2p   -453.6665
  18-  1s  -4912.0906  2s   -545.4634  2p   -453.6665
  19-  1s  -4912.0637  2s   -545.4538  2p   -453.6555
  20-  1s  -4912.0637  2s   -545.4538  2p   -453.6555
  21-  1s -88339.6400  2s -15852.6565  2p -13609.6694  3s  -3823.4169  3p  -3178.5743
       3d  -2523.7609  4s   -872.7834  4p   -660.1210  4d   -414.0072  4f   -141.6577
       5p    -83.4047  5p    -83.4047
  22-  1s -88339.6400  2s -15852.6565  2p -13609.6694  3s  -3823.4169  3p  -3178.5743
       3d  -2523.7609  4s   -872.7834  4p   -660.1210  4d   -414.0072  4f   -141.6577
       5p    -83.4047  5p    -83.4047
```

A level's depth is the highest filled level less its own energy:

| Site | Shell | Depth in r²SCAN (eV) | Depth in LAK (eV) |
| --- | --- | --- | --- |
| O1 | 1s | 517.523 | 518.147 |
| O2 | 1s | 517.582 | 518.220 |
| O3 | 1s | 517.856 | 518.497 |
| O4 | 1s | 517.404 | 517.960 |
| O5 | 1s | 517.673 | 518.334 |
| O6 | 1s | 517.674 | 518.330 |
| O7 | 1s | 517.507 | 518.110 |
| Ti1 | 2p | 453.960 | 458.246 |
| Ti2 | 2p | 453.995 | 458.299 |
| Ti3 | 2p | 453.986 | 458.288 |
| Pb1 | 4f | 141.777 | 146.291 |

Its holes are made in a supercell of 88 atoms, in which a hole's images lie at least 10.1 Å away. The electron leaves the cell, whose charge a uniform background cancels.

The charge's images are screened by the electrons' permittivity, which r²SCAN gives, for independent particles and at zero frequency, as:

```
  frequency dependent      REAL DIELECTRIC FUNCTION (independent particle, no local field effects) density-density
     E(ev)        X           Y           Z          XY          YZ          ZX
  --------------------------------------------------------------------------------------------------------------
    0.000000    6.267276    6.005846    5.905796    0.000000    0.000000    0.004724
```

With it, Ewald's sum for a point charge in this supercell gives 0.332 eV, which the images have taken off the hole's energy and is added back.

A hole in O2's 1s shell, on a 2×2×2 mesh. The settings with the hole are below, and then the last cycles without it and with it.

```
ENCUT = 450
LREAL = Auto
NBANDS = 318
ISMEAR = 0
SIGMA = 0.03
METAGGA = R2SCAN
ICORELEVEL = 2
CLNT = 1
CLN = 1
CLL = 0
CLZ = 1
NELECT = 608.0

       N       E                     dE             d eps       ncg     rms          rms(c)
DAV:  10    -0.135807700553E+04    0.17500E-03   -0.71481E-04  5595   0.680E-02    0.463E-02
DAV:  11    -0.135807699022E+04    0.15315E-04   -0.46977E-04  5385   0.469E-02
   1 F= -.13580770E+04 E0= -.13580770E+04  d E =-.726678E-14
the core state eigenenergies are
   1-  1s   -514.5806

       N       E                     dE             d eps       ncg     rms          rms(c)
DAV:  14    -0.148939495856E+04    0.24046E-03   -0.31757E-03  6435   0.119E-01    0.821E-02
DAV:  15    -0.148939497617E+04   -0.17617E-04   -0.41508E-04  4605   0.527E-02
   1 F= -.14893950E+04 E0= -.14893950E+04  d E =-.184802E-31
```

VASP's list of core levels for the supercell without the hole has it at -514.5806 eV. So the hole adds (-1489.395) − (-1358.077) + (-514.581) + 0.332 = -645.567 eV to the level's depth.

A hole in O3's 1s shell, on a 2×2×2 mesh. The settings with the hole are below, and then the last cycles without it and with it.

```
ENCUT = 450
LREAL = Auto
NBANDS = 318
ISMEAR = 0
SIGMA = 0.03
METAGGA = R2SCAN
ICORELEVEL = 2
CLNT = 1
CLN = 1
CLL = 0
CLZ = 1
NELECT = 608.0

       N       E                     dE             d eps       ncg     rms          rms(c)
DAV:  10    -0.135807791409E+04    0.15087E-03   -0.64715E-04  5805   0.679E-02    0.450E-02
DAV:  11    -0.135807789684E+04    0.17248E-04   -0.41935E-04  5235   0.464E-02
   1 F= -.13580779E+04 E0= -.13580779E+04  d E =-.176774E-14
the core state eigenenergies are
   1-  1s   -514.8503

       N       E                     dE             d eps       ncg     rms          rms(c)
DAV:  15    -0.148901329314E+04    0.21702E-04   -0.16510E-03  6675   0.920E-02    0.707E-02
DAV:  16    -0.148901334087E+04   -0.47720E-04   -0.58809E-04  5910   0.615E-02
   1 F= -.14890133E+04 E0= -.14890133E+04  d E =-.118086E-13
```

VASP's list of core levels for the supercell without the hole has it at -514.8503 eV. So the hole adds (-1489.013) − (-1358.078) + (-514.850) + 0.332 = -645.454 eV to the level's depth.

A hole in O4's 1s shell, on a 2×2×2 mesh. The settings with the hole are below, and then the last cycles without it and with it.

```
ENCUT = 450
LREAL = Auto
NBANDS = 318
ISMEAR = 0
SIGMA = 0.03
METAGGA = R2SCAN
ICORELEVEL = 2
CLNT = 1
CLN = 1
CLL = 0
CLZ = 1
NELECT = 608.0

       N       E                     dE             d eps       ncg     rms          rms(c)
DAV:  10    -0.135807985976E+04    0.17132E-03   -0.67326E-04  5505   0.665E-02    0.459E-02
DAV:  11    -0.135807984436E+04    0.15397E-04   -0.46101E-04  5340   0.460E-02
   1 F= -.13580798E+04 E0= -.13580798E+04  d E =-.409887E-14
the core state eigenenergies are
   1-  1s   -514.3599

       N       E                     dE             d eps       ncg     rms          rms(c)
DAV:  14    -0.148981656060E+04    0.84947E-03   -0.71854E-03  7245   0.262E-01    0.129E-01
DAV:  15    -0.148981654854E+04    0.12057E-04   -0.82497E-04  5340   0.575E-02
   1 F= -.14898165E+04 E0= -.14898165E+04  d E =-.168769E-30
```

VASP's list of core levels for the supercell without the hole has it at -514.3599 eV. So the hole adds (-1489.817) − (-1358.080) + (-514.360) + 0.332 = -645.765 eV to the level's depth.

A hole in O7's 1s shell, on a 2×2×2 mesh. The settings with the hole are below, and then the last cycles without it and with it.

```
ENCUT = 450
LREAL = Auto
NBANDS = 318
ISMEAR = 0
SIGMA = 0.03
METAGGA = R2SCAN
ICORELEVEL = 2
CLNT = 1
CLN = 1
CLL = 0
CLZ = 1
NELECT = 608.0

       N       E                     dE             d eps       ncg     rms          rms(c)
DAV:  10    -0.135808503085E+04    0.19085E-03   -0.57993E-04  5475   0.644E-02    0.552E-02
DAV:  11    -0.135808500136E+04    0.29489E-04   -0.54035E-04  5670   0.493E-02
   1 F= -.13580850E+04 E0= -.13580850E+04  d E =-.215038E-14
the core state eigenenergies are
   1-  1s   -514.4822

       N       E                     dE             d eps       ncg     rms          rms(c)
DAV:  14    -0.148960331847E+04   -0.75825E-04   -0.13911E-03  6405   0.802E-02    0.179E-01
DAV:  15    -0.148960328578E+04    0.32695E-04   -0.14089E-04  3570   0.458E-02
   1 F= -.14896033E+04 E0= -.14896033E+04  d E =-.428587E-11
```

VASP's list of core levels for the supercell without the hole has it at -514.4822 eV. So the hole adds (-1489.603) − (-1358.085) + (-514.482) + 0.332 = -645.669 eV to the level's depth.

A hole in Ti3's 2p shell, on a 2×2×2 mesh. The settings with the hole are below, and then the last cycles without it and with it.

```
ENCUT = 450
LREAL = Auto
NBANDS = 319
ISMEAR = 0
SIGMA = 0.03
NELECT = 610.0
METAGGA = R2SCAN
ICORELEVEL = 2
CLNT = 2
CLN = 2
CLL = 1
CLZ = 1

       N       E                     dE             d eps       ncg     rms          rms(c)
DAV:   8    -0.136048738182E+04   -0.81545E-04   -0.39000E-03  6458   0.151E-01    0.835E-02
DAV:   9    -0.136048731903E+04    0.62790E-04   -0.39722E-04  4424   0.754E-02
   1 F= -.13604873E+04 E0= -.13604873E+04  d E =-.134238E-36
the core state eigenenergies are
  57-  1s  -4905.1350  2s   -542.9194  2p   -450.7734

       N       E                     dE             d eps       ncg     rms          rms(c)
DAV:  14    -0.160582269711E+04    0.13581E-03   -0.62443E-04  5588   0.122E-01    0.110E-01
DAV:  15    -0.160582263132E+04    0.65786E-04   -0.21993E-04  3322   0.643E-02
   1 F= -.16058226E+04 E0= -.16058226E+04  d E =-.517943E-16
```

VASP's list of core levels for the supercell without the hole has it at -450.7734 eV. So the hole adds (-1605.823) − (-1360.487) + (-450.773) + 0.332 = -695.777 eV to the level's depth.

A hole in Pb1's 4f shell, on a 2×2×2 mesh. The settings with the hole are below, and then the last cycles without it and with it.

```
ENCUT = 450
LREAL = Auto
NBANDS = 324
ISMEAR = 0
SIGMA = 0.03
NELECT = 620.0
METAGGA = R2SCAN
ICORELEVEL = 2
CLNT = 3
CLN = 4
CLL = 3
CLZ = 1

       N       E                     dE             d eps       ncg     rms          rms(c)
DAV:   9    -0.135767634080E+04   -0.11451E-03   -0.22466E-03  7076   0.138E-01    0.963E-02
DAV:  10    -0.135767629607E+04    0.44725E-04   -0.46253E-04  4884   0.676E-02
   1 F= -.13576763E+04 E0= -.13576763E+04  d E =-.473269E-58
the core state eigenenergies are
  81-  1s -88306.3960  2s -15831.6551  2p -13586.4291  3s  -3814.6028  3p  -3169.1632
       3d  -2513.0133  4s   -869.3375  4p   -656.7414  4d   -410.5153  4f   -138.6459
       5p    -83.2646  5p    -83.2646

       N       E                     dE             d eps       ncg     rms          rms(c)
DAV:  11    -0.163063993213E+04   -0.31304E-03   -0.59458E-03  7288   0.176E-01    0.332E-01
DAV:  12    -0.163063991842E+04    0.13707E-04   -0.37850E-04  4300   0.626E-02
   1 F= -.16306399E+04 E0= -.16306399E+04  d E =-.957979-134
```

VASP's list of core levels for the supercell without the hole has it at -138.6459 eV. So the hole adds (-1630.640) − (-1357.676) + (-138.646) + 0.332 = -411.278 eV to the level's depth.

| Site | Depth (eV) | Hole taken from | What it adds (eV) | Sum (eV) |
| --- | --- | --- | --- | --- |
| O1 | 517.523 | O2 | -645.567 | -128.044 |
| O2 | 517.582 | O2 | -645.567 | -127.985 |
| O3 | 517.856 | O3 | -645.454 | -127.599 |
| O4 | 517.404 | O4 | -645.765 | -128.361 |
| O5 | 517.673 | O2 | -645.567 | -127.894 |
| O6 | 517.674 | O2 | -645.567 | -127.892 |
| O7 | 517.507 | O7 | -645.669 | -128.162 |
| Ti1 | 453.960 | Ti3 | -695.777 | -241.817 |
| Ti2 | 453.995 | Ti3 | -695.777 | -241.782 |
| Ti3 | 453.986 | Ti3 | -695.777 | -241.791 |
| Pb1 | 141.777 | Pb1 | -411.278 | -269.501 |

### HgO, a competing phase

Within 0.02 Å its space group is Pnma, and its cell of 8 atoms has these vectors in Å, which fix x, y and z: a₁ = (0.0000, 0.0000, -3.5237); a₂ = (0.0000, -5.5005, 0.0000); a₃ = (-6.6406, 0.0000, 0.0000). Each atom's number in VASP's tables for this cell (a supercell has its own), its site and its fractional coordinates are:

```
  1 O1    0.91477 0.25000 0.36345
  2 O1    0.08523 0.75000 0.63655
  3 O1    0.41477 0.75000 0.13655
  4 O1    0.58523 0.25000 0.86345
  5 Hg1   0.75101 0.75000 0.38560
  6 Hg1   0.24899 0.25000 0.61440
  7 Hg1   0.74899 0.75000 0.88560
  8 Hg1   0.25101 0.25000 0.11440
```

| Site | Atoms in the cell | Neighbours (within 1.2 times either atom's nearest, as they are or scaled by covalent radii, with no atom but hydrogen between; a cation among anions lists only those) |
| --- | --- | --- |
| O1 | 4 | 2 Hg at 2.03–2.04 Å |
| Hg1 | 4 | 2 O at 2.03–2.04 Å |

The ground state in r²SCAN, on a 7×4×4 mesh, where the highest filled level is at 3.7375 and the lowest empty one at 5.2822 eV. Its core levels, by atom, are:

```
       N       E                     dE             d eps       ncg     rms          rms(c)
DAV:   7    -0.224380039656E+03    0.44449E-06   -0.41258E-06  3376   0.183E-02
   1 F= -.22438004E+03 E0= -.22438004E+03  d E =-.235123E-21

the core state eigenenergies are
   1-  1s   -514.5199
   2-  1s   -514.5199
   3-  1s   -514.5199
   4-  1s   -514.5199
   5-  1s -83355.2274  2s -14810.3678  2p -12778.2213  3s  -3529.0123  3p  -2940.2887
       3d  -2322.9045  4s   -782.1505  4p   -588.0861  4d   -357.6088  4f   -101.8965
   6-  1s -83355.2274  2s -14810.3678  2p -12778.2213  3s  -3529.0123  3p  -2940.2887
       3d  -2322.9045  4s   -782.1505  4p   -588.0861  4d   -357.6088  4f   -101.8965
   7-  1s -83355.2274  2s -14810.3678  2p -12778.2213  3s  -3529.0123  3p  -2940.2887
       3d  -2322.9045  4s   -782.1505  4p   -588.0861  4d   -357.6088  4f   -101.8965
   8-  1s -83355.2274  2s -14810.3678  2p -12778.2213  3s  -3529.0123  3p  -2940.2887
       3d  -2322.9045  4s   -782.1505  4p   -588.0861  4d   -357.6088  4f   -101.8965
```

The ground state in LAK, on a 7×4×4 mesh, where the highest filled level is at 3.9448 and the lowest empty one at 5.5881 eV. Its core levels, by atom, are:

```
       N       E                     dE             d eps       ncg     rms          rms(c)
DAV:  11     0.210525787929E+03    0.22603E-06   -0.46203E-07  2448   0.712E-03
   1 F= 0.21052579E+03 E0= 0.21052579E+03  d E =-.163957E-40

the core state eigenenergies are
   1-  1s   -514.8296
   2-  1s   -514.8296
   3-  1s   -514.8296
   4-  1s   -514.8296
   5-  1s -83389.7875  2s -14832.1961  2p -12802.2385  3s  -3538.7487  3p  -2950.6120
       3d  -2334.5905  4s   -786.6865  4p   -592.5603  4d   -362.1465  4f   -105.8403
   6-  1s -83389.7875  2s -14832.1961  2p -12802.2385  3s  -3538.7487  3p  -2950.6120
       3d  -2334.5905  4s   -786.6865  4p   -592.5603  4d   -362.1465  4f   -105.8403
   7-  1s -83389.7875  2s -14832.1961  2p -12802.2385  3s  -3538.7487  3p  -2950.6120
       3d  -2334.5905  4s   -786.6865  4p   -592.5603  4d   -362.1465  4f   -105.8403
   8-  1s -83389.7875  2s -14832.1961  2p -12802.2385  3s  -3538.7487  3p  -2950.6120
       3d  -2334.5905  4s   -786.6865  4p   -592.5603  4d   -362.1465  4f   -105.8403
```

A level's depth is the highest filled level less its own energy:

| Site | Shell | Depth in r²SCAN (eV) | Depth in LAK (eV) |
| --- | --- | --- | --- |
| O1 | 1s | 518.257 | 518.774 |
| Hg1 | 4f | 105.634 | 109.785 |

Its holes are made in a supercell of 32 atoms, in which a hole's images lie at least 8.6 Å away. The electron leaves the cell, whose charge a uniform background cancels.

The charge's images are screened by the electrons' permittivity, which r²SCAN gives, for independent particles and at zero frequency, as:

```
  frequency dependent      REAL DIELECTRIC FUNCTION (independent particle, no local field effects) density-density
     E(ev)        X           Y           Z          XY          YZ          ZX
  --------------------------------------------------------------------------------------------------------------
    0.000000    6.894184    4.934357    5.974904    0.000000    0.000000    0.000000
```

With it, Ewald's sum for a point charge in this supercell gives 0.441 eV, which the images have taken off the hole's energy and is added back.

A hole in O1's 1s shell, on a 3×3×3 mesh. The settings with the hole are below, and then the last cycles without it and with it.

```
ENCUT = 450
LREAL = Auto
NBANDS = 152
ISMEAR = 0
SIGMA = 0.03
METAGGA = R2SCAN
ICORELEVEL = 2
CLNT = 1
CLN = 1
CLL = 0
CLZ = 1
NELECT = 288.0

       N       E                     dE             d eps       ncg     rms          rms(c)
DAV:   5    -0.896802547132E+03    0.55075E-04   -0.16125E-03  3848   0.174E-01    0.571E-02
DAV:   6    -0.896802555123E+03   -0.79904E-05   -0.13999E-04  2488   0.454E-02
   1 F= -.89680256E+03 E0= -.89680256E+03  d E =-.419703E-17
the core state eigenenergies are
   1-  1s   -517.3489

       N       E                     dE             d eps       ncg     rms          rms(c)
DAV:  13    -0.102596919280E+04   -0.68632E-04   -0.51334E-04  3200   0.748E-02    0.856E-02
DAV:  14    -0.102596920572E+04   -0.12915E-04   -0.43552E-05  2064   0.336E-02
   1 F= -.10259692E+04 E0= -.10259692E+04  d E =-.117453E-13
```

VASP's list of core levels for the supercell without the hole has it at -517.3489 eV. So the hole adds (-1025.969) − (-896.803) + (-517.349) + 0.441 = -646.075 eV to the level's depth.

A hole in Hg1's 4f shell, on a 3×3×3 mesh. The settings with the hole are below, and then the last cycles without it and with it.

```
ENCUT = 450
LREAL = Auto
NBANDS = 156
ISMEAR = 0
SIGMA = 0.03
NELECT = 296.0
METAGGA = R2SCAN
ICORELEVEL = 2
CLNT = 2
CLN = 4
CLL = 3
CLZ = 1

       N       E                     dE             d eps       ncg     rms          rms(c)
DAV:   7    -0.896837159034E+03    0.92088E-04   -0.89826E-04  4512   0.168E-01    0.294E-02
DAV:   8    -0.896837170441E+03   -0.11407E-04   -0.95729E-05  2288   0.413E-02
   1 F= -.89683717E+03 E0= -.89683717E+03  d E =-.252817E-25
the core state eigenenergies are
  17-  1s -83357.7108  2s -14812.8643  2p -12780.7167  3s  -3531.5265  3p  -2942.8032
       3d  -2325.4169  4s   -784.6904  4p   -590.6287  4d   -360.1538  4f   -104.4441

       N       E                     dE             d eps       ncg     rms          rms(c)
DAV:  11    -0.129498982743E+04    0.50337E-04   -0.51331E-04  3816   0.862E-02    0.975E-02
DAV:  12    -0.129498983492E+04   -0.74816E-05   -0.15002E-04  2692   0.439E-02
   1 F= -.12949898E+04 E0= -.12949898E+04  d E =-.687586E-93
```

VASP's list of core levels for the supercell without the hole has it at -104.4441 eV. So the hole adds (-1294.990) − (-896.837) + (-104.444) + 0.441 = -502.156 eV to the level's depth.

| Site | Depth (eV) | Hole taken from | What it adds (eV) | Sum (eV) |
| --- | --- | --- | --- | --- |
| O1 | 518.257 | O1 | -646.075 | -127.817 |
| Hg1 | 105.634 | Hg1 | -502.156 | -396.522 |

### TiO2, a competing phase

Within 0.02 Å its space group is Pbcn, and its cell of 12 atoms has these vectors in Å, which fix x, y and z: a₁ = (-4.5346, 0.0000, 0.0000); a₂ = (0.0000, 0.0000, -4.8853); a₃ = (0.0000, -5.4972, 0.0000). Each atom's number in VASP's tables for this cell (a supercell has its own), its site and its fractional coordinates are:

(This output is printed above, under “NMR shieldings of Sr5Ti9Hg3PbO27, polymorph F3”.)

| Site | Atoms in the cell | Neighbours (within 1.2 times either atom's nearest, as they are or scaled by covalent radii, with no atom but hydrogen between; a cation among anions lists only those) |
| --- | --- | --- |
| O1 | 8 | 3 Ti at 1.87–2.09 Å |
| Ti1 | 4 | 6 O at 1.87–2.09 Å |

The ground state in r²SCAN, on a 5×5×4 mesh, where the highest filled level is at 5.1360 and the lowest empty one at 8.2231 eV. Its core levels, by atom, are:

```
       N       E                     dE             d eps       ncg     rms          rms(c)
DAV:   8    -0.148838466526E+03   -0.47751E-06   -0.94029E-06  3192   0.385E-02
   1 F= -.14883847E+03 E0= -.14883847E+03  d E =-.304956E-24

the core state eigenenergies are
   1-  1s   -511.7524
   2-  1s   -511.7524
   3-  1s   -511.7524
   4-  1s   -511.7524
   5-  1s   -511.7524
   6-  1s   -511.7524
   7-  1s   -511.7524
   8-  1s   -511.7524
   9-  1s  -4902.7021  2s   -540.4892  2p   -448.3443
  10-  1s  -4902.7021  2s   -540.4892  2p   -448.3443
  11-  1s  -4902.7021  2s   -540.4892  2p   -448.3443
  12-  1s  -4902.7021  2s   -540.4892  2p   -448.3443
```

The ground state in LAK, on a 5×5×4 mesh, where the highest filled level is at 5.3356 and the lowest empty one at 8.5536 eV. Its core levels, by atom, are:

```
       N       E                     dE             d eps       ncg     rms          rms(c)
DAV:   8    -0.925575588521E+02   -0.64446E-06   -0.18905E-05  3536   0.460E-02
   1 F= -.92557559E+02 E0= -.92557559E+02  d E =-.326754E-27

the core state eigenenergies are
   1-  1s   -512.1717
   2-  1s   -512.1717
   3-  1s   -512.1717
   4-  1s   -512.1717
   5-  1s   -512.1717
   6-  1s   -512.1717
   7-  1s   -512.1717
   8-  1s   -512.1717
   9-  1s  -4910.8134  2s   -544.2307  2p   -452.4309
  10-  1s  -4910.8134  2s   -544.2307  2p   -452.4309
  11-  1s  -4910.8134  2s   -544.2307  2p   -452.4309
  12-  1s  -4910.8134  2s   -544.2307  2p   -452.4309
```

A level's depth is the highest filled level less its own energy:

| Site | Shell | Depth in r²SCAN (eV) | Depth in LAK (eV) |
| --- | --- | --- | --- |
| O1 | 1s | 516.888 | 517.507 |
| Ti1 | 2p | 453.480 | 457.767 |

Its holes are made in a supercell of 48 atoms, in which a hole's images lie at least 8.6 Å away. The electron leaves the cell, whose charge a uniform background cancels.

The charge's images are screened by the electrons' permittivity, which r²SCAN gives, for independent particles and at zero frequency, as:

```
  frequency dependent      REAL DIELECTRIC FUNCTION (independent particle, no local field effects) density-density
     E(ev)        X           Y           Z          XY          YZ          ZX
  --------------------------------------------------------------------------------------------------------------
    0.000000    7.266341    6.185367    6.934172    0.000000    0.000000   -0.000000
```

With it, Ewald's sum for a point charge in this supercell gives 0.390 eV, which the images have taken off the hole's energy and is added back.

A hole in O1's 1s shell, on a 3×3×3 mesh. The settings with the hole are below, and then the last cycles without it and with it.

```
ENCUT = 450
LREAL = Auto
NBANDS = 184
ISMEAR = 0
SIGMA = 0.03
METAGGA = R2SCAN
ICORELEVEL = 2
CLNT = 1
CLN = 1
CLL = 0
CLZ = 1
NELECT = 352.0

       N       E                     dE             d eps       ncg     rms          rms(c)
DAV:   8    -0.556821642573E+03    0.17995E-04   -0.48962E-04  5536   0.796E-02    0.340E-02
DAV:   9    -0.556821627168E+03    0.15405E-04   -0.99260E-05  2960   0.496E-02
   1 F= -.55682163E+03 E0= -.55682163E+03  d E =-.119473E-24
the core state eigenenergies are
   1-  1s   -514.0008

       N       E                     dE             d eps       ncg     rms          rms(c)
DAV:  14    -0.688791633021E+03   -0.65077E-04   -0.11766E-03  6032   0.922E-02    0.530E-02
DAV:  15    -0.688791595471E+03    0.37550E-04   -0.18274E-04  3856   0.560E-02
   1 F= -.68879160E+03 E0= -.68879160E+03  d E =-.527113E-28
```

VASP's list of core levels for the supercell without the hole has it at -514.0008 eV. So the hole adds (-688.792) − (-556.822) + (-514.001) + 0.390 = -645.581 eV to the level's depth.

A hole in Ti1's 2p shell, on a 3×3×3 mesh. The settings with the hole are below, and then the last cycles without it and with it.

```
ENCUT = 450
LREAL = Auto
NBANDS = 185
ISMEAR = 0
SIGMA = 0.03
NELECT = 354.0
METAGGA = R2SCAN
ICORELEVEL = 2
CLNT = 2
CLN = 2
CLL = 1
CLZ = 1

       N       E                     dE             d eps       ncg     rms          rms(c)
DAV:   9    -0.559227344633E+03    0.73328E-04   -0.45830E-04  4240   0.901E-02    0.291E-02
DAV:  10    -0.559227329404E+03    0.15230E-04   -0.61159E-05  2120   0.560E-02
   1 F= -.55922733E+03 E0= -.55922733E+03  d E =-.516566E-39
the core state eigenenergies are
  33-  1s  -4904.6846  2s   -542.4957  2p   -450.3479

       N       E                     dE             d eps       ncg     rms          rms(c)
DAV:  14    -0.805049627751E+03   -0.32097E-04   -0.20987E-03  4816   0.167E-01    0.617E-02
DAV:  15    -0.805049603347E+03    0.24403E-04   -0.31446E-04  3944   0.973E-02
   1 F= -.80504960E+03 E0= -.80504960E+03  d E =-.621520E-20
```

VASP's list of core levels for the supercell without the hole has it at -450.3479 eV. So the hole adds (-805.050) − (-559.227) + (-450.348) + 0.390 = -695.781 eV to the level's depth.

| Site | Depth (eV) | Hole taken from | What it adds (eV) | Sum (eV) |
| --- | --- | --- | --- | --- |
| O1 | 516.888 | O1 | -645.581 | -128.693 |
| Ti1 | 453.480 | Ti1 | -695.781 | -242.300 |

### Shifts

The mean of O's sums in SrTiO3, weighted by atoms, is -128.590 eV. So O1's line lies at -128.677 − (-128.590) = -0.09 eV from it. The column without the hole is the same difference of the depths alone, and the error bar is how much that changes in LAK.

| Element | Reference | Mean of its sums (eV) |
| --- | --- | --- |
| O | SrTiO3 | -128.590 |
| Ti | SrTiO3 | -242.197 |
| Sr | SrTiO3 | -123.626 |
| Hg | HgO | -396.522 |
| Pb | Ti3PbO7 | -269.501 |

| Line | Phase | Site | Atoms | Reference | Shift (eV) | That shell's level, without the hole (eV) | Own hole |
| --- | --- | --- | --- | --- | --- | --- | --- |
| O 1s | F3-13 | O1 | 1 | SrTiO3 | -0.09 ± 0.03 | +0.17 | yes |
| O 1s | F3-13 | O2 | 1 | SrTiO3 | -0.05 ± 0.03 | +0.17 | yes |
| O 1s | F3-13 | O3 | 1 | SrTiO3 | +0.16 ± 0.03 | +0.27 | no |
| O 1s | F3-13 | O4 | 1 | SrTiO3 | +0.15 ± 0.05 | +0.38 | no |
| O 1s | F3-13 | O5 | 1 | SrTiO3 | +0.13 ± 0.03 | +0.50 | yes |
| O 1s | F3-13 | O6 | 1 | SrTiO3 | +0.09 ± 0.04 | +0.60 | no |
| O 1s | F3-13 | O7 | 1 | SrTiO3 | +0.07 ± 0.03 | +0.17 | no |
| O 1s | F3-13 | O8 | 1 | SrTiO3 | +0.07 ± 0.02 | +0.17 | no |
| O 1s | F3-13 | O9 | 1 | SrTiO3 | +0.05 ± 0.01 | +0.15 | yes |
| O 1s | F3-13 | O10 | 1 | SrTiO3 | +0.22 ± 0.05 | +0.59 | no |
| O 1s | F3-13 | O11 | 1 | SrTiO3 | -0.01 ± 0.03 | +0.22 | no |
| O 1s | F3-13 | O12 | 1 | SrTiO3 | +0.20 ± 0.04 | +0.57 | no |
| O 1s | F3-13 | O13 | 1 | SrTiO3 | -0.08 ± 0.02 | +0.04 | no |
| O 1s | F3-13 | O14 | 1 | SrTiO3 | -0.08 ± 0.02 | +0.05 | no |
| O 1s | F3-13 | O15 | 1 | SrTiO3 | -0.06 ± 0.01 | +0.06 | no |
| O 1s | F3-13 | O16 | 1 | SrTiO3 | +0.03 ± 0.02 | +0.16 | no |
| O 1s | F3-13 | O17 | 1 | SrTiO3 | -0.07 ± 0.01 | -0.02 | yes |
| O 1s | F3-13 | O18 | 1 | SrTiO3 | -0.06 ± 0.01 | +0.07 | no |
| O 1s | F3-13 | O19 | 1 | SrTiO3 | -0.08 ± 0.03 | +0.05 | no |
| O 1s | F3-13 | O20 | 1 | SrTiO3 | -0.10 ± 0.02 | +0.03 | yes |
| O 1s | F3-13 | O21 | 1 | SrTiO3 | +0.10 ± 0.01 | +0.15 | no |
| O 1s | F3-13 | O22 | 1 | SrTiO3 | -0.04 ± 0.02 | +0.09 | no |
| O 1s | F3-13 | O23 | 1 | SrTiO3 | -0.10 ± 0.03 | +0.15 | no |
| O 1s | F3-13 | O24 | 1 | SrTiO3 | +0.01 ± 0.01 | +0.11 | no |
| O 1s | F3-13 | O25 | 1 | SrTiO3 | +0.22 ± 0.04 | +0.44 | no |
| O 1s | F3-13 | O26 | 1 | SrTiO3 | -0.09 ± 0.04 | +0.30 | yes |
| O 1s | F3-13 | O27 | 1 | SrTiO3 | +0.12 ± 0.06 | +0.62 | yes |
| O 1s | F3-1 | O1 | 1 | SrTiO3 | +0.06 ± 0.04 | +0.37 | yes |
| O 1s | F3-1 | O2 | 1 | SrTiO3 | +0.04 ± 0.04 | +0.35 | no |
| O 1s | F3-1 | O3 | 1 | SrTiO3 | +0.00 ± 0.03 | +0.32 | no |
| O 1s | F3-1 | O4 | 1 | SrTiO3 | -0.04 ± 0.02 | +0.09 | no |
| O 1s | F3-1 | O5 | 1 | SrTiO3 | -0.06 ± 0.02 | +0.07 | no |
| O 1s | F3-1 | O6 | 1 | SrTiO3 | +0.01 ± 0.03 | +0.14 | no |
| O 1s | F3-1 | O7 | 1 | SrTiO3 | -0.02 ± 0.02 | +0.12 | no |
| O 1s | F3-1 | O8 | 1 | SrTiO3 | +0.00 ± 0.02 | +0.13 | no |
| O 1s | F3-1 | O9 | 1 | SrTiO3 | +0.10 ± 0.02 | +0.14 | no |
| O 1s | F3-1 | O10 | 1 | SrTiO3 | +0.13 ± 0.01 | +0.18 | no |
| O 1s | F3-1 | O11 | 1 | SrTiO3 | -0.03 ± 0.02 | +0.02 | yes |
| O 1s | F3-1 | O12 | 1 | SrTiO3 | +0.00 ± 0.01 | +0.13 | no |
| O 1s | F3-1 | O13 | 1 | SrTiO3 | +0.08 ± 0.01 | +0.21 | no |
| O 1s | F3-1 | O14 | 1 | SrTiO3 | +0.05 ± 0.02 | +0.27 | yes |
| O 1s | F3-1 | O15 | 1 | SrTiO3 | +0.02 ± 0.03 | +0.34 | no |
| O 1s | F3-1 | O16 | 1 | SrTiO3 | +0.18 ± 0.06 | +0.62 | yes |
| O 1s | F3-1 | O17 | 1 | SrTiO3 | +0.29 ± 0.04 | +0.65 | no |
| O 1s | F3-1 | O18 | 1 | SrTiO3 | +0.18 ± 0.05 | +0.55 | yes |
| O 1s | F3-1 | O19 | 1 | SrTiO3 | +0.18 ± 0.04 | +0.69 | no |
| O 1s | F3-1 | O20 | 1 | SrTiO3 | +0.05 ± 0.02 | +0.37 | no |
| O 1s | F3-1 | O21 | 1 | SrTiO3 | +0.19 ± 0.05 | +0.70 | no |
| O 1s | F3-1 | O22 | 1 | SrTiO3 | +0.30 ± 0.05 | +0.67 | no |
| O 1s | F3-1 | O23 | 1 | SrTiO3 | +0.03 ± 0.02 | +0.34 | yes |
| O 1s | F3-1 | O24 | 1 | SrTiO3 | +0.21 ± 0.05 | +0.73 | yes |
| O 1s | F3-1 | O25 | 1 | SrTiO3 | +0.08 ± 0.03 | +0.21 | yes |
| O 1s | F3-1 | O26 | 1 | SrTiO3 | -0.01 ± 0.02 | +0.12 | no |
| O 1s | F3-1 | O27 | 1 | SrTiO3 | +0.05 ± 0.02 | +0.18 | no |
| O 1s | Ti3PbO7 | O1 | 2 | SrTiO3 | +0.55 ± 0.03 | +0.68 | no |
| O 1s | Ti3PbO7 | O2 | 2 | SrTiO3 | +0.61 ± 0.04 | +0.74 | yes |
| O 1s | Ti3PbO7 | O3 | 2 | SrTiO3 | +0.99 ± 0.05 | +1.02 | yes |
| O 1s | Ti3PbO7 | O4 | 2 | SrTiO3 | +0.23 ± 0.04 | +0.57 | yes |
| O 1s | Ti3PbO7 | O5 | 2 | SrTiO3 | +0.70 ± 0.06 | +0.84 | no |
| O 1s | Ti3PbO7 | O6 | 2 | SrTiO3 | +0.70 ± 0.06 | +0.84 | no |
| O 1s | Ti3PbO7 | O7 | 2 | SrTiO3 | +0.43 ± 0.01 | +0.67 | yes |
| O 1s | HgO | O1 | 4 | SrTiO3 | +0.77 ± 0.08 | +1.42 | yes |
| O 1s | TiO2 | O1 | 8 | SrTiO3 | -0.10 ± 0.02 | +0.05 | yes |
| Ti 2p | F3-13 | Ti1 | 1 | SrTiO3 | +0.02 ± 0.02 | +0.24 | yes |
| Ti 2p | F3-13 | Ti2 | 1 | SrTiO3 | -0.12 ± 0.02 | +0.01 | yes |
| Ti 2p | F3-13 | Ti3 | 1 | SrTiO3 | -0.10 ± 0.02 | +0.03 | no |
| Ti 2p | F3-13 | Ti4 | 1 | SrTiO3 | -0.09 ± 0.02 | +0.02 | yes |
| Ti 2p | F3-13 | Ti5 | 1 | SrTiO3 | -0.01 ± 0.02 | +0.18 | yes |
| Ti 2p | F3-13 | Ti6 | 1 | SrTiO3 | +0.07 ± 0.02 | +0.33 | no |
| Ti 2p | F3-13 | Ti7 | 1 | SrTiO3 | -0.01 ± 0.02 | +0.21 | yes |
| Ti 2p | F3-13 | Ti8 | 1 | SrTiO3 | +0.08 ± 0.02 | +0.34 | yes |
| Ti 2p | F3-13 | Ti9 | 1 | SrTiO3 | -0.03 ± 0.02 | +0.16 | no |
| Ti 2p | F3-1 | Ti1 | 1 | SrTiO3 | -0.13 ± 0.02 | +0.09 | no |
| Ti 2p | F3-1 | Ti2 | 1 | SrTiO3 | +0.06 ± 0.02 | +0.29 | no |
| Ti 2p | F3-1 | Ti3 | 1 | SrTiO3 | +0.15 ± 0.02 | +0.46 | yes |
| Ti 2p | F3-1 | Ti4 | 1 | SrTiO3 | +0.08 ± 0.02 | +0.40 | no |
| Ti 2p | F3-1 | Ti5 | 1 | SrTiO3 | +0.09 ± 0.02 | +0.32 | no |
| Ti 2p | F3-1 | Ti6 | 1 | SrTiO3 | -0.10 ± 0.02 | +0.13 | no |
| Ti 2p | F3-1 | Ti7 | 1 | SrTiO3 | +0.06 ± 0.02 | +0.28 | yes |
| Ti 2p | F3-1 | Ti8 | 1 | SrTiO3 | -0.02 ± 0.02 | +0.08 | yes |
| Ti 2p | F3-1 | Ti9 | 1 | SrTiO3 | -0.04 ± 0.02 | +0.19 | no |
| Ti 2p | Ti3PbO7 | Ti1 | 2 | SrTiO3 | +0.38 ± 0.01 | +0.54 | no |
| Ti 2p | Ti3PbO7 | Ti2 | 2 | SrTiO3 | +0.42 ± <0.01 | +0.58 | no |
| Ti 2p | Ti3PbO7 | Ti3 | 2 | SrTiO3 | +0.41 ± <0.01 | +0.57 | yes |
| Ti 2p | TiO2 | Ti1 | 4 | SrTiO3 | -0.10 ± 0.01 | +0.06 | yes |
| Sr 3d | F3-13 | Sr1 | 1 | SrTiO3 | -0.33 ± 0.01 | -0.27 | yes |
| Sr 3d | F3-13 | Sr2 | 1 | SrTiO3 | -0.15 ± <0.01 | -0.10 | yes |
| Sr 3d | F3-13 | Sr3 | 1 | SrTiO3 | -0.22 ± <0.01 | -0.16 | no |
| Sr 3d | F3-13 | Sr4 | 1 | SrTiO3 | -0.24 ± <0.01 | -0.17 | yes |
| Sr 3d | F3-13 | Sr5 | 1 | SrTiO3 | -0.39 ± 0.01 | -0.33 | yes |
| Sr 3d | F3-1 | Sr1 | 1 | SrTiO3 | -0.06 ± <0.01 | -0.01 | yes |
| Sr 3d | F3-1 | Sr2 | 1 | SrTiO3 | -0.13 ± <0.01 | -0.07 | no |
| Sr 3d | F3-1 | Sr3 | 1 | SrTiO3 | -0.29 ± 0.01 | -0.23 | yes |
| Sr 3d | F3-1 | Sr4 | 1 | SrTiO3 | -0.09 ± <0.01 | -0.04 | yes |
| Sr 3d | F3-1 | Sr5 | 1 | SrTiO3 | -0.19 ± <0.01 | -0.12 | no |
| Hg 4f | F3-13 | Hg1 | 1 | HgO | -0.71 ± 0.01 | -0.82 | yes |
| Hg 4f | F3-13 | Hg2 | 1 | HgO | -0.49 ± <0.01 | -0.59 | yes |
| Hg 4f | F3-13 | Hg3 | 1 | HgO | -0.47 ± <0.01 | -0.58 | yes |
| Hg 4f | F3-1 | Hg1 | 1 | HgO | -0.40 ± <0.01 | -0.51 | no |
| Hg 4f | F3-1 | Hg2 | 1 | HgO | -0.58 ± <0.01 | -0.69 | yes |
| Hg 4f | F3-1 | Hg3 | 1 | HgO | -0.37 ± <0.01 | -0.48 | yes |
| Pb 4f | F3-13 | Pb1 | 1 | Ti3PbO7 | -0.16 ± 0.03 | -0.12 | yes |
| Pb 4f | F3-1 | Pb1 | 1 | Ti3PbO7 | -0.20 ± 0.02 | -0.14 | yes |

The spacing of two elements' lines needs no valence top, and no correction for images while both holes stay compact, so its change from a competing phase is the surer mark. Its error bar is how much the same change, taken from the depths alone, differs in LAK.

| Lines | Phase | Competing phase | Difference of the mean sums (eV) | The same in the competing phase (eV) | Change (eV) |
| --- | --- | --- | --- | --- | --- |
| Ti 2p − O 1s | F3-13 | SrTiO3 | -113.655 | -113.607 | -0.05 ± 0.01 |
| Ti 2p − O 1s | F3-13 | Ti3PbO7 | -113.655 | -113.805 | +0.15 ± 0.04 |
| Ti 2p − O 1s | F3-13 | TiO2 | -113.655 | -113.608 | -0.05 ± 0.05 |
| Ti 2p − O 1s | F3-1 | SrTiO3 | -113.667 | -113.607 | -0.06 ± 0.01 |
| Ti 2p − O 1s | F3-1 | Ti3PbO7 | -113.667 | -113.805 | +0.14 ± 0.04 |
| Ti 2p − O 1s | F3-1 | TiO2 | -113.667 | -113.608 | -0.06 ± 0.05 |
| Sr 3d − O 1s | F3-13 | SrTiO3 | 4.672 | 4.965 | -0.29 ± 0.03 |
| Sr 3d − O 1s | F3-1 | SrTiO3 | 4.736 | 4.965 | -0.23 ± 0.03 |
| Hg 4f − O 1s | F3-13 | HgO | -268.515 | -268.705 | +0.19 ± 0.05 |
| Hg 4f − O 1s | F3-1 | HgO | -268.459 | -268.705 | +0.25 ± 0.05 |
| Pb 4f − O 1s | F3-13 | Ti3PbO7 | -141.100 | -141.510 | +0.41 ± 0.09 |
| Pb 4f − O 1s | F3-1 | Ti3PbO7 | -141.188 | -141.510 | +0.32 ± 0.08 |
| Sr 3d − Ti 2p | F3-13 | SrTiO3 | 118.327 | 118.572 | -0.24 ± 0.02 |
| Sr 3d − Ti 2p | F3-1 | SrTiO3 | 118.404 | 118.572 | -0.17 ± 0.02 |
| Pb 4f − Ti 2p | F3-13 | Ti3PbO7 | -27.445 | -27.704 | +0.26 ± 0.04 |
| Pb 4f − Ti 2p | F3-1 | Ti3PbO7 | -27.520 | -27.704 | +0.18 ± 0.03 |

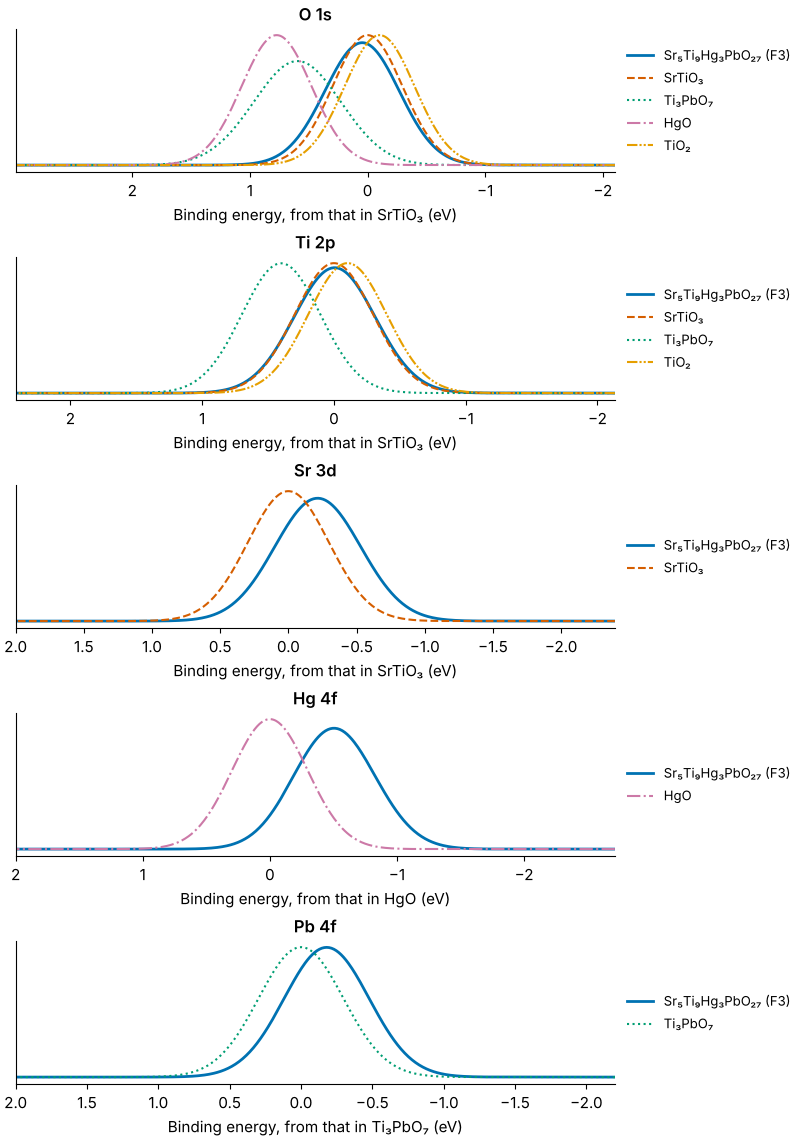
The core-level photoemission lines of Sr5Ti9Hg3PbO27 (F3) and of its competing phases, with a core hole, in r²SCAN. Each crystal's energies are counted from its own valence top, or Fermi level if it has no gap, so unless both are metals, an offset between two crystals' lines includes the difference between those zeros. Each panel's zero is the mean line of the phase that its axis names. Lines are drawn 0.7 eV wide, without spin–orbit partners or satellites.

### Wall times

Each is the whole time from the start to the converged result. Like runs can differ several times over from one machine to another.

```
VASP, r²SCAN, core levels, Sr5Ti9Hg3PbO27 (F3-13), 45 atoms, 500 eV, 5×3×2 k-points: 19.7 min on 16 virtual CPU cores (Intel(R) Xeon(R) Processor)
VASP, LAK, core levels, Sr5Ti9Hg3PbO27 (F3-13), 45 atoms, 500 eV, 5×3×2 k-points: 16.2 min on 16 virtual CPU cores (AMD EPYC)
VASP, r²SCAN, permittivity, Sr5Ti9Hg3PbO27 (F3-13), 45 atoms, 450 eV, 5×4×3 k-points: 22.3 min on 16 virtual CPU cores (Intel(R) Xeon(R) Processor)
VASP, r²SCAN, ground state, a hole in O1's 1s and its K edge, Sr5Ti9Hg3PbO27 (F3-13), 90 atoms, 450 eV, 2×2×2 k-points, then 944 bands on 3×3×2: 40.4 min on 16 virtual CPU cores (AMD EPYC)
VASP, r²SCAN, ground state, a hole in O2's 1s and its K edge, Sr5Ti9Hg3PbO27 (F3-13), 90 atoms, 450 eV, 2×2×2 k-points, then 944 bands on 3×3×2: 39.5 min on 16 virtual CPU cores (AMD EPYC)
VASP, r²SCAN, ground state, a hole in O5's 1s and its K edge, Sr5Ti9Hg3PbO27 (F3-13), 90 atoms, 450 eV, 2×2×2 k-points, then 944 bands on 3×3×2: 40.9 min on 16 virtual CPU cores (AMD EPYC)
VASP, r²SCAN, ground state, a hole in O9's 1s and its K edge, Sr5Ti9Hg3PbO27 (F3-13), 90 atoms, 450 eV, 2×2×2 k-points, then 944 bands on 3×3×2: 58.2 min on 16 virtual CPU cores (AMD EPYC)
VASP, r²SCAN, ground state, a hole in O17's 1s and its K edge, Sr5Ti9Hg3PbO27 (F3-13), 90 atoms, 450 eV, 2×2×2 k-points, then 944 bands on 3×3×2: 35.9 min on 16 virtual CPU cores (AMD EPYC)
VASP, r²SCAN, ground state, a hole in O20's 1s and its K edge, Sr5Ti9Hg3PbO27 (F3-13), 90 atoms, 450 eV, 2×2×2 k-points, then 944 bands on 3×3×2: 34.1 min on 16 virtual CPU cores (AMD EPYC)
VASP, r²SCAN, ground state, a hole in O26's 1s and its K edge, Sr5Ti9Hg3PbO27 (F3-13), 90 atoms, 450 eV, 2×2×2 k-points, then 944 bands on 3×3×2: 39.9 min on 16 virtual CPU cores (AMD EPYC)
VASP, r²SCAN, ground state, a hole in O27's 1s and its K edge, Sr5Ti9Hg3PbO27 (F3-13), 90 atoms, 450 eV, 2×2×2 k-points, then 944 bands on 3×3×2: 24.8 min on 16 virtual CPU cores (Intel(R) Xeon(R) Processor)
VASP, r²SCAN, ground state and a hole in Ti1's 2p, Sr5Ti9Hg3PbO27 (F3-13), 90 atoms, 450 eV, 2×2×2 k-points: 12.7 min on 16 virtual CPU cores (AMD EPYC)
VASP, r²SCAN, ground state and a hole in Ti2's 2p, Sr5Ti9Hg3PbO27 (F3-13), 90 atoms, 450 eV, 2×2×2 k-points: 20.4 min on 16 virtual CPU cores (Intel(R) Xeon(R) Processor @ 2.80GHz)
VASP, r²SCAN, ground state and a hole in Ti4's 2p, Sr5Ti9Hg3PbO27 (F3-13), 90 atoms, 450 eV, 2×2×2 k-points: 22.2 min on 16 virtual CPU cores (AMD EPYC)
VASP, r²SCAN, ground state and a hole in Ti5's 2p, Sr5Ti9Hg3PbO27 (F3-13), 90 atoms, 450 eV, 2×2×2 k-points: 17.0 min on 16 virtual CPU cores (AMD EPYC)
VASP, r²SCAN, ground state and a hole in Ti7's 2p, Sr5Ti9Hg3PbO27 (F3-13), 90 atoms, 450 eV, 2×2×2 k-points: 22.4 min on 16 virtual CPU cores (AMD EPYC)
VASP, r²SCAN, ground state and a hole in Ti8's 2p, Sr5Ti9Hg3PbO27 (F3-13), 90 atoms, 450 eV, 2×2×2 k-points: 17.3 min on 16 virtual CPU cores (AMD EPYC)
VASP, r²SCAN, ground state and a hole in Sr1's 3d, Sr5Ti9Hg3PbO27 (F3-13), 90 atoms, 450 eV, 2×2×2 k-points: 15.8 min on 16 virtual CPU cores (AMD EPYC)
VASP, r²SCAN, ground state and a hole in Sr2's 3d, Sr5Ti9Hg3PbO27 (F3-13), 90 atoms, 450 eV, 2×2×2 k-points: 20.8 min on 16 virtual CPU cores (Intel(R) Xeon(R) Processor @ 2.80GHz)
VASP, r²SCAN, ground state and a hole in Sr4's 3d, Sr5Ti9Hg3PbO27 (F3-13), 90 atoms, 450 eV, 2×2×2 k-points: 15.5 min on 16 virtual CPU cores (AMD EPYC)
VASP, r²SCAN, ground state and a hole in Sr5's 3d, Sr5Ti9Hg3PbO27 (F3-13), 90 atoms, 450 eV, 2×2×2 k-points: 8.2 min on 16 virtual CPU cores (AMD EPYC)
VASP, r²SCAN, ground state and a hole in Hg1's 4f, Sr5Ti9Hg3PbO27 (F3-13), 90 atoms, 450 eV, 2×2×2 k-points: 12.5 min on 16 virtual CPU cores (AMD EPYC)
VASP, r²SCAN, ground state and a hole in Hg2's 4f, Sr5Ti9Hg3PbO27 (F3-13), 90 atoms, 450 eV, 2×2×2 k-points: 18.7 min on 16 virtual CPU cores (AMD EPYC)
VASP, r²SCAN, ground state and a hole in Hg3's 4f, Sr5Ti9Hg3PbO27 (F3-13), 90 atoms, 450 eV, 2×2×2 k-points: 16.5 min on 16 virtual CPU cores (AMD EPYC)
VASP, r²SCAN, ground state and a hole in Pb1's 4f, Sr5Ti9Hg3PbO27 (F3-13), 90 atoms, 450 eV, 2×2×2 k-points: 18.8 min on 16 virtual CPU cores (AMD EPYC)
VASP, r²SCAN, core levels, Sr5Ti9Hg3PbO27 (F3-1), 45 atoms, 500 eV, 5×3×2 k-points: 11.3 min on 16 virtual CPU cores (AMD EPYC)
VASP, LAK, core levels, Sr5Ti9Hg3PbO27 (F3-1), 45 atoms, 500 eV, 5×3×2 k-points: 11.9 min on 16 virtual CPU cores (AMD EPYC)
VASP, r²SCAN, permittivity, Sr5Ti9Hg3PbO27 (F3-1), 45 atoms, 450 eV, 5×4×3 k-points: 21.0 min on 16 virtual CPU cores (Intel(R) Xeon(R) Processor)
VASP, r²SCAN, ground state, a hole in O1's 1s and its K edge, Sr5Ti9Hg3PbO27 (F3-1), 90 atoms, 450 eV, 2×2×2 k-points, then 944 bands on 3×3×2: 39.2 min on 16 virtual CPU cores (AMD EPYC)
VASP, r²SCAN, ground state, a hole in O11's 1s and its K edge, Sr5Ti9Hg3PbO27 (F3-1), 90 atoms, 450 eV, 2×2×2 k-points, then 944 bands on 3×3×2: 31.7 min on 16 virtual CPU cores (AMD EPYC)
VASP, r²SCAN, ground state, a hole in O14's 1s and its K edge, Sr5Ti9Hg3PbO27 (F3-1), 90 atoms, 450 eV, 2×2×2 k-points, then 944 bands on 3×3×2: 30.3 min on 16 virtual CPU cores (AMD EPYC)
VASP, r²SCAN, ground state, a hole in O16's 1s and its K edge, Sr5Ti9Hg3PbO27 (F3-1), 90 atoms, 450 eV, 2×2×2 k-points, then 944 bands on 3×3×2: 33.9 min on 16 virtual CPU cores (AMD EPYC)
VASP, r²SCAN, ground state, a hole in O18's 1s and its K edge, Sr5Ti9Hg3PbO27 (F3-1), 90 atoms, 450 eV, 2×2×2 k-points, then 944 bands on 3×3×2: 39.1 min on 16 virtual CPU cores (AMD EPYC)
VASP, r²SCAN, ground state, a hole in O23's 1s and its K edge, Sr5Ti9Hg3PbO27 (F3-1), 90 atoms, 450 eV, 2×2×2 k-points, then 944 bands on 3×3×2: 37.6 min on 16 virtual CPU cores (AMD EPYC)
VASP, r²SCAN, ground state, a hole in O24's 1s and its K edge, Sr5Ti9Hg3PbO27 (F3-1), 90 atoms, 450 eV, 2×2×2 k-points, then 944 bands on 3×3×2: 35.2 min on 16 virtual CPU cores (AMD EPYC)
VASP, r²SCAN, ground state, a hole in O25's 1s and its K edge, Sr5Ti9Hg3PbO27 (F3-1), 90 atoms, 450 eV, 2×2×2 k-points, then 944 bands on 3×3×2: 34.7 min on 16 virtual CPU cores (AMD EPYC)
VASP, r²SCAN, ground state and a hole in Ti3's 2p, Sr5Ti9Hg3PbO27 (F3-1), 90 atoms, 450 eV, 2×2×2 k-points: 19.9 min on 16 virtual CPU cores (AMD EPYC)
VASP, r²SCAN, ground state and a hole in Ti7's 2p, Sr5Ti9Hg3PbO27 (F3-1), 90 atoms, 450 eV, 2×2×2 k-points: 19.8 min on 16 virtual CPU cores (Intel(R) Xeon(R) Processor)
VASP, r²SCAN, ground state and a hole in Ti8's 2p, Sr5Ti9Hg3PbO27 (F3-1), 90 atoms, 450 eV, 2×2×2 k-points: 17.6 min on 16 virtual CPU cores (AMD EPYC)
VASP, r²SCAN, ground state and a hole in Sr1's 3d, Sr5Ti9Hg3PbO27 (F3-1), 90 atoms, 450 eV, 2×2×2 k-points: 23.2 min on 16 virtual CPU cores (Intel(R) Xeon(R) Processor @ 2.80GHz)
VASP, r²SCAN, ground state and a hole in Sr3's 3d, Sr5Ti9Hg3PbO27 (F3-1), 90 atoms, 450 eV, 2×2×2 k-points: 17.9 min on 16 virtual CPU cores (Intel(R) Xeon(R) Processor)
VASP, r²SCAN, ground state and a hole in Sr4's 3d, Sr5Ti9Hg3PbO27 (F3-1), 90 atoms, 450 eV, 2×2×2 k-points: 21.5 min on 16 virtual CPU cores (Intel(R) Xeon(R) Processor)
VASP, r²SCAN, ground state and a hole in Hg2's 4f, Sr5Ti9Hg3PbO27 (F3-1), 90 atoms, 450 eV, 2×2×2 k-points: 21.1 min on 16 virtual CPU cores (AMD EPYC)
VASP, r²SCAN, ground state and a hole in Hg3's 4f, Sr5Ti9Hg3PbO27 (F3-1), 90 atoms, 450 eV, 2×2×2 k-points: 18.1 min on 16 virtual CPU cores (Intel(R) Xeon(R) Processor)
VASP, r²SCAN, ground state and a hole in Pb1's 4f, Sr5Ti9Hg3PbO27 (F3-1), 90 atoms, 450 eV, 2×2×2 k-points: 29.3 min on 16 virtual CPU cores (Intel(R) Xeon(R) Processor)
VASP, r²SCAN, core levels, SrTiO3, 10 atoms, 500 eV, 5×5×5 k-points: 1.0 min on 16 virtual CPU cores (Intel(R) Xeon(R) Processor @ 2.80GHz)
VASP, LAK, core levels, SrTiO3, 10 atoms, 500 eV, 5×5×5 k-points: 1.2 min on 16 virtual CPU cores (AMD EPYC)
VASP, r²SCAN, permittivity, SrTiO3, 10 atoms, 450 eV, 6×6×6 k-points: 2.4 min on 16 virtual CPU cores (AMD EPYC)
VASP, r²SCAN, ground state, a hole in O1's 1s and its K edge, SrTiO3, 60 atoms, 450 eV, 2×2×2 k-points, then 640 bands on 3×3×3: 16.7 min on 16 virtual CPU cores (AMD EPYC)
VASP, r²SCAN, ground state and a hole in Ti1's 2p, SrTiO3, 60 atoms, 450 eV, 2×2×2 k-points: 8.8 min on 16 virtual CPU cores (Intel(R) Xeon(R) Processor)
VASP, r²SCAN, ground state and a hole in Sr1's 3d, SrTiO3, 60 atoms, 450 eV, 2×2×2 k-points: 8.2 min on 16 virtual CPU cores (AMD EPYC)
VASP, r²SCAN, core levels, Ti3PbO7, 22 atoms, 500 eV, 6×4×2 k-points: 7.5 min on 16 virtual CPU cores (AMD EPYC)
VASP, LAK, core levels, Ti3PbO7, 22 atoms, 500 eV, 6×4×2 k-points: 3.3 min on 16 virtual CPU cores (Intel(R) Xeon(R) Processor)
VASP, r²SCAN, permittivity, Ti3PbO7, 22 atoms, 450 eV, 7×4×3 k-points: 5.8 min on 16 virtual CPU cores (AMD EPYC)
VASP, r²SCAN, ground state, a hole in O2's 1s and its K edge, Ti3PbO7, 88 atoms, 450 eV, 2×2×2 k-points, then 900 bands on 3×3×3: 12.4 min on 60 virtual CPU cores (Intel(R) Xeon(R) Processor)
VASP, r²SCAN, ground state, a hole in O3's 1s and its K edge, Ti3PbO7, 88 atoms, 450 eV, 2×2×2 k-points, then 900 bands on 3×3×3: 13.6 min on 60 virtual CPU cores (Intel(R) Xeon(R) Processor)
VASP, r²SCAN, ground state, a hole in O4's 1s and its K edge, Ti3PbO7, 88 atoms, 450 eV, 2×2×2 k-points, then 900 bands on 3×3×3: 20.5 min on 60 virtual CPU cores (AMD EPYC)
VASP, r²SCAN, ground state, a hole in O7's 1s and its K edge, Ti3PbO7, 88 atoms, 450 eV, 2×2×2 k-points, then 900 bands on 3×3×3: 19.3 min on 60 virtual CPU cores (AMD EPYC)
VASP, r²SCAN, ground state and a hole in Ti3's 2p, Ti3PbO7, 88 atoms, 450 eV, 2×2×2 k-points: 16.6 min on 16 virtual CPU cores (AMD EPYC)
VASP, r²SCAN, ground state and a hole in Pb1's 4f, Ti3PbO7, 88 atoms, 450 eV, 2×2×2 k-points: 19.7 min on 16 virtual CPU cores (AMD EPYC)
VASP, r²SCAN, core levels, HgO, 8 atoms, 500 eV, 7×4×4 k-points: 0.92 min on 16 virtual CPU cores (Intel(R) Xeon(R) Processor)
VASP, LAK, core levels, HgO, 8 atoms, 500 eV, 7×4×4 k-points: 0.93 min on 16 virtual CPU cores (AMD EPYC)
VASP, r²SCAN, permittivity, HgO, 8 atoms, 450 eV, 8×5×4 k-points: 0.92 min on 16 virtual CPU cores (AMD EPYC)
VASP, r²SCAN, ground state, a hole in O1's 1s and its K edge, HgO, 32 atoms, 450 eV, 3×3×3 k-points, then 448 bands on 4×4×4: 11.7 min on 16 virtual CPU cores (AMD EPYC)
VASP, r²SCAN, ground state and a hole in Hg1's 4f, HgO, 32 atoms, 450 eV, 3×3×3 k-points: 4.5 min on 16 virtual CPU cores (Intel(R) Xeon(R) Processor)
VASP, r²SCAN, core levels, TiO2, 12 atoms, 500 eV, 5×5×4 k-points: 1.3 min on 16 virtual CPU cores (AMD EPYC)
VASP, LAK, core levels, TiO2, 12 atoms, 500 eV, 5×5×4 k-points: 0.87 min on 16 virtual CPU cores (AMD EPYC)
VASP, r²SCAN, permittivity, TiO2, 12 atoms, 450 eV, 5×4×4 k-points: 0.93 min on 16 virtual CPU cores (Intel(R) Xeon(R) Processor @ 2.80GHz)
VASP, r²SCAN, ground state, a hole in O1's 1s and its K edge, TiO2, 48 atoms, 450 eV, 3×3×3 k-points, then 464 bands on 4×4×4: 16.9 min on 16 virtual CPU cores (AMD EPYC)
VASP, r²SCAN, ground state and a hole in Ti1's 2p, TiO2, 48 atoms, 450 eV, 3×3×3 k-points: 6.8 min on 16 virtual CPU cores (AMD EPYC)
```

## Valence photoemission of Sr5Ti9Hg3PbO27, polymorph F3

An X-ray ejects a valence electron from close to a nucleus, where its orbital is much as in the free atom. So the spectrum is the density of filled states, with each element's s, p, d and f parts weighted by that atomic shell's cross-section: I(E) = Σ (σ/s) × D(E), with s the share that is explained below. The weights fall at different rates as the photons harden, so two photon energies tell the orbitals apart.

The states are from r²SCAN, at a cutoff of 500 eV, on the structure that r²SCAN+rVV10 relaxed, and are repeated in LAK, a meta-GGA of another design, for an error bar. Their energies are Kohn–Sham levels, which put localised bands at too small a binding energy. Spin–orbit splitting, satellites, lifetimes and the angle of emission are left out. Spectra are broadened to 0.6 eV at half height.

A cross-section is for a whole electron, while D(E) counts only the part of each state that lies inside the atoms' spheres. So each cross-section is divided by the share of the free atom's orbital that lies inside the same sphere. That is rough where the share is small, as for a cation's empty outer shells.

Nothing bound by more than 34 eV is shown. That limit cuts through these bands, whose peaks may be missing or too low: Ti p in F3-13, Ti p in F3-1, Ti p in SrTiO3, Ti p in Ti3PbO7, Ti p in TiO2.

Orderings of polymorph F3: F3-13, P1, 45 atoms, standing for orderings with 53% of the polymorph's weight at 300 K; F3-1, P1, 45 atoms, standing for orderings with 42% of the polymorph's weight at 300 K.

For reference, SrTiO3, Ti3PbO7, HgO and TiO2 are relaxed in the same way and put through the same calculation. They made up the lowest mixture of competing phases at 0 K in the learned potential of the structure search. DFT may favour another mixture, so a sample that split could hold other phases, with other spectra.

The cross-sections are calculated for free atoms in their ground configurations, in the Hartree–Fock–Slater model, without relativity. For each electron of a shell l they are σ = (4π²αω/3)[l R(l − 1)² + (l + 1) R(l + 1)²]/(2l + 1), with R the radial dipole integral to the continuum. Each orbital is given the cross-section of the element's outermost shell of that kind. Where the filled s or p shell beneath is in the valence too, states within 6 eV of that deep band's peak are given the deep shell's cross-section instead. A d or f part with no such shell in the valence is mostly the neighbours' tails, and gets no weight.

| Shell | Level in the free atom (eV) | Barns per electron at 1.5 keV | Barns per electron at 6 keV | Radius set for the sphere (Å) | Share inside it |
| --- | --- | --- | --- | --- | --- |
| O 2s | -29.2 | 934 | 18.3 | 0.85 | 0.85 |
| O 2p | -14.2 | 63.5 | 0.31 | 0.85 | 0.778 |
| Ti 4s | -6.2 | 237 | 10.4 | 1.45 | 0.315 |
| Ti 4p | -3.4 | 58.3 | 0.831 | 1.45 | 0.104 |
| Ti 3p | -44.6 | 1800 | 25.2 | 1.45 | 0.997 |
| Ti 3d | -8.6 | 90.9 | 0.285 | 1.45 | 0.938 |
| Sr 5s | -5.0 | 171 | 10.7 | 1.45 | 0.14 |
| Sr 4s | -45.0 | 1970 | 124 | 1.45 | 0.99 |
| Sr 5p | -2.9 | 72.1 | 2.2 | 1.45 | 0.0359 |
| Sr 4p | -27.7 | 1700 | 52.2 | 1.45 | 0.968 |
| Sr 4d | -4.0 | 280 | 2.1 | 1.45 | 0.616 |
| Hg 6s | -7.7 | 355 | 27.6 | 1.32 | 0.361 |
| Hg 5d | -17.3 | 2990 | 113 | 1.32 | 0.955 |
| Pb 6s | -12.1 | 567 | 44.1 | 1.45 | 0.658 |
| Pb 5d | -30.8 | 3830 | 153 | 1.45 | 0.992 |
| Pb 6p | -5.8 | 339 | 24.6 | 1.45 | 0.385 |
| Hg 6p | -3.6 | 130 | 9.32 | 1.32 | 0.107 |

### Sr5Ti9Hg3PbO27, polymorph F3, ordering F3-13

In r²SCAN, on a 5×4×3 mesh, the highest filled level is at 5.2319 eV. The settings and the last cycles are below, and then, as a sample of VASP's projections, those of the highest filled band at the first k-point. The atoms are 27 O, 9 Ti, 5 Sr, 3 Hg, 1 Pb, in that order.

```
ENCUT = 500
ISMEAR = 0
SIGMA = 0.03
METAGGA = R2SCAN
LORBIT = 1
RWIGS = 0.85 1.45 1.45 1.32 1.45

       N       E                     dE             d eps       ncg     rms          rms(c)
DAV:   8    -0.732020903299E+03   -0.44407E-04   -0.63119E-04 23352   0.133E-01    0.551E-02
DAV:   9    -0.732020904251E+03   -0.95183E-06   -0.48827E-05 11904   0.718E-02
   1 F= -.73202090E+03 E0= -.73202090E+03  d E =-.291739E-25

band   198 # energy    5.01734044 # occ.  2.00000000
ion      s     py     pz     px    dxy    dyz    dz2    dxz  x2-y2  fy3x2   fxyz   fyz2    fz3   fxz2   fzx2    fx3    tot
    1  0.000  0.000  0.012  0.003  0.000  0.000  0.000  0.000  0.000  0.000  0.000  0.000  0.000  0.000  0.000  0.000  0.016
    2  0.000  0.003  0.035  0.000  0.000  0.000  0.000  0.000  0.000  0.000  0.000  0.000  0.000  0.000  0.000  0.000  0.038
    3  0.000  0.003  0.026  0.028  0.000  0.000  0.000  0.000  0.000  0.000  0.000  0.000  0.000  0.000  0.000  0.000  0.056
    4  0.000  0.001  0.002  0.003  0.000  0.000  0.000  0.000  0.000  0.000  0.000  0.000  0.000  0.000  0.000  0.000  0.007
    5  0.000  0.000  0.000  0.000  0.000  0.000  0.000  0.000  0.000  0.000  0.000  0.000  0.000  0.000  0.000  0.000  0.000
    6  0.000  0.004  0.001  0.009  0.000  0.000  0.000  0.000  0.000  0.000  0.000  0.000  0.000  0.000  0.000  0.000  0.014
    7  0.000  0.001  0.036  0.030  0.000  0.000  0.000  0.000  0.000  0.000  0.000  0.000  0.000  0.000  0.000  0.000  0.067
    8  0.000  0.001  0.007  0.000  0.000  0.000  0.000  0.000  0.000  0.000  0.000  0.000  0.000  0.000  0.000  0.000  0.008
    9  0.000  0.000  0.003  0.001  0.000  0.000  0.000  0.000  0.000  0.000  0.000  0.000  0.000  0.000  0.000  0.000  0.004
   10  0.000  0.001  0.001  0.004  0.000  0.000  0.000  0.000  0.000  0.000  0.000  0.000  0.000  0.000  0.000  0.000  0.007
   11  0.000  0.001  0.006  0.003  0.000  0.000  0.000  0.000  0.000  0.000  0.000  0.000  0.000  0.000  0.000  0.000  0.009
   12  0.000  0.001  0.013  0.014  0.000  0.000  0.000  0.000  0.000  0.000  0.000  0.000  0.000  0.000  0.000  0.000  0.028
   13  0.000  0.000  0.004  0.007  0.000  0.000  0.000  0.000  0.000  0.000  0.000  0.000  0.000  0.000  0.000  0.000  0.011
   14  0.000  0.001  0.008  0.003  0.000  0.000  0.000  0.000  0.000  0.000  0.000  0.000  0.000  0.000  0.000  0.000  0.012
   15  0.000  0.007  0.016  0.018  0.000  0.000  0.000  0.000  0.000  0.000  0.000  0.000  0.000  0.000  0.000  0.000  0.040
   16  0.000  0.042  0.000  0.011  0.000  0.000  0.000  0.000  0.000  0.000  0.000  0.000  0.000  0.000  0.000  0.000  0.053
   17  0.000  0.002  0.006  0.000  0.000  0.000  0.000  0.000  0.000  0.000  0.000  0.000  0.000  0.000  0.000  0.000  0.008
   18  0.000  0.003  0.033  0.042  0.000  0.000  0.000  0.000  0.000  0.000  0.000  0.000  0.000  0.000  0.000  0.000  0.077
   19  0.000  0.000  0.054  0.045  0.000  0.000  0.000  0.000  0.000  0.000  0.000  0.000  0.000  0.000  0.000  0.000  0.099
   20  0.000  0.001  0.000  0.002  0.000  0.000  0.000  0.000  0.000  0.000  0.000  0.000  0.000  0.000  0.000  0.000  0.003
   21  0.000  0.000  0.005  0.003  0.000  0.000  0.000  0.000  0.000  0.000  0.000  0.000  0.000  0.000  0.000  0.000  0.008
   22  0.000  0.025  0.023  0.028  0.000  0.000  0.000  0.000  0.000  0.000  0.000  0.000  0.000  0.000  0.000  0.000  0.076
   23  0.000  0.000  0.000  0.003  0.000  0.000  0.000  0.000  0.000  0.000  0.000  0.000  0.000  0.000  0.000  0.000  0.004
   24  0.000  0.002  0.007  0.006  0.000  0.000  0.000  0.000  0.000  0.000  0.000  0.000  0.000  0.000  0.000  0.000  0.015
   25  0.000  0.004  0.008  0.000  0.000  0.000  0.000  0.000  0.000  0.000  0.000  0.000  0.000  0.000  0.000  0.000  0.012
   26  0.000  0.000  0.000  0.000  0.000  0.000  0.000  0.000  0.000  0.000  0.000  0.000  0.000  0.000  0.000  0.000  0.001
   27  0.000  0.003  0.000  0.000  0.000  0.000  0.000  0.000  0.000  0.000  0.000  0.000  0.000  0.000  0.000  0.000  0.003
   28  0.000  0.000  0.000  0.000  0.000  0.001  0.000  0.000  0.001  0.000  0.000  0.000  0.000  0.000  0.000  0.000  0.003
   29  0.000  0.000  0.000  0.000  0.000  0.001  0.000  0.000  0.001  0.000  0.000  0.000  0.000  0.000  0.000  0.000  0.002
   30  0.000  0.000  0.001  0.000  0.000  0.001  0.000  0.000  0.000  0.000  0.000  0.000  0.000  0.000  0.000  0.000  0.003
   31  0.000  0.000  0.000  0.000  0.000  0.001  0.000  0.000  0.000  0.000  0.000  0.000  0.000  0.000  0.000  0.000  0.001
   32  0.000  0.000  0.000  0.000  0.000  0.000  0.001  0.000  0.000  0.000  0.000  0.000  0.000  0.000  0.000  0.000  0.003
   33  0.000  0.000  0.000  0.000  0.002  0.000  0.000  0.000  0.001  0.000  0.000  0.000  0.000  0.000  0.000  0.000  0.004
   34  0.000  0.000  0.000  0.000  0.000  0.000  0.000  0.000  0.000  0.000  0.000  0.000  0.000  0.001  0.001  0.000  0.004
   35  0.000  0.000  0.001  0.000  0.000  0.002  0.000  0.001  0.000  0.000  0.000  0.000  0.000  0.000  0.000  0.000  0.005
   36  0.000  0.000  0.000  0.000  0.000  0.000  0.000  0.000  0.000  0.000  0.000  0.000  0.000  0.000  0.000  0.000  0.001
   37  0.000  0.000  0.000  0.000  0.000  0.000  0.000  0.000  0.000  0.000  0.000  0.000  0.000  0.000  0.000  0.000  0.001
   38  0.000  0.000  0.000  0.000  0.000  0.000  0.000  0.001  0.000  0.000  0.000  0.000  0.000  0.000  0.000  0.000  0.001
   39  0.000  0.000  0.000  0.000  0.000  0.000  0.000  0.000  0.000  0.000  0.000  0.000  0.000  0.000  0.000  0.000  0.002
   40  0.000  0.000  0.000  0.000  0.000  0.000  0.000  0.000  0.000  0.000  0.000  0.000  0.000  0.000  0.000  0.000  0.002
   41  0.000  0.000  0.000  0.000  0.001  0.000  0.000  0.000  0.000  0.000  0.000  0.000  0.000  0.000  0.000  0.000  0.002
   42  0.000  0.000  0.000  0.000  0.000  0.000  0.010  0.000  0.002  0.000  0.000  0.000  0.000  0.000  0.000  0.000  0.013
   43  0.000  0.000  0.000  0.000  0.003  0.004  0.001  0.000  0.000  0.000  0.000  0.000  0.000  0.000  0.000  0.000  0.008
   44  0.000  0.000  0.000  0.000  0.000  0.002  0.000  0.001  0.000  0.000  0.000  0.000  0.000  0.000  0.000  0.000  0.004
   45  0.022  0.000  0.001  0.000  0.000  0.000  0.000  0.001  0.000  0.000  0.000  0.000  0.000  0.000  0.000  0.000  0.025
tot    0.026  0.107  0.312  0.263  0.007  0.011  0.014  0.006  0.006  0.001  0.001  0.001  0.001  0.002  0.003  0.001  0.763
```

In LAK, on a 5×4×3 mesh, the highest filled level is at 5.4421 eV. The settings and the last cycles are below, and then, as a sample of VASP's projections, those of the highest filled band at the first k-point. The atoms are 27 O, 9 Ti, 5 Sr, 3 Hg, 1 Pb, in that order.

```
ENCUT = 500
ISMEAR = 0
SIGMA = 0.03
METAGGA = LAK
LORBIT = 1
RWIGS = 0.85 1.45 1.45 1.32 1.45

       N       E                     dE             d eps       ncg     rms          rms(c)
DAV:  11     0.139399642802E+02    0.58465E-04   -0.43400E-05 12184   0.659E-02    0.510E-02
DAV:  12     0.139399741780E+02    0.98978E-05   -0.35286E-05 11880   0.532E-02
   1 F= 0.13939974E+02 E0= 0.13939974E+02  d E =-.939242E-33

band   198 # energy    5.23166382 # occ.  2.00000000
ion      s     py     pz     px    dxy    dyz    dz2    dxz  x2-y2  fy3x2   fxyz   fyz2    fz3   fxz2   fzx2    fx3    tot
    1  0.000  0.000  0.012  0.003  0.000  0.000  0.000  0.000  0.000  0.000  0.000  0.000  0.000  0.000  0.000  0.000  0.015
    2  0.000  0.003  0.034  0.000  0.000  0.000  0.000  0.000  0.000  0.000  0.000  0.000  0.000  0.000  0.000  0.000  0.037
    3  0.000  0.003  0.026  0.028  0.000  0.000  0.000  0.000  0.000  0.000  0.000  0.000  0.000  0.000  0.000  0.000  0.056
    4  0.000  0.001  0.002  0.003  0.000  0.000  0.000  0.000  0.000  0.000  0.000  0.000  0.000  0.000  0.000  0.000  0.007
    5  0.000  0.000  0.000  0.000  0.000  0.000  0.000  0.000  0.000  0.000  0.000  0.000  0.000  0.000  0.000  0.000  0.000
    6  0.000  0.004  0.001  0.008  0.000  0.000  0.000  0.000  0.000  0.000  0.000  0.000  0.000  0.000  0.000  0.000  0.013
    7  0.000  0.001  0.037  0.031  0.000  0.000  0.000  0.000  0.000  0.000  0.000  0.000  0.000  0.000  0.000  0.000  0.069
    8  0.000  0.001  0.007  0.000  0.000  0.000  0.000  0.000  0.000  0.000  0.000  0.000  0.000  0.000  0.000  0.000  0.008
    9  0.000  0.000  0.003  0.001  0.000  0.000  0.000  0.000  0.000  0.000  0.000  0.000  0.000  0.000  0.000  0.000  0.004
   10  0.000  0.001  0.001  0.004  0.000  0.000  0.000  0.000  0.000  0.000  0.000  0.000  0.000  0.000  0.000  0.000  0.007
   11  0.000  0.001  0.006  0.003  0.000  0.000  0.000  0.000  0.000  0.000  0.000  0.000  0.000  0.000  0.000  0.000  0.009
   12  0.000  0.001  0.012  0.014  0.000  0.000  0.000  0.000  0.000  0.000  0.000  0.000  0.000  0.000  0.000  0.000  0.027
   13  0.000  0.000  0.004  0.007  0.000  0.000  0.000  0.000  0.000  0.000  0.000  0.000  0.000  0.000  0.000  0.000  0.012
   14  0.000  0.001  0.008  0.003  0.000  0.000  0.000  0.000  0.000  0.000  0.000  0.000  0.000  0.000  0.000  0.000  0.012
   15  0.000  0.006  0.016  0.019  0.000  0.000  0.000  0.000  0.000  0.000  0.000  0.000  0.000  0.000  0.000  0.000  0.041
   16  0.000  0.041  0.000  0.011  0.000  0.000  0.000  0.000  0.000  0.000  0.000  0.000  0.000  0.000  0.000  0.000  0.053
   17  0.000  0.001  0.006  0.000  0.000  0.000  0.000  0.000  0.000  0.000  0.000  0.000  0.000  0.000  0.000  0.000  0.008
   18  0.000  0.002  0.034  0.041  0.000  0.000  0.000  0.000  0.000  0.000  0.000  0.000  0.000  0.000  0.000  0.000  0.078
   19  0.000  0.000  0.055  0.045  0.000  0.000  0.000  0.000  0.000  0.000  0.000  0.000  0.000  0.000  0.000  0.000  0.100
   20  0.000  0.001  0.000  0.002  0.000  0.000  0.000  0.000  0.000  0.000  0.000  0.000  0.000  0.000  0.000  0.000  0.003
   21  0.000  0.000  0.005  0.003  0.000  0.000  0.000  0.000  0.000  0.000  0.000  0.000  0.000  0.000  0.000  0.000  0.009
   22  0.000  0.025  0.023  0.028  0.000  0.000  0.000  0.000  0.000  0.000  0.000  0.000  0.000  0.000  0.000  0.000  0.076
   23  0.000  0.000  0.000  0.003  0.000  0.000  0.000  0.000  0.000  0.000  0.000  0.000  0.000  0.000  0.000  0.000  0.004
   24  0.000  0.001  0.007  0.006  0.000  0.000  0.000  0.000  0.000  0.000  0.000  0.000  0.000  0.000  0.000  0.000  0.014
   25  0.000  0.004  0.008  0.000  0.000  0.000  0.000  0.000  0.000  0.000  0.000  0.000  0.000  0.000  0.000  0.000  0.012
   26  0.000  0.000  0.000  0.000  0.000  0.000  0.000  0.000  0.000  0.000  0.000  0.000  0.000  0.000  0.000  0.000  0.001
   27  0.000  0.003  0.000  0.000  0.000  0.000  0.000  0.000  0.000  0.000  0.000  0.000  0.000  0.000  0.000  0.000  0.003
   28  0.000  0.000  0.000  0.000  0.000  0.001  0.000  0.000  0.000  0.000  0.000  0.000  0.000  0.000  0.000  0.000  0.003
   29  0.000  0.000  0.000  0.000  0.000  0.001  0.000  0.000  0.001  0.000  0.000  0.000  0.000  0.000  0.000  0.000  0.002
   30  0.000  0.000  0.001  0.000  0.000  0.000  0.000  0.000  0.000  0.000  0.000  0.000  0.000  0.000  0.000  0.000  0.003
   31  0.000  0.000  0.000  0.000  0.000  0.001  0.000  0.000  0.000  0.000  0.000  0.000  0.000  0.000  0.000  0.000  0.001
   32  0.000  0.000  0.000  0.000  0.000  0.000  0.001  0.000  0.000  0.000  0.000  0.000  0.000  0.000  0.000  0.000  0.003
   33  0.000  0.000  0.000  0.000  0.002  0.000  0.000  0.000  0.001  0.000  0.000  0.000  0.000  0.000  0.000  0.000  0.004
   34  0.000  0.000  0.000  0.000  0.000  0.000  0.000  0.000  0.000  0.000  0.000  0.000  0.000  0.001  0.001  0.000  0.004
   35  0.000  0.000  0.001  0.000  0.000  0.002  0.000  0.001  0.000  0.000  0.000  0.000  0.000  0.000  0.000  0.000  0.005
   36  0.000  0.000  0.000  0.000  0.000  0.000  0.000  0.000  0.000  0.000  0.000  0.000  0.000  0.000  0.000  0.000  0.001
   37  0.000  0.000  0.000  0.000  0.000  0.000  0.000  0.000  0.000  0.000  0.000  0.000  0.000  0.000  0.000  0.000  0.001
   38  0.000  0.000  0.000  0.000  0.000  0.000  0.000  0.001  0.000  0.000  0.000  0.000  0.000  0.000  0.000  0.000  0.001
   39  0.000  0.000  0.000  0.000  0.000  0.000  0.000  0.000  0.000  0.000  0.000  0.000  0.000  0.000  0.000  0.000  0.002
   40  0.000  0.000  0.000  0.000  0.000  0.000  0.000  0.000  0.000  0.000  0.000  0.000  0.000  0.000  0.000  0.000  0.001
   41  0.000  0.000  0.000  0.000  0.001  0.000  0.000  0.000  0.000  0.000  0.000  0.000  0.000  0.000  0.000  0.000  0.001
   42  0.000  0.000  0.000  0.000  0.000  0.000  0.009  0.000  0.002  0.000  0.000  0.000  0.000  0.000  0.000  0.000  0.012
   43  0.000  0.000  0.000  0.000  0.003  0.003  0.001  0.000  0.000  0.000  0.000  0.000  0.000  0.000  0.000  0.000  0.008
   44  0.000  0.000  0.000  0.000  0.000  0.001  0.000  0.001  0.000  0.000  0.000  0.000  0.000  0.000  0.000  0.000  0.003
   45  0.022  0.000  0.001  0.000  0.000  0.000  0.000  0.001  0.000  0.000  0.000  0.000  0.000  0.000  0.000  0.000  0.024
tot    0.025  0.105  0.313  0.265  0.007  0.010  0.013  0.006  0.005  0.001  0.001  0.001  0.001  0.002  0.003  0.001  0.760
```

The filled states of r²SCAN, per eV and atom, summed from VASP's projections with a Gaussian of standard deviation 0.15 eV, and the two spectra in barns per eV and atom, are below. Rows with next to no filled states are left out.

| Binding energy (eV) | O s | O p | Ti s | Ti p | Ti d | Ti f | Sr s | Sr p | Sr d | Hg s | Hg d | Pb s | Pb d | At 1.5 keV | At 6 keV |
| --- | --- | --- | --- | --- | --- | --- | --- | --- | --- | --- | --- | --- | --- | --- | --- |
| -0.4 | 0.000 | 0.001 | 0.000 | 0.000 | 0.000 | 0.000 | 0.000 | 0.000 | 0.000 | 0.000 | 0.000 | 0.000 | 0.000 | 4.39 | 0.157 |
| -0.2 | 0.000 | 0.017 | 0.000 | 0.000 | 0.000 | 0.000 | 0.000 | 0.000 | 0.000 | 0.000 | 0.001 | 0.001 | 0.000 | 18.4 | 0.644 |
| 0.0 | 0.000 | 0.123 | 0.000 | 0.001 | 0.003 | 0.002 | 0.000 | 0.000 | 0.001 | 0.001 | 0.007 | 0.006 | 0.000 | 49.1 | 1.66 |
| 0.2 | 0.001 | 0.303 | 0.000 | 0.002 | 0.009 | 0.005 | 0.000 | 0.001 | 0.002 | 0.003 | 0.017 | 0.011 | 0.000 | 89.6 | 2.91 |
| 0.4 | 0.001 | 0.422 | 0.001 | 0.004 | 0.013 | 0.010 | 0.000 | 0.001 | 0.003 | 0.004 | 0.024 | 0.008 | 0.000 | 125 | 3.86 |
| 0.6 | 0.001 | 0.520 | 0.001 | 0.007 | 0.019 | 0.018 | 0.000 | 0.002 | 0.005 | 0.004 | 0.027 | 0.005 | 0.000 | 149 | 4.34 |
| 0.8 | 0.002 | 0.613 | 0.001 | 0.012 | 0.029 | 0.026 | 0.000 | 0.003 | 0.006 | 0.003 | 0.027 | 0.003 | 0.001 | 161 | 4.49 |
| 1.0 | 0.003 | 0.633 | 0.002 | 0.014 | 0.037 | 0.029 | 0.000 | 0.003 | 0.008 | 0.003 | 0.025 | 0.003 | 0.001 | 164 | 4.43 |
| 1.2 | 0.003 | 0.580 | 0.002 | 0.015 | 0.041 | 0.027 | 0.001 | 0.004 | 0.007 | 0.003 | 0.024 | 0.002 | 0.001 | 158 | 4.27 |
| 1.4 | 0.003 | 0.497 | 0.002 | 0.016 | 0.042 | 0.023 | 0.001 | 0.004 | 0.006 | 0.003 | 0.022 | 0.002 | 0.001 | 150 | 4.1 |
| 1.6 | 0.003 | 0.423 | 0.003 | 0.017 | 0.041 | 0.019 | 0.001 | 0.004 | 0.006 | 0.003 | 0.021 | 0.002 | 0.001 | 144 | 4.03 |
| 1.8 | 0.003 | 0.379 | 0.003 | 0.020 | 0.044 | 0.017 | 0.001 | 0.004 | 0.005 | 0.003 | 0.022 | 0.002 | 0.000 | 147 | 4.2 |
| 2.0 | 0.003 | 0.363 | 0.005 | 0.024 | 0.049 | 0.015 | 0.001 | 0.004 | 0.005 | 0.003 | 0.025 | 0.002 | 0.000 | 158 | 4.62 |
| 2.2 | 0.003 | 0.359 | 0.006 | 0.027 | 0.057 | 0.014 | 0.001 | 0.004 | 0.005 | 0.002 | 0.031 | 0.002 | 0.001 | 174 | 5.15 |
| 2.4 | 0.003 | 0.363 | 0.007 | 0.031 | 0.065 | 0.012 | 0.001 | 0.005 | 0.006 | 0.002 | 0.035 | 0.002 | 0.001 | 186 | 5.51 |
| 2.6 | 0.003 | 0.369 | 0.007 | 0.035 | 0.071 | 0.011 | 0.001 | 0.005 | 0.006 | 0.002 | 0.033 | 0.002 | 0.001 | 192 | 5.57 |
| 2.8 | 0.003 | 0.393 | 0.008 | 0.042 | 0.080 | 0.010 | 0.001 | 0.006 | 0.007 | 0.001 | 0.030 | 0.001 | 0.001 | 194 | 5.52 |
| 3.0 | 0.003 | 0.426 | 0.009 | 0.049 | 0.094 | 0.009 | 0.001 | 0.007 | 0.007 | 0.002 | 0.028 | 0.001 | 0.001 | 199 | 5.59 |
| 3.2 | 0.003 | 0.429 | 0.011 | 0.047 | 0.109 | 0.009 | 0.002 | 0.007 | 0.006 | 0.002 | 0.030 | 0.001 | 0.001 | 204 | 5.82 |
| 3.4 | 0.003 | 0.399 | 0.012 | 0.039 | 0.118 | 0.007 | 0.002 | 0.006 | 0.005 | 0.002 | 0.033 | 0.001 | 0.000 | 209 | 6.12 |
| 3.6 | 0.002 | 0.377 | 0.015 | 0.031 | 0.132 | 0.006 | 0.002 | 0.005 | 0.004 | 0.002 | 0.035 | 0.001 | 0.000 | 215 | 6.48 |
| 3.8 | 0.002 | 0.378 | 0.018 | 0.026 | 0.154 | 0.005 | 0.002 | 0.004 | 0.003 | 0.003 | 0.038 | 0.001 | 0.000 | 226 | 7 |
| 4.0 | 0.002 | 0.394 | 0.025 | 0.020 | 0.181 | 0.004 | 0.002 | 0.004 | 0.003 | 0.005 | 0.043 | 0.001 | 0.000 | 242 | 7.72 |
| 4.2 | 0.002 | 0.406 | 0.040 | 0.015 | 0.193 | 0.003 | 0.002 | 0.003 | 0.003 | 0.007 | 0.048 | 0.000 | 0.000 | 256 | 8.51 |
| 4.4 | 0.002 | 0.332 | 0.048 | 0.010 | 0.141 | 0.002 | 0.001 | 0.002 | 0.002 | 0.012 | 0.050 | 0.000 | 0.000 | 263 | 9.26 |
| 4.6 | 0.002 | 0.172 | 0.025 | 0.005 | 0.062 | 0.001 | 0.000 | 0.001 | 0.001 | 0.017 | 0.062 | 0.000 | 0.000 | 288 | 10.7 |
| 4.8 | 0.001 | 0.059 | 0.005 | 0.001 | 0.019 | 0.001 | 0.000 | 0.000 | 0.001 | 0.011 | 0.073 | 0.000 | 0.000 | 421 | 15.9 |
| 5.0 | 0.001 | 0.026 | 0.001 | 0.001 | 0.007 | 0.000 | 0.000 | 0.000 | 0.000 | 0.003 | 0.196 | 0.000 | 0.000 | 764 | 28.8 |
| 5.2 | 0.002 | 0.049 | 0.002 | 0.002 | 0.012 | 0.000 | 0.000 | 0.001 | 0.000 | 0.002 | 0.447 | 0.001 | 0.000 | 1190 | 44.8 |
| 5.4 | 0.002 | 0.072 | 0.003 | 0.003 | 0.016 | 0.001 | 0.000 | 0.001 | 0.000 | 0.003 | 0.512 | 0.001 | 0.000 | 1400 | 52.5 |
| 5.6 | 0.002 | 0.077 | 0.004 | 0.004 | 0.016 | 0.001 | 0.000 | 0.001 | 0.000 | 0.004 | 0.426 | 0.002 | 0.000 | 1270 | 47.9 |
| 5.8 | 0.001 | 0.067 | 0.004 | 0.004 | 0.013 | 0.001 | 0.000 | 0.000 | 0.000 | 0.004 | 0.302 | 0.001 | 0.000 | 966 | 36.3 |
| 6.0 | 0.002 | 0.054 | 0.002 | 0.002 | 0.009 | 0.000 | 0.000 | 0.000 | 0.000 | 0.004 | 0.181 | 0.001 | 0.000 | 636 | 23.9 |
| 6.2 | 0.002 | 0.039 | 0.001 | 0.001 | 0.006 | 0.000 | 0.000 | 0.000 | 0.000 | 0.003 | 0.109 | 0.000 | 0.000 | 358 | 13.5 |
| 6.4 | 0.000 | 0.008 | 0.000 | 0.000 | 0.001 | 0.000 | 0.000 | 0.000 | 0.000 | 0.001 | 0.021 | 0.000 | 0.000 | 155 | 5.92 |
| 6.6 | 0.000 | 0.002 | 0.000 | 0.000 | 0.000 | 0.000 | 0.000 | 0.000 | 0.000 | 0.000 | 0.001 | 0.005 | 0.000 | 52.9 | 2.32 |
| 6.8 | 0.001 | 0.008 | 0.000 | 0.000 | 0.002 | 0.000 | 0.000 | 0.000 | 0.000 | 0.000 | 0.001 | 0.024 | 0.000 | 30.1 | 1.8 |
| 7.0 | 0.002 | 0.012 | 0.000 | 0.000 | 0.003 | 0.000 | 0.000 | 0.000 | 0.000 | 0.000 | 0.002 | 0.036 | 0.000 | 30.3 | 1.99 |
| 7.2 | 0.001 | 0.008 | 0.000 | 0.000 | 0.002 | 0.000 | 0.000 | 0.000 | 0.000 | 0.000 | 0.001 | 0.025 | 0.000 | 23.8 | 1.58 |
| 7.4 | 0.000 | 0.002 | 0.000 | 0.000 | 0.000 | 0.000 | 0.000 | 0.000 | 0.000 | 0.000 | 0.000 | 0.006 | 0.000 | 11.8 | 0.788 |
| 14.0 | 0.000 | 0.000 | 0.000 | 0.000 | 0.000 | 0.000 | 0.000 | 0.003 | 0.000 | 0.000 | 0.000 | 0.000 | 0.000 | 93 | 2.8 |
| 14.2 | 0.008 | 0.000 | 0.000 | 0.000 | 0.000 | 0.000 | 0.000 | 0.071 | 0.000 | 0.000 | 0.000 | 0.000 | 0.000 | 363 | 10.9 |
| 14.4 | 0.043 | 0.002 | 0.001 | 0.001 | 0.002 | 0.001 | 0.000 | 0.439 | 0.000 | 0.000 | 0.000 | 0.000 | 0.002 | 869 | 26.2 |
| 14.6 | 0.071 | 0.004 | 0.002 | 0.002 | 0.003 | 0.002 | 0.000 | 0.911 | 0.000 | 0.000 | 0.000 | 0.000 | 0.004 | 1330 | 40.2 |
| 14.8 | 0.048 | 0.004 | 0.001 | 0.002 | 0.002 | 0.001 | 0.000 | 0.922 | 0.000 | 0.000 | 0.000 | 0.000 | 0.005 | 1350 | 41.5 |
| 15.0 | 0.015 | 0.002 | 0.000 | 0.001 | 0.001 | 0.000 | 0.000 | 0.413 | 0.000 | 0.000 | 0.000 | 0.000 | 0.009 | 1080 | 35.2 |
| 15.2 | 0.005 | 0.000 | 0.000 | 0.000 | 0.000 | 0.000 | 0.000 | 0.061 | 0.000 | 0.000 | 0.000 | 0.000 | 0.129 | 1070 | 39.3 |
| 15.4 | 0.011 | 0.001 | 0.000 | 0.000 | 0.001 | 0.000 | 0.000 | 0.010 | 0.000 | 0.000 | 0.000 | 0.000 | 0.475 | 1280 | 50 |
| 15.6 | 0.007 | 0.000 | 0.000 | 0.000 | 0.000 | 0.000 | 0.000 | 0.005 | 0.000 | 0.000 | 0.000 | 0.000 | 0.363 | 1100 | 43.3 |
| 15.8 | 0.001 | 0.000 | 0.000 | 0.000 | 0.000 | 0.000 | 0.000 | 0.001 | 0.000 | 0.000 | 0.000 | 0.000 | 0.055 | 541 | 21.4 |
| 16.0 | 0.000 | 0.000 | 0.000 | 0.000 | 0.000 | 0.000 | 0.000 | 0.000 | 0.000 | 0.000 | 0.000 | 0.000 | 0.002 | 148 | 5.88 |
| 16.8 | 0.007 | 0.000 | 0.000 | 0.001 | 0.000 | 0.000 | 0.000 | 0.000 | 0.000 | 0.000 | 0.000 | 0.000 | 0.000 | 102 | 2.09 |
| 17.0 | 0.136 | 0.000 | 0.000 | 0.010 | 0.005 | 0.003 | 0.000 | 0.003 | 0.000 | 0.000 | 0.000 | 0.000 | 0.001 | 360 | 7.41 |
| 17.2 | 0.690 | 0.000 | 0.002 | 0.045 | 0.033 | 0.015 | 0.000 | 0.020 | 0.001 | 0.000 | 0.001 | 0.000 | 0.007 | 766 | 15.8 |
| 17.4 | 1.113 | 0.000 | 0.003 | 0.062 | 0.065 | 0.020 | 0.001 | 0.037 | 0.001 | 0.001 | 0.002 | 0.000 | 0.010 | 1020 | 21.1 |
| 17.6 | 0.782 | 0.000 | 0.004 | 0.038 | 0.049 | 0.011 | 0.000 | 0.030 | 0.001 | 0.001 | 0.002 | 0.000 | 0.007 | 909 | 18.9 |
| 17.8 | 0.390 | 0.000 | 0.008 | 0.016 | 0.021 | 0.005 | 0.000 | 0.017 | 0.000 | 0.001 | 0.002 | 0.000 | 0.003 | 633 | 13.4 |
| 18.0 | 0.290 | 0.000 | 0.015 | 0.009 | 0.011 | 0.003 | 0.000 | 0.018 | 0.000 | 0.000 | 0.001 | 0.000 | 0.002 | 455 | 9.85 |
| 18.2 | 0.313 | 0.000 | 0.022 | 0.007 | 0.009 | 0.002 | 0.001 | 0.024 | 0.000 | 0.001 | 0.001 | 0.000 | 0.001 | 385 | 8.48 |
| 18.4 | 0.269 | 0.000 | 0.023 | 0.005 | 0.006 | 0.002 | 0.001 | 0.021 | 0.000 | 0.001 | 0.000 | 0.000 | 0.001 | 306 | 6.8 |
| 18.6 | 0.122 | 0.000 | 0.011 | 0.002 | 0.002 | 0.001 | 0.000 | 0.008 | 0.000 | 0.001 | 0.000 | 0.000 | 0.000 | 183 | 4.08 |
| 18.8 | 0.021 | 0.000 | 0.002 | 0.000 | 0.000 | 0.000 | 0.000 | 0.001 | 0.000 | 0.000 | 0.000 | 0.000 | 0.000 | 73.4 | 1.65 |
| 19.0 | 0.001 | 0.000 | 0.000 | 0.000 | 0.000 | 0.000 | 0.000 | 0.000 | 0.000 | 0.000 | 0.000 | 0.000 | 0.000 | 18.7 | 0.42 |
| 33.0 | 0.000 | 0.000 | 0.000 | 0.000 | 0.000 | 0.000 | 0.019 | 0.000 | 0.000 | 0.000 | 0.000 | 0.000 | 0.000 | 181 | 10.9 |
| 33.2 | 0.000 | 0.000 | 0.000 | 0.004 | 0.000 | 0.000 | 0.201 | 0.000 | 0.000 | 0.000 | 0.000 | 0.000 | 0.000 | 507 | 28.2 |
| 33.4 | 0.000 | 0.000 | 0.000 | 0.028 | 0.000 | 0.000 | 0.490 | 0.000 | 0.000 | 0.000 | 0.000 | 0.000 | 0.000 | 1020 | 44.3 |
| 33.6 | 0.002 | 0.001 | 0.000 | 0.363 | 0.000 | 0.000 | 0.275 | 0.000 | 0.000 | 0.000 | 0.000 | 0.000 | 0.000 | 1870 | 50.3 |
| 33.8 | 0.010 | 0.006 | 0.000 | 1.846 | 0.000 | 0.000 | 0.041 | 0.000 | 0.000 | 0.000 | 0.000 | 0.000 | 0.000 | 3090 | 54.7 |
| 34.0 | 0.016 | 0.007 | 0.000 | 2.508 | 0.000 | 0.000 | 0.011 | 0.000 | 0.000 | 0.000 | 0.000 | 0.000 | 0.000 | 3920 | 59.5 |

The peaks at 1.5 keV are below. A peak's place in LAK is the energy that has the same share of the electrons above it.

| Phase | Binding energy (eV) | In LAK (eV) | Height (b/eV per atom) | Made of |
| --- | --- | --- | --- | --- |
| F3-13 | 5.4 ± <0.1 | 5.4 | 1400 | Hg d 99% |
| F3-13 | 14.7 ± 0.3 | 15.0 | 1400 | Sr p 94% |
| F3-13 | 15.4 ± 0.2 | 15.6 | 1280 | Pb d 92% |
| F3-13 | 17.4 ± 0.5 | 17.9 | 1020 | O s 88% |

### Sr5Ti9Hg3PbO27, polymorph F3, ordering F3-1

In r²SCAN, on a 5×4×3 mesh, the highest filled level is at 5.3162 eV. The settings and the last cycles are below, and then, as a sample of VASP's projections, those of the highest filled band at the first k-point. The atoms are 27 O, 9 Ti, 5 Sr, 3 Hg, 1 Pb, in that order.

```
ENCUT = 500
ISMEAR = 0
SIGMA = 0.03
METAGGA = R2SCAN
LORBIT = 1
RWIGS = 0.85 1.45 1.45 1.32 1.45

       N       E                     dE             d eps       ncg     rms          rms(c)
DAV:   8    -0.732065615289E+03   -0.62411E-04   -0.68658E-04 23456   0.158E-01    0.643E-02
DAV:   9    -0.732065613668E+03    0.16205E-05   -0.61857E-05 11904   0.757E-02
   1 F= -.73206561E+03 E0= -.73206561E+03  d E =-.346904E-19

band   198 # energy    4.99689661 # occ.  2.00000000
ion      s     py     pz     px    dxy    dyz    dz2    dxz  x2-y2  fy3x2   fxyz   fyz2    fz3   fxz2   fzx2    fx3    tot
    1  0.000  0.061  0.001  0.005  0.000  0.000  0.000  0.000  0.000  0.000  0.000  0.000  0.000  0.000  0.000  0.000  0.067
    2  0.000  0.000  0.000  0.031  0.000  0.000  0.000  0.000  0.000  0.000  0.000  0.000  0.000  0.000  0.000  0.000  0.031
    3  0.001  0.096  0.012  0.040  0.000  0.000  0.000  0.000  0.000  0.000  0.000  0.000  0.000  0.000  0.000  0.000  0.148
    4  0.000  0.000  0.001  0.007  0.000  0.000  0.000  0.000  0.000  0.000  0.000  0.000  0.000  0.000  0.000  0.000  0.009
    5  0.000  0.001  0.001  0.000  0.000  0.000  0.000  0.000  0.000  0.000  0.000  0.000  0.000  0.000  0.000  0.000  0.002
    6  0.000  0.011  0.002  0.009  0.000  0.000  0.000  0.000  0.000  0.000  0.000  0.000  0.000  0.000  0.000  0.000  0.023
    7  0.000  0.000  0.001  0.000  0.000  0.000  0.000  0.000  0.000  0.000  0.000  0.000  0.000  0.000  0.000  0.000  0.001
    8  0.000  0.001  0.007  0.001  0.000  0.000  0.000  0.000  0.000  0.000  0.000  0.000  0.000  0.000  0.000  0.000  0.009
    9  0.000  0.002  0.011  0.005  0.000  0.000  0.000  0.000  0.000  0.000  0.000  0.000  0.000  0.000  0.000  0.000  0.018
   10  0.000  0.001  0.003  0.003  0.000  0.000  0.000  0.000  0.000  0.000  0.000  0.000  0.000  0.000  0.000  0.000  0.007
   11  0.000  0.001  0.007  0.000  0.000  0.000  0.000  0.000  0.000  0.000  0.000  0.000  0.000  0.000  0.000  0.000  0.008
   12  0.000  0.000  0.008  0.001  0.000  0.000  0.000  0.000  0.000  0.000  0.000  0.000  0.000  0.000  0.000  0.000  0.010
   13  0.000  0.001  0.003  0.000  0.000  0.000  0.000  0.000  0.000  0.000  0.000  0.000  0.000  0.000  0.000  0.000  0.004
   14  0.000  0.000  0.001  0.008  0.000  0.000  0.000  0.000  0.000  0.000  0.000  0.000  0.000  0.000  0.000  0.000  0.009
   15  0.000  0.004  0.004  0.001  0.000  0.000  0.000  0.000  0.000  0.000  0.000  0.000  0.000  0.000  0.000  0.000  0.009
   16  0.000  0.005  0.030  0.014  0.000  0.000  0.000  0.000  0.000  0.000  0.000  0.000  0.000  0.000  0.000  0.000  0.050
   17  0.000  0.000  0.001  0.005  0.000  0.000  0.000  0.000  0.000  0.000  0.000  0.000  0.000  0.000  0.000  0.000  0.006
   18  0.000  0.008  0.000  0.003  0.000  0.000  0.000  0.000  0.000  0.000  0.000  0.000  0.000  0.000  0.000  0.000  0.011
   19  0.000  0.001  0.000  0.001  0.000  0.000  0.000  0.000  0.000  0.000  0.000  0.000  0.000  0.000  0.000  0.000  0.002
   20  0.000  0.000  0.000  0.000  0.000  0.000  0.000  0.000  0.000  0.000  0.000  0.000  0.000  0.000  0.000  0.000  0.000
   21  0.000  0.021  0.000  0.001  0.000  0.000  0.000  0.000  0.000  0.000  0.000  0.000  0.000  0.000  0.000  0.000  0.022
   22  0.000  0.007  0.008  0.028  0.000  0.000  0.000  0.000  0.000  0.000  0.000  0.000  0.000  0.000  0.000  0.000  0.044
   23  0.000  0.002  0.020  0.008  0.000  0.000  0.000  0.000  0.000  0.000  0.000  0.000  0.000  0.000  0.000  0.000  0.031
   24  0.000  0.002  0.005  0.000  0.000  0.000  0.000  0.000  0.000  0.000  0.000  0.000  0.000  0.000  0.000  0.000  0.007
   25  0.000  0.000  0.020  0.017  0.000  0.000  0.000  0.000  0.000  0.000  0.000  0.000  0.000  0.000  0.000  0.000  0.038
   26  0.000  0.000  0.004  0.002  0.000  0.000  0.000  0.000  0.000  0.000  0.000  0.000  0.000  0.000  0.000  0.000  0.006
   27  0.000  0.011  0.009  0.002  0.000  0.000  0.000  0.000  0.000  0.000  0.000  0.000  0.000  0.000  0.000  0.000  0.022
   28  0.000  0.000  0.000  0.000  0.000  0.000  0.000  0.000  0.000  0.000  0.000  0.000  0.000  0.000  0.001  0.000  0.002
   29  0.001  0.000  0.000  0.000  0.000  0.001  0.000  0.000  0.000  0.000  0.000  0.000  0.000  0.000  0.000  0.000  0.003
   30  0.001  0.000  0.000  0.000  0.000  0.005  0.000  0.004  0.005  0.000  0.000  0.000  0.000  0.000  0.001  0.000  0.017
   31  0.000  0.000  0.000  0.000  0.001  0.001  0.001  0.000  0.000  0.000  0.001  0.000  0.000  0.000  0.000  0.000  0.005
   32  0.000  0.000  0.000  0.000  0.002  0.000  0.007  0.000  0.001  0.001  0.000  0.001  0.000  0.000  0.000  0.001  0.014
   33  0.000  0.000  0.000  0.000  0.000  0.002  0.001  0.000  0.000  0.000  0.000  0.000  0.000  0.000  0.000  0.000  0.004
   34  0.000  0.000  0.000  0.000  0.000  0.000  0.001  0.000  0.000  0.001  0.000  0.000  0.000  0.000  0.000  0.001  0.004
   35  0.000  0.000  0.000  0.000  0.000  0.000  0.001  0.000  0.001  0.000  0.000  0.000  0.000  0.000  0.000  0.000  0.003
   36  0.000  0.000  0.000  0.000  0.000  0.000  0.000  0.000  0.000  0.000  0.000  0.000  0.000  0.000  0.000  0.000  0.002
   37  0.000  0.000  0.000  0.000  0.000  0.000  0.000  0.000  0.000  0.000  0.000  0.000  0.000  0.000  0.000  0.000  0.001
   38  0.000  0.000  0.000  0.000  0.000  0.000  0.000  0.000  0.000  0.000  0.000  0.000  0.000  0.000  0.000  0.000  0.000
   39  0.000  0.000  0.000  0.000  0.000  0.000  0.000  0.000  0.000  0.000  0.000  0.000  0.000  0.000  0.000  0.000  0.001
   40  0.000  0.000  0.000  0.000  0.000  0.000  0.001  0.000  0.000  0.000  0.000  0.000  0.000  0.000  0.000  0.000  0.002
   41  0.000  0.000  0.000  0.000  0.000  0.000  0.000  0.000  0.000  0.000  0.000  0.000  0.000  0.000  0.000  0.000  0.001
   42  0.002  0.000  0.000  0.000  0.008  0.003  0.009  0.000  0.003  0.000  0.000  0.000  0.000  0.000  0.000  0.000  0.026
   43  0.002  0.000  0.000  0.000  0.000  0.000  0.000  0.000  0.000  0.000  0.000  0.000  0.000  0.000  0.000  0.000  0.004
   44  0.002  0.000  0.000  0.000  0.007  0.000  0.002  0.000  0.006  0.000  0.000  0.000  0.000  0.000  0.000  0.000  0.017
   45  0.079  0.000  0.001  0.001  0.000  0.000  0.001  0.000  0.001  0.000  0.000  0.000  0.000  0.000  0.000  0.001  0.083
tot    0.091  0.240  0.163  0.194  0.020  0.012  0.024  0.007  0.017  0.003  0.002  0.002  0.001  0.001  0.003  0.004  0.783
```

In LAK, on a 5×4×3 mesh, the highest filled level is at 5.5199 eV. The settings and the last cycles are below, and then, as a sample of VASP's projections, those of the highest filled band at the first k-point. The atoms are 27 O, 9 Ti, 5 Sr, 3 Hg, 1 Pb, in that order.

```
ENCUT = 500
ISMEAR = 0
SIGMA = 0.03
METAGGA = LAK
LORBIT = 1
RWIGS = 0.85 1.45 1.45 1.32 1.45

       N       E                     dE             d eps       ncg     rms          rms(c)
DAV:  10     0.138996420620E+02    0.19036E-03   -0.16263E-04 13248   0.103E-01    0.106E-01
DAV:  11     0.138996782081E+02    0.36146E-04   -0.85371E-05 12464   0.778E-02
   1 F= 0.13899678E+02 E0= 0.13899678E+02  d E =-.380078E-38

band   198 # energy    5.20947137 # occ.  2.00000000
ion      s     py     pz     px    dxy    dyz    dz2    dxz  x2-y2  fy3x2   fxyz   fyz2    fz3   fxz2   fzx2    fx3    tot
    1  0.000  0.057  0.001  0.007  0.000  0.000  0.000  0.000  0.000  0.000  0.000  0.000  0.000  0.000  0.000  0.000  0.066
    2  0.000  0.000  0.000  0.028  0.000  0.000  0.000  0.000  0.000  0.000  0.000  0.000  0.000  0.000  0.000  0.000  0.028
    3  0.001  0.093  0.015  0.041  0.000  0.000  0.000  0.000  0.000  0.000  0.000  0.000  0.000  0.000  0.000  0.000  0.150
    4  0.000  0.000  0.002  0.009  0.000  0.000  0.000  0.000  0.000  0.000  0.000  0.000  0.000  0.000  0.000  0.000  0.011
    5  0.000  0.001  0.001  0.000  0.000  0.000  0.000  0.000  0.000  0.000  0.000  0.000  0.000  0.000  0.000  0.000  0.002
    6  0.000  0.012  0.005  0.013  0.000  0.000  0.000  0.000  0.000  0.000  0.000  0.000  0.000  0.000  0.000  0.000  0.029
    7  0.000  0.000  0.002  0.000  0.000  0.000  0.000  0.000  0.000  0.000  0.000  0.000  0.000  0.000  0.000  0.000  0.002
    8  0.000  0.001  0.005  0.001  0.000  0.000  0.000  0.000  0.000  0.000  0.000  0.000  0.000  0.000  0.000  0.000  0.007
    9  0.000  0.001  0.014  0.008  0.000  0.000  0.000  0.000  0.000  0.000  0.000  0.000  0.000  0.000  0.000  0.000  0.023
   10  0.000  0.001  0.005  0.005  0.000  0.000  0.000  0.000  0.000  0.000  0.000  0.000  0.000  0.000  0.000  0.000  0.011
   11  0.000  0.000  0.006  0.000  0.000  0.000  0.000  0.000  0.000  0.000  0.000  0.000  0.000  0.000  0.000  0.000  0.006
   12  0.000  0.000  0.009  0.002  0.000  0.000  0.000  0.000  0.000  0.000  0.000  0.000  0.000  0.000  0.000  0.000  0.012
   13  0.000  0.000  0.005  0.000  0.000  0.000  0.000  0.000  0.000  0.000  0.000  0.000  0.000  0.000  0.000  0.000  0.005
   14  0.000  0.000  0.001  0.007  0.000  0.000  0.000  0.000  0.000  0.000  0.000  0.000  0.000  0.000  0.000  0.000  0.007
   15  0.000  0.004  0.001  0.000  0.000  0.000  0.000  0.000  0.000  0.000  0.000  0.000  0.000  0.000  0.000  0.000  0.006
   16  0.000  0.005  0.032  0.013  0.000  0.000  0.000  0.000  0.000  0.000  0.000  0.000  0.000  0.000  0.000  0.000  0.050
   17  0.000  0.000  0.001  0.004  0.000  0.000  0.000  0.000  0.000  0.000  0.000  0.000  0.000  0.000  0.000  0.000  0.005
   18  0.000  0.006  0.000  0.003  0.000  0.000  0.000  0.000  0.000  0.000  0.000  0.000  0.000  0.000  0.000  0.000  0.009
   19  0.000  0.001  0.000  0.000  0.000  0.000  0.000  0.000  0.000  0.000  0.000  0.000  0.000  0.000  0.000  0.000  0.002
   20  0.000  0.000  0.000  0.000  0.000  0.000  0.000  0.000  0.000  0.000  0.000  0.000  0.000  0.000  0.000  0.000  0.000
   21  0.000  0.018  0.000  0.000  0.000  0.000  0.000  0.000  0.000  0.000  0.000  0.000  0.000  0.000  0.000  0.000  0.018
   22  0.000  0.006  0.009  0.029  0.000  0.000  0.000  0.000  0.000  0.000  0.000  0.000  0.000  0.000  0.000  0.000  0.044
   23  0.000  0.002  0.018  0.008  0.000  0.000  0.000  0.000  0.000  0.000  0.000  0.000  0.000  0.000  0.000  0.000  0.029
   24  0.000  0.002  0.004  0.000  0.000  0.000  0.000  0.000  0.000  0.000  0.000  0.000  0.000  0.000  0.000  0.000  0.006
   25  0.000  0.000  0.023  0.021  0.000  0.000  0.000  0.000  0.000  0.000  0.000  0.000  0.000  0.000  0.000  0.000  0.045
   26  0.000  0.000  0.003  0.001  0.000  0.000  0.000  0.000  0.000  0.000  0.000  0.000  0.000  0.000  0.000  0.000  0.005
   27  0.000  0.009  0.011  0.003  0.000  0.000  0.000  0.000  0.000  0.000  0.000  0.000  0.000  0.000  0.000  0.000  0.023
   28  0.000  0.000  0.000  0.000  0.000  0.000  0.000  0.000  0.000  0.000  0.000  0.000  0.000  0.000  0.001  0.000  0.002
   29  0.001  0.000  0.000  0.000  0.000  0.001  0.000  0.000  0.000  0.000  0.000  0.000  0.000  0.000  0.000  0.000  0.002
   30  0.001  0.000  0.000  0.000  0.000  0.005  0.000  0.004  0.005  0.000  0.000  0.000  0.000  0.000  0.001  0.000  0.016
   31  0.000  0.000  0.000  0.000  0.001  0.001  0.001  0.000  0.000  0.000  0.001  0.000  0.000  0.000  0.000  0.000  0.004
   32  0.000  0.000  0.000  0.000  0.002  0.000  0.007  0.000  0.001  0.001  0.000  0.001  0.000  0.000  0.000  0.001  0.013
   33  0.000  0.000  0.000  0.000  0.000  0.001  0.001  0.000  0.000  0.000  0.000  0.000  0.000  0.000  0.000  0.000  0.004
   34  0.000  0.000  0.000  0.000  0.000  0.000  0.001  0.000  0.000  0.001  0.000  0.000  0.000  0.000  0.000  0.001  0.004
   35  0.000  0.000  0.000  0.000  0.000  0.000  0.001  0.000  0.001  0.000  0.000  0.000  0.000  0.000  0.000  0.000  0.003
   36  0.000  0.000  0.000  0.000  0.000  0.000  0.000  0.000  0.000  0.000  0.000  0.000  0.000  0.000  0.000  0.000  0.002
   37  0.000  0.000  0.000  0.000  0.000  0.000  0.000  0.000  0.000  0.000  0.000  0.000  0.000  0.000  0.000  0.000  0.001
   38  0.000  0.000  0.000  0.000  0.000  0.000  0.000  0.000  0.000  0.000  0.000  0.000  0.000  0.000  0.000  0.000  0.001
   39  0.000  0.000  0.000  0.000  0.000  0.000  0.000  0.000  0.000  0.000  0.000  0.000  0.000  0.000  0.000  0.000  0.001
   40  0.000  0.000  0.000  0.000  0.000  0.000  0.000  0.000  0.000  0.000  0.000  0.000  0.000  0.000  0.000  0.000  0.002
   41  0.000  0.000  0.000  0.000  0.000  0.000  0.000  0.000  0.000  0.000  0.000  0.000  0.000  0.000  0.000  0.000  0.001
   42  0.001  0.000  0.000  0.000  0.006  0.002  0.008  0.000  0.002  0.000  0.000  0.000  0.000  0.000  0.000  0.000  0.020
   43  0.002  0.000  0.000  0.000  0.000  0.000  0.000  0.000  0.000  0.000  0.000  0.000  0.000  0.000  0.000  0.000  0.003
   44  0.002  0.000  0.000  0.000  0.006  0.000  0.001  0.000  0.006  0.000  0.000  0.000  0.000  0.000  0.000  0.000  0.016
   45  0.076  0.000  0.001  0.001  0.000  0.000  0.000  0.000  0.001  0.000  0.000  0.000  0.000  0.000  0.000  0.001  0.080
tot    0.087  0.224  0.176  0.207  0.016  0.010  0.020  0.007  0.016  0.002  0.002  0.002  0.001  0.001  0.003  0.004  0.778
```

The filled states of r²SCAN, per eV and atom, summed from VASP's projections with a Gaussian of standard deviation 0.15 eV, and the two spectra in barns per eV and atom, are below. Rows with next to no filled states are left out.

| Binding energy (eV) | O s | O p | Ti s | Ti p | Ti d | Ti f | Sr s | Sr p | Sr d | Hg s | Hg d | Pb s | Pb d | At 1.5 keV | At 6 keV |
| --- | --- | --- | --- | --- | --- | --- | --- | --- | --- | --- | --- | --- | --- | --- | --- |
| -0.4 | 0.000 | 0.001 | 0.000 | 0.000 | 0.000 | 0.000 | 0.000 | 0.000 | 0.000 | 0.000 | 0.000 | 0.000 | 0.000 | 3.59 | 0.154 |
| -0.2 | 0.000 | 0.012 | 0.000 | 0.000 | 0.001 | 0.000 | 0.000 | 0.000 | 0.000 | 0.000 | 0.001 | 0.002 | 0.000 | 14.1 | 0.564 |
| 0.0 | 0.000 | 0.080 | 0.000 | 0.000 | 0.003 | 0.001 | 0.000 | 0.000 | 0.000 | 0.001 | 0.004 | 0.009 | 0.000 | 36.7 | 1.35 |
| 0.2 | 0.000 | 0.220 | 0.000 | 0.001 | 0.006 | 0.003 | 0.000 | 0.000 | 0.001 | 0.002 | 0.011 | 0.011 | 0.000 | 69.4 | 2.34 |
| 0.4 | 0.001 | 0.354 | 0.001 | 0.003 | 0.010 | 0.007 | 0.000 | 0.001 | 0.003 | 0.003 | 0.019 | 0.007 | 0.000 | 105 | 3.27 |
| 0.6 | 0.001 | 0.472 | 0.001 | 0.005 | 0.016 | 0.014 | 0.000 | 0.002 | 0.004 | 0.004 | 0.026 | 0.004 | 0.000 | 136 | 3.99 |
| 0.8 | 0.002 | 0.582 | 0.001 | 0.010 | 0.025 | 0.023 | 0.000 | 0.003 | 0.005 | 0.003 | 0.028 | 0.003 | 0.001 | 156 | 4.37 |
| 1.0 | 0.003 | 0.637 | 0.002 | 0.013 | 0.034 | 0.029 | 0.000 | 0.003 | 0.007 | 0.003 | 0.027 | 0.002 | 0.001 | 163 | 4.44 |
| 1.2 | 0.003 | 0.600 | 0.002 | 0.015 | 0.039 | 0.028 | 0.000 | 0.003 | 0.007 | 0.003 | 0.024 | 0.002 | 0.001 | 160 | 4.3 |
| 1.4 | 0.003 | 0.523 | 0.002 | 0.015 | 0.041 | 0.024 | 0.001 | 0.003 | 0.006 | 0.003 | 0.022 | 0.002 | 0.001 | 151 | 4.1 |
| 1.6 | 0.003 | 0.442 | 0.002 | 0.016 | 0.040 | 0.020 | 0.001 | 0.003 | 0.006 | 0.003 | 0.021 | 0.002 | 0.001 | 144 | 4.01 |
| 1.8 | 0.003 | 0.397 | 0.003 | 0.019 | 0.042 | 0.018 | 0.001 | 0.003 | 0.005 | 0.003 | 0.022 | 0.002 | 0.001 | 145 | 4.13 |
| 2.0 | 0.003 | 0.376 | 0.004 | 0.023 | 0.047 | 0.016 | 0.001 | 0.004 | 0.005 | 0.003 | 0.024 | 0.002 | 0.001 | 153 | 4.45 |
| 2.2 | 0.003 | 0.362 | 0.005 | 0.026 | 0.053 | 0.015 | 0.001 | 0.004 | 0.005 | 0.003 | 0.028 | 0.002 | 0.001 | 166 | 4.9 |
| 2.4 | 0.003 | 0.362 | 0.006 | 0.029 | 0.061 | 0.013 | 0.001 | 0.004 | 0.006 | 0.002 | 0.033 | 0.002 | 0.001 | 179 | 5.31 |
| 2.6 | 0.003 | 0.355 | 0.007 | 0.031 | 0.066 | 0.011 | 0.001 | 0.005 | 0.006 | 0.002 | 0.034 | 0.001 | 0.001 | 187 | 5.49 |
| 2.8 | 0.003 | 0.374 | 0.008 | 0.038 | 0.074 | 0.010 | 0.001 | 0.006 | 0.006 | 0.001 | 0.031 | 0.001 | 0.001 | 193 | 5.52 |
| 3.0 | 0.003 | 0.430 | 0.009 | 0.049 | 0.090 | 0.010 | 0.001 | 0.007 | 0.008 | 0.001 | 0.029 | 0.001 | 0.001 | 200 | 5.6 |
| 3.2 | 0.003 | 0.448 | 0.010 | 0.051 | 0.106 | 0.009 | 0.001 | 0.008 | 0.008 | 0.002 | 0.030 | 0.001 | 0.001 | 207 | 5.81 |
| 3.4 | 0.003 | 0.416 | 0.012 | 0.042 | 0.117 | 0.008 | 0.002 | 0.007 | 0.006 | 0.002 | 0.032 | 0.001 | 0.000 | 211 | 6.1 |
| 3.6 | 0.003 | 0.389 | 0.014 | 0.034 | 0.129 | 0.007 | 0.002 | 0.006 | 0.004 | 0.002 | 0.035 | 0.001 | 0.000 | 215 | 6.41 |
| 3.8 | 0.002 | 0.376 | 0.016 | 0.028 | 0.145 | 0.006 | 0.002 | 0.005 | 0.003 | 0.003 | 0.037 | 0.001 | 0.000 | 221 | 6.78 |
| 4.0 | 0.002 | 0.375 | 0.021 | 0.022 | 0.165 | 0.004 | 0.002 | 0.004 | 0.003 | 0.004 | 0.041 | 0.001 | 0.000 | 233 | 7.34 |
| 4.2 | 0.002 | 0.397 | 0.032 | 0.017 | 0.190 | 0.004 | 0.002 | 0.003 | 0.003 | 0.006 | 0.046 | 0.001 | 0.000 | 249 | 8.1 |
| 4.4 | 0.002 | 0.381 | 0.048 | 0.013 | 0.173 | 0.003 | 0.001 | 0.002 | 0.002 | 0.009 | 0.049 | 0.000 | 0.000 | 259 | 8.85 |
| 4.6 | 0.002 | 0.245 | 0.037 | 0.007 | 0.095 | 0.002 | 0.001 | 0.001 | 0.002 | 0.015 | 0.055 | 0.000 | 0.000 | 266 | 9.66 |
| 4.8 | 0.001 | 0.100 | 0.011 | 0.003 | 0.033 | 0.001 | 0.000 | 0.001 | 0.001 | 0.015 | 0.065 | 0.000 | 0.000 | 328 | 12.3 |
| 5.0 | 0.001 | 0.031 | 0.002 | 0.001 | 0.009 | 0.000 | 0.000 | 0.000 | 0.000 | 0.006 | 0.107 | 0.000 | 0.000 | 561 | 21.2 |
| 5.2 | 0.001 | 0.033 | 0.001 | 0.001 | 0.008 | 0.000 | 0.000 | 0.000 | 0.000 | 0.002 | 0.324 | 0.001 | 0.000 | 981 | 37 |
| 5.4 | 0.002 | 0.062 | 0.003 | 0.003 | 0.014 | 0.001 | 0.000 | 0.001 | 0.000 | 0.003 | 0.509 | 0.002 | 0.000 | 1330 | 50.1 |
| 5.6 | 0.002 | 0.075 | 0.003 | 0.004 | 0.016 | 0.001 | 0.000 | 0.001 | 0.000 | 0.003 | 0.470 | 0.003 | 0.000 | 1370 | 51.5 |
| 5.8 | 0.002 | 0.077 | 0.004 | 0.004 | 0.015 | 0.001 | 0.000 | 0.001 | 0.000 | 0.004 | 0.376 | 0.003 | 0.000 | 1140 | 42.8 |
| 6.0 | 0.002 | 0.060 | 0.003 | 0.003 | 0.011 | 0.001 | 0.000 | 0.000 | 0.000 | 0.004 | 0.234 | 0.002 | 0.000 | 805 | 30.3 |
| 6.2 | 0.002 | 0.051 | 0.001 | 0.002 | 0.007 | 0.000 | 0.000 | 0.000 | 0.000 | 0.004 | 0.149 | 0.002 | 0.000 | 489 | 18.4 |
| 6.4 | 0.001 | 0.019 | 0.000 | 0.001 | 0.003 | 0.000 | 0.000 | 0.000 | 0.000 | 0.002 | 0.052 | 0.001 | 0.000 | 238 | 8.99 |
| 6.6 | 0.000 | 0.002 | 0.000 | 0.000 | 0.000 | 0.000 | 0.000 | 0.000 | 0.000 | 0.000 | 0.004 | 0.001 | 0.000 | 84.7 | 3.32 |
| 6.8 | 0.000 | 0.003 | 0.000 | 0.000 | 0.001 | 0.000 | 0.000 | 0.000 | 0.000 | 0.000 | 0.001 | 0.008 | 0.000 | 32.8 | 1.62 |
| 7.0 | 0.001 | 0.011 | 0.000 | 0.000 | 0.002 | 0.000 | 0.000 | 0.000 | 0.000 | 0.000 | 0.004 | 0.028 | 0.000 | 32 | 1.92 |
| 7.2 | 0.002 | 0.013 | 0.000 | 0.000 | 0.003 | 0.000 | 0.000 | 0.000 | 0.000 | 0.000 | 0.004 | 0.034 | 0.000 | 33.6 | 2.06 |
| 7.4 | 0.001 | 0.006 | 0.000 | 0.000 | 0.001 | 0.000 | 0.000 | 0.000 | 0.000 | 0.000 | 0.002 | 0.017 | 0.000 | 22.9 | 1.41 |
| 7.6 | 0.000 | 0.001 | 0.000 | 0.000 | 0.000 | 0.000 | 0.000 | 0.000 | 0.000 | 0.000 | 0.000 | 0.002 | 0.000 | 9.47 | 0.585 |
| 14.0 | 0.000 | 0.000 | 0.000 | 0.000 | 0.000 | 0.000 | 0.000 | 0.000 | 0.000 | 0.000 | 0.000 | 0.000 | 0.000 | 40.2 | 1.21 |
| 14.2 | 0.002 | 0.000 | 0.000 | 0.000 | 0.000 | 0.000 | 0.000 | 0.020 | 0.000 | 0.000 | 0.000 | 0.000 | 0.000 | 195 | 5.85 |
| 14.4 | 0.023 | 0.001 | 0.001 | 0.001 | 0.001 | 0.000 | 0.000 | 0.209 | 0.000 | 0.000 | 0.000 | 0.000 | 0.000 | 581 | 17.5 |
| 14.6 | 0.061 | 0.002 | 0.002 | 0.002 | 0.002 | 0.002 | 0.000 | 0.668 | 0.000 | 0.000 | 0.000 | 0.000 | 0.002 | 1110 | 33.7 |
| 14.8 | 0.062 | 0.004 | 0.001 | 0.002 | 0.003 | 0.002 | 0.000 | 0.992 | 0.000 | 0.000 | 0.000 | 0.000 | 0.005 | 1430 | 43.9 |
| 15.0 | 0.030 | 0.003 | 0.000 | 0.001 | 0.002 | 0.001 | 0.000 | 0.730 | 0.000 | 0.000 | 0.000 | 0.000 | 0.013 | 1390 | 44.6 |
| 15.2 | 0.010 | 0.001 | 0.000 | 0.000 | 0.001 | 0.000 | 0.000 | 0.192 | 0.000 | 0.000 | 0.000 | 0.000 | 0.141 | 1340 | 47.8 |
| 15.4 | 0.012 | 0.001 | 0.000 | 0.000 | 0.001 | 0.000 | 0.000 | 0.021 | 0.000 | 0.000 | 0.000 | 0.000 | 0.486 | 1390 | 53.5 |
| 15.6 | 0.007 | 0.000 | 0.000 | 0.000 | 0.000 | 0.000 | 0.000 | 0.005 | 0.000 | 0.000 | 0.000 | 0.000 | 0.346 | 1100 | 43.2 |
| 15.8 | 0.001 | 0.000 | 0.000 | 0.000 | 0.000 | 0.000 | 0.000 | 0.001 | 0.000 | 0.000 | 0.000 | 0.000 | 0.047 | 519 | 20.5 |
| 16.0 | 0.000 | 0.000 | 0.000 | 0.000 | 0.000 | 0.000 | 0.000 | 0.000 | 0.000 | 0.000 | 0.000 | 0.000 | 0.001 | 137 | 5.43 |
| 16.8 | 0.002 | 0.000 | 0.000 | 0.000 | 0.000 | 0.000 | 0.000 | 0.000 | 0.000 | 0.000 | 0.000 | 0.000 | 0.000 | 54.7 | 1.11 |
| 17.0 | 0.056 | 0.000 | 0.000 | 0.004 | 0.002 | 0.001 | 0.000 | 0.002 | 0.000 | 0.000 | 0.000 | 0.000 | 0.000 | 229 | 4.67 |
| 17.2 | 0.420 | 0.000 | 0.001 | 0.029 | 0.019 | 0.010 | 0.000 | 0.014 | 0.001 | 0.000 | 0.000 | 0.000 | 0.002 | 581 | 11.9 |
| 17.4 | 0.979 | 0.000 | 0.003 | 0.059 | 0.055 | 0.019 | 0.001 | 0.033 | 0.001 | 0.000 | 0.001 | 0.000 | 0.007 | 923 | 19 |
| 17.6 | 0.938 | 0.000 | 0.004 | 0.049 | 0.058 | 0.015 | 0.000 | 0.033 | 0.001 | 0.001 | 0.002 | 0.000 | 0.009 | 971 | 20.2 |
| 17.8 | 0.547 | 0.000 | 0.006 | 0.024 | 0.032 | 0.007 | 0.000 | 0.020 | 0.000 | 0.001 | 0.002 | 0.000 | 0.007 | 754 | 15.9 |
| 18.0 | 0.322 | 0.000 | 0.011 | 0.011 | 0.014 | 0.003 | 0.000 | 0.016 | 0.000 | 0.001 | 0.002 | 0.000 | 0.004 | 532 | 11.5 |
| 18.2 | 0.313 | 0.000 | 0.020 | 0.008 | 0.010 | 0.003 | 0.000 | 0.022 | 0.000 | 0.000 | 0.001 | 0.000 | 0.002 | 425 | 9.33 |
| 18.4 | 0.310 | 0.000 | 0.025 | 0.006 | 0.008 | 0.002 | 0.001 | 0.023 | 0.000 | 0.001 | 0.001 | 0.000 | 0.001 | 353 | 7.83 |
| 18.6 | 0.184 | 0.000 | 0.016 | 0.003 | 0.004 | 0.001 | 0.000 | 0.013 | 0.000 | 0.001 | 0.000 | 0.000 | 0.000 | 239 | 5.34 |
| 18.8 | 0.056 | 0.000 | 0.005 | 0.001 | 0.001 | 0.000 | 0.000 | 0.003 | 0.000 | 0.000 | 0.000 | 0.000 | 0.000 | 116 | 2.6 |
| 19.0 | 0.007 | 0.000 | 0.001 | 0.000 | 0.000 | 0.000 | 0.000 | 0.000 | 0.000 | 0.000 | 0.000 | 0.000 | 0.000 | 37.7 | 0.846 |
| 33.0 | 0.000 | 0.000 | 0.000 | 0.000 | 0.000 | 0.000 | 0.003 | 0.000 | 0.000 | 0.000 | 0.000 | 0.000 | 0.000 | 88.7 | 5.37 |
| 33.2 | 0.000 | 0.000 | 0.000 | 0.002 | 0.000 | 0.000 | 0.070 | 0.000 | 0.000 | 0.000 | 0.000 | 0.000 | 0.000 | 323 | 18.6 |
| 33.4 | 0.000 | 0.000 | 0.000 | 0.013 | 0.000 | 0.000 | 0.371 | 0.000 | 0.000 | 0.000 | 0.000 | 0.000 | 0.000 | 774 | 37.8 |
| 33.6 | 0.001 | 0.001 | 0.000 | 0.147 | 0.000 | 0.000 | 0.449 | 0.000 | 0.000 | 0.000 | 0.000 | 0.000 | 0.000 | 1490 | 49.9 |
| 33.8 | 0.006 | 0.004 | 0.000 | 1.140 | 0.000 | 0.000 | 0.122 | 0.000 | 0.000 | 0.000 | 0.000 | 0.000 | 0.000 | 2540 | 53.8 |
| 34.0 | 0.015 | 0.008 | 0.000 | 2.483 | 0.000 | 0.000 | 0.019 | 0.000 | 0.000 | 0.000 | 0.000 | 0.000 | 0.000 | 3360 | 56.3 |

The peaks at 1.5 keV are below. A peak's place in LAK is the energy that has the same share of the electrons above it.

| Phase | Binding energy (eV) | In LAK (eV) | Height (b/eV per atom) | Made of |
| --- | --- | --- | --- | --- |
| F3-1 | 5.5 ± <0.1 | 5.5 | 1390 | Hg d 99% |
| F3-1 | 14.9 ± 0.3 | 15.2 | 1440 | Sr p 87% |
| F3-1 | 17.5 ± 0.5 | 18.0 | 992 | O s 88% |

### SrTiO3, a competing phase

In r²SCAN, on a 6×6×6 mesh, the highest filled level is at 5.2444 eV. The settings and the last cycles are below, and then, as a sample of VASP's projections, those of the highest filled band at the first k-point. The atoms are 6 O, 2 Ti, 2 Sr, in that order.

```
ENCUT = 500
ISMEAR = 0
SIGMA = 0.03
METAGGA = R2SCAN
LORBIT = 1
RWIGS = 0.85 1.45 1.45

       N       E                     dE             d eps       ncg     rms          rms(c)
DAV:   6    -0.140752316294E+03    0.11493E-03   -0.44044E-04  6024   0.183E-01    0.847E-02
DAV:   7    -0.140752312421E+03    0.38727E-05   -0.64474E-05  4712   0.595E-02
   1 F= -.14075231E+03 E0= -.14075231E+03  d E =-.183379E-34

band    40 # energy    5.24437733 # occ.  2.00000000
ion      s     py     pz     px    dxy    dyz    dz2    dxz  x2-y2  fy3x2   fxyz   fyz2    fz3   fxz2   fzx2    fx3    tot
    1  0.000  0.087  0.003  0.025  0.000  0.000  0.000  0.000  0.000  0.000  0.000  0.000  0.000  0.000  0.000  0.000  0.116
    2  0.000  0.000  0.001  0.138  0.000  0.000  0.000  0.000  0.000  0.000  0.000  0.000  0.000  0.000  0.000  0.000  0.139
    3  0.000  0.000  0.001  0.138  0.000  0.000  0.000  0.000  0.000  0.000  0.000  0.000  0.000  0.000  0.000  0.000  0.139
    4  0.000  0.087  0.004  0.025  0.000  0.000  0.000  0.000  0.000  0.000  0.000  0.000  0.000  0.000  0.000  0.000  0.116
    5  0.000  0.094  0.000  0.021  0.000  0.000  0.000  0.000  0.000  0.000  0.000  0.000  0.000  0.000  0.000  0.000  0.115
    6  0.000  0.094  0.000  0.021  0.000  0.000  0.000  0.000  0.000  0.000  0.000  0.000  0.000  0.000  0.000  0.000  0.115
    7  0.001  0.000  0.000  0.000  0.000  0.000  0.001  0.000  0.000  0.000  0.000  0.000  0.000  0.000  0.000  0.000  0.003
    8  0.001  0.000  0.000  0.000  0.000  0.000  0.001  0.000  0.000  0.000  0.000  0.000  0.000  0.000  0.000  0.000  0.003
    9  0.000  0.000  0.000  0.000  0.000  0.000  0.001  0.000  0.000  0.000  0.000  0.000  0.000  0.000  0.000  0.003  0.004
   10  0.000  0.000  0.000  0.000  0.000  0.000  0.001  0.000  0.000  0.000  0.000  0.000  0.000  0.000  0.000  0.003  0.004
tot    0.002  0.362  0.009  0.367  0.000  0.000  0.005  0.000  0.000  0.001  0.000  0.000  0.000  0.000  0.000  0.006  0.753
```

In LAK, on a 6×6×6 mesh, the highest filled level is at 5.4437 eV. The settings and the last cycles are below, and then, as a sample of VASP's projections, those of the highest filled band at the first k-point. The atoms are 6 O, 2 Ti, 2 Sr, in that order.

```
ENCUT = 500
ISMEAR = 0
SIGMA = 0.03
METAGGA = LAK
LORBIT = 1
RWIGS = 0.85 1.45 1.45

       N       E                     dE             d eps       ncg     rms          rms(c)
DAV:  13    -0.400210191258E+02    0.14091E-04   -0.56057E-05  4176   0.622E-02    0.405E-02
DAV:  14    -0.400210228599E+02   -0.37341E-05   -0.59495E-06  2576   0.371E-02
   1 F= -.40021023E+02 E0= -.40021023E+02  d E =-.310182E-13

band    40 # energy    5.44372205 # occ.  2.00000000
ion      s     py     pz     px    dxy    dyz    dz2    dxz  x2-y2  fy3x2   fxyz   fyz2    fz3   fxz2   fzx2    fx3    tot
    1  0.000  0.086  0.005  0.021  0.000  0.000  0.000  0.000  0.000  0.000  0.000  0.000  0.000  0.000  0.000  0.000  0.112
    2  0.000  0.000  0.001  0.145  0.000  0.000  0.000  0.000  0.000  0.000  0.000  0.000  0.000  0.000  0.000  0.000  0.146
    3  0.000  0.000  0.001  0.145  0.000  0.000  0.000  0.000  0.000  0.000  0.000  0.000  0.000  0.000  0.000  0.000  0.146
    4  0.000  0.086  0.005  0.021  0.000  0.000  0.000  0.000  0.000  0.000  0.000  0.000  0.000  0.000  0.000  0.000  0.112
    5  0.000  0.093  0.000  0.017  0.000  0.000  0.000  0.000  0.000  0.000  0.000  0.000  0.000  0.000  0.000  0.000  0.110
    6  0.000  0.093  0.000  0.017  0.000  0.000  0.000  0.000  0.000  0.000  0.000  0.000  0.000  0.000  0.000  0.000  0.111
    7  0.001  0.000  0.000  0.000  0.000  0.000  0.001  0.000  0.000  0.000  0.000  0.000  0.000  0.000  0.000  0.000  0.003
    8  0.001  0.000  0.000  0.000  0.000  0.000  0.001  0.000  0.000  0.000  0.000  0.000  0.000  0.000  0.000  0.000  0.003
    9  0.000  0.000  0.000  0.000  0.000  0.000  0.001  0.000  0.000  0.000  0.000  0.000  0.000  0.000  0.000  0.003  0.004
   10  0.000  0.000  0.000  0.000  0.000  0.000  0.001  0.000  0.000  0.000  0.000  0.000  0.000  0.000  0.000  0.003  0.004
tot    0.002  0.358  0.012  0.367  0.000  0.000  0.004  0.000  0.000  0.001  0.000  0.000  0.000  0.000  0.000  0.006  0.750
```

The filled states of r²SCAN, per eV and atom, summed from VASP's projections with a Gaussian of standard deviation 0.15 eV, and the two spectra in barns per eV and atom, are below. Rows with next to no filled states are left out.

| Binding energy (eV) | O s | O p | Ti s | Ti p | Ti d | Ti f | Sr s | Sr p | Sr d | At 1.5 keV | At 6 keV |
| --- | --- | --- | --- | --- | --- | --- | --- | --- | --- | --- | --- |
| -0.4 | 0.000 | 0.001 | 0.000 | 0.000 | 0.000 | 0.000 | 0.000 | 0.000 | 0.000 | 1.43 | 0.0086 |
| -0.2 | 0.000 | 0.022 | 0.000 | 0.000 | 0.000 | 0.000 | 0.000 | 0.000 | 0.000 | 5.76 | 0.0364 |
| 0.0 | 0.000 | 0.141 | 0.000 | 0.000 | 0.000 | 0.001 | 0.000 | 0.000 | 0.002 | 14.9 | 0.101 |
| 0.2 | 0.000 | 0.291 | 0.000 | 0.001 | 0.001 | 0.003 | 0.000 | 0.001 | 0.004 | 27.9 | 0.211 |
| 0.4 | 0.001 | 0.378 | 0.000 | 0.004 | 0.005 | 0.010 | 0.000 | 0.002 | 0.005 | 44.1 | 0.38 |
| 0.6 | 0.002 | 0.533 | 0.000 | 0.010 | 0.014 | 0.023 | 0.000 | 0.003 | 0.008 | 64 | 0.614 |
| 0.8 | 0.003 | 0.679 | 0.001 | 0.017 | 0.030 | 0.036 | 0.000 | 0.005 | 0.011 | 83.5 | 0.866 |
| 1.0 | 0.004 | 0.780 | 0.002 | 0.020 | 0.043 | 0.042 | 0.001 | 0.007 | 0.014 | 93.5 | 1.04 |
| 1.2 | 0.004 | 0.651 | 0.002 | 0.017 | 0.037 | 0.035 | 0.001 | 0.007 | 0.012 | 89.2 | 1.07 |
| 1.4 | 0.003 | 0.473 | 0.002 | 0.015 | 0.026 | 0.025 | 0.001 | 0.007 | 0.008 | 78 | 1.03 |
| 1.6 | 0.003 | 0.380 | 0.004 | 0.016 | 0.023 | 0.019 | 0.002 | 0.006 | 0.007 | 69.2 | 1.01 |
| 1.8 | 0.004 | 0.364 | 0.008 | 0.023 | 0.026 | 0.020 | 0.002 | 0.004 | 0.007 | 62.5 | 0.959 |
| 2.0 | 0.002 | 0.269 | 0.005 | 0.015 | 0.030 | 0.014 | 0.001 | 0.003 | 0.007 | 54.3 | 0.822 |
| 2.2 | 0.001 | 0.246 | 0.004 | 0.010 | 0.045 | 0.009 | 0.001 | 0.003 | 0.007 | 49.8 | 0.721 |
| 2.4 | 0.001 | 0.225 | 0.005 | 0.014 | 0.047 | 0.008 | 0.000 | 0.003 | 0.006 | 59.1 | 0.845 |
| 2.6 | 0.001 | 0.317 | 0.006 | 0.027 | 0.064 | 0.007 | 0.001 | 0.006 | 0.011 | 91.4 | 1.32 |
| 2.8 | 0.002 | 0.673 | 0.007 | 0.083 | 0.121 | 0.012 | 0.001 | 0.014 | 0.023 | 134 | 1.96 |
| 3.0 | 0.002 | 0.709 | 0.008 | 0.091 | 0.146 | 0.013 | 0.002 | 0.018 | 0.021 | 152 | 2.29 |
| 3.2 | 0.002 | 0.500 | 0.007 | 0.053 | 0.142 | 0.009 | 0.002 | 0.016 | 0.011 | 141 | 2.25 |
| 3.4 | 0.002 | 0.464 | 0.011 | 0.042 | 0.159 | 0.008 | 0.002 | 0.016 | 0.008 | 124 | 2.11 |
| 3.6 | 0.002 | 0.376 | 0.013 | 0.028 | 0.141 | 0.005 | 0.003 | 0.012 | 0.005 | 111 | 1.99 |
| 3.8 | 0.002 | 0.399 | 0.017 | 0.023 | 0.179 | 0.005 | 0.005 | 0.008 | 0.005 | 105 | 1.97 |
| 4.0 | 0.001 | 0.406 | 0.024 | 0.021 | 0.197 | 0.003 | 0.005 | 0.006 | 0.005 | 105 | 2.11 |
| 4.2 | 0.001 | 0.417 | 0.047 | 0.014 | 0.204 | 0.002 | 0.004 | 0.003 | 0.005 | 105 | 2.33 |
| 4.4 | 0.001 | 0.373 | 0.069 | 0.008 | 0.161 | 0.001 | 0.003 | 0.002 | 0.004 | 88.6 | 2.17 |
| 4.6 | 0.001 | 0.138 | 0.032 | 0.002 | 0.052 | 0.000 | 0.001 | 0.000 | 0.001 | 53.2 | 1.4 |
| 4.8 | 0.000 | 0.016 | 0.004 | 0.000 | 0.005 | 0.000 | 0.000 | 0.000 | 0.000 | 20.3 | 0.56 |
| 5.0 | 0.000 | 0.001 | 0.000 | 0.000 | 0.000 | 0.000 | 0.000 | 0.000 | 0.000 | 4.67 | 0.134 |
| 14.2 | 0.002 | 0.000 | 0.000 | 0.000 | 0.000 | 0.000 | 0.000 | 0.014 | 0.000 | 234 | 7.01 |
| 14.4 | 0.026 | 0.000 | 0.001 | 0.001 | 0.001 | 0.001 | 0.000 | 0.216 | 0.000 | 808 | 24.2 |
| 14.6 | 0.101 | 0.002 | 0.003 | 0.003 | 0.003 | 0.003 | 0.000 | 0.961 | 0.000 | 1750 | 52.8 |
| 14.8 | 0.122 | 0.006 | 0.002 | 0.005 | 0.005 | 0.004 | 0.000 | 1.759 | 0.000 | 2460 | 74.3 |
| 15.0 | 0.057 | 0.007 | 0.001 | 0.002 | 0.004 | 0.002 | 0.000 | 1.581 | 0.000 | 2230 | 67.6 |
| 15.2 | 0.012 | 0.003 | 0.000 | 0.000 | 0.001 | 0.000 | 0.000 | 0.531 | 0.000 | 1280 | 39 |
| 15.4 | 0.001 | 0.000 | 0.000 | 0.000 | 0.000 | 0.000 | 0.000 | 0.061 | 0.000 | 458 | 14 |
| 15.6 | 0.000 | 0.000 | 0.000 | 0.000 | 0.000 | 0.000 | 0.000 | 0.002 | 0.000 | 100 | 3.05 |
| 16.6 | 0.001 | 0.000 | 0.000 | 0.000 | 0.000 | 0.000 | 0.000 | 0.000 | 0.000 | 38.7 | 0.78 |
| 16.8 | 0.025 | 0.000 | 0.000 | 0.002 | 0.001 | 0.001 | 0.000 | 0.001 | 0.000 | 197 | 3.97 |
| 17.0 | 0.318 | 0.000 | 0.000 | 0.023 | 0.012 | 0.008 | 0.000 | 0.015 | 0.001 | 581 | 11.8 |
| 17.2 | 1.117 | 0.001 | 0.002 | 0.070 | 0.062 | 0.022 | 0.001 | 0.064 | 0.002 | 1010 | 20.5 |
| 17.4 | 1.127 | 0.001 | 0.003 | 0.059 | 0.078 | 0.018 | 0.001 | 0.074 | 0.002 | 1040 | 21.2 |
| 17.6 | 0.372 | 0.000 | 0.004 | 0.018 | 0.025 | 0.005 | 0.000 | 0.029 | 0.001 | 697 | 14.4 |
| 17.8 | 0.192 | 0.000 | 0.009 | 0.008 | 0.007 | 0.002 | 0.000 | 0.021 | 0.001 | 421 | 8.96 |
| 18.0 | 0.252 | 0.000 | 0.017 | 0.008 | 0.007 | 0.002 | 0.000 | 0.032 | 0.001 | 366 | 8.06 |
| 18.2 | 0.323 | 0.000 | 0.028 | 0.007 | 0.008 | 0.002 | 0.001 | 0.041 | 0.000 | 367 | 8.21 |
| 18.4 | 0.243 | 0.000 | 0.023 | 0.003 | 0.005 | 0.001 | 0.001 | 0.030 | 0.000 | 286 | 6.43 |
| 18.6 | 0.062 | 0.000 | 0.006 | 0.001 | 0.002 | 0.000 | 0.000 | 0.008 | 0.000 | 147 | 3.32 |
| 18.8 | 0.004 | 0.000 | 0.000 | 0.000 | 0.000 | 0.000 | 0.000 | 0.001 | 0.000 | 46.3 | 1.05 |
| 33.0 | 0.000 | 0.000 | 0.000 | 0.000 | 0.000 | 0.000 | 0.001 | 0.000 | 0.000 | 120 | 6.21 |
| 33.2 | 0.000 | 0.000 | 0.000 | 0.005 | 0.000 | 0.000 | 0.048 | 0.000 | 0.000 | 601 | 27.5 |
| 33.4 | 0.000 | 0.000 | 0.000 | 0.116 | 0.000 | 0.000 | 0.504 | 0.000 | 0.000 | 1820 | 69.4 |
| 33.6 | 0.006 | 0.005 | 0.000 | 1.179 | 0.000 | 0.000 | 0.922 | 0.000 | 0.000 | 3470 | 104 |
| 33.8 | 0.019 | 0.010 | 0.000 | 2.930 | 0.000 | 0.000 | 0.340 | 0.000 | 0.000 | 4330 | 101 |
| 34.0 | 0.011 | 0.004 | 0.000 | 1.413 | 0.000 | 0.000 | 0.056 | 0.000 | 0.000 | 4230 | 82.6 |

The peaks at 1.5 keV are below. A peak's place in LAK is the energy that has the same share of the electrons above it.

| Phase | Binding energy (eV) | In LAK (eV) | Height (b/eV per atom) | Made of |
| --- | --- | --- | --- | --- |
| SrTiO3 | 1.0 ± <0.1 | 1.0 | 93.5 | O p 60%, Sr p 13%, Ti p 11% |
| SrTiO3 | 3.0 ± <0.1 | 3.0 | 152 | O p 33%, Ti p 27%, Sr p 21% |
| SrTiO3 | 14.9 ± 0.3 | 15.2 | 2470 | Sr p 96% |
| SrTiO3 | 17.3 ± 0.5 | 17.8 | 1090 | O s 88% |
| SrTiO3 | 33.8 | none | 4330 | Ti p 81%, Sr s 19% |

### Ti3PbO7, a competing phase

In r²SCAN, on a 7×4×3 mesh, the highest filled level is at 4.4312 eV. The settings and the last cycles are below, and then, as a sample of VASP's projections, those of the highest filled band at the first k-point. The atoms are 14 O, 6 Ti, 2 Pb, in that order.

```
ENCUT = 500
ISMEAR = 0
SIGMA = 0.03
METAGGA = R2SCAN
LORBIT = 1
RWIGS = 0.85 1.45 1.45

       N       E                     dE             d eps       ncg     rms          rms(c)
DAV:   7    -0.353198929775E+03    0.16878E-05   -0.31063E-04  9230   0.138E-01    0.219E-02
DAV:   8    -0.353198932089E+03   -0.23136E-05   -0.64253E-05  5752   0.839E-02
   1 F= -.35319893E+03 E0= -.35319893E+03  d E =-.502464E-27

band    94 # energy    4.06218751 # occ.  2.00000000
ion      s     py     pz     px    dxy    dyz    dz2    dxz  x2-y2  fy3x2   fxyz   fyz2    fz3   fxz2   fzx2    fx3    tot
    1  0.000  0.000  0.002  0.025  0.000  0.000  0.000  0.000  0.000  0.000  0.000  0.000  0.000  0.000  0.000  0.000  0.027
    2  0.000  0.000  0.002  0.025  0.000  0.000  0.000  0.000  0.000  0.000  0.000  0.000  0.000  0.000  0.000  0.000  0.027
    3  0.000  0.000  0.009  0.010  0.000  0.000  0.000  0.000  0.000  0.000  0.000  0.000  0.000  0.000  0.000  0.000  0.019
    4  0.000  0.000  0.009  0.010  0.000  0.000  0.000  0.000  0.000  0.000  0.000  0.000  0.000  0.000  0.000  0.000  0.019
    5  0.000  0.000  0.003  0.002  0.000  0.000  0.000  0.000  0.000  0.000  0.000  0.000  0.000  0.000  0.000  0.000  0.006
    6  0.000  0.000  0.003  0.002  0.000  0.000  0.000  0.000  0.000  0.000  0.000  0.000  0.000  0.000  0.000  0.000  0.006
    7  0.000  0.000  0.147  0.010  0.000  0.000  0.000  0.000  0.000  0.000  0.000  0.000  0.000  0.000  0.000  0.000  0.157
    8  0.000  0.000  0.147  0.010  0.000  0.000  0.000  0.000  0.000  0.000  0.000  0.000  0.000  0.000  0.000  0.000  0.157
    9  0.000  0.000  0.025  0.005  0.000  0.000  0.000  0.000  0.000  0.000  0.000  0.000  0.000  0.000  0.000  0.000  0.031
   10  0.000  0.000  0.025  0.005  0.000  0.000  0.000  0.000  0.000  0.000  0.000  0.000  0.000  0.000  0.000  0.000  0.031
   11  0.000  0.000  0.000  0.015  0.000  0.000  0.000  0.000  0.000  0.000  0.000  0.000  0.000  0.000  0.000  0.000  0.015
   12  0.000  0.000  0.000  0.015  0.000  0.000  0.000  0.000  0.000  0.000  0.000  0.000  0.000  0.000  0.000  0.000  0.015
   13  0.002  0.000  0.000  0.006  0.000  0.000  0.000  0.000  0.000  0.000  0.000  0.000  0.000  0.000  0.000  0.000  0.008
   14  0.002  0.000  0.000  0.006  0.000  0.000  0.000  0.000  0.000  0.000  0.000  0.000  0.000  0.000  0.000  0.000  0.008
   15  0.000  0.000  0.000  0.002  0.000  0.000  0.002  0.016  0.000  0.000  0.000  0.000  0.000  0.002  0.001  0.000  0.024
   16  0.000  0.000  0.000  0.002  0.000  0.000  0.002  0.016  0.000  0.000  0.000  0.000  0.000  0.002  0.001  0.000  0.023
   17  0.000  0.000  0.001  0.000  0.000  0.000  0.002  0.004  0.000  0.000  0.000  0.000  0.001  0.002  0.000  0.000  0.010
   18  0.000  0.000  0.001  0.000  0.000  0.000  0.002  0.004  0.000  0.000  0.000  0.000  0.001  0.002  0.000  0.000  0.010
   19  0.001  0.000  0.000  0.001  0.000  0.000  0.002  0.004  0.000  0.000  0.000  0.000  0.000  0.000  0.000  0.001  0.009
   20  0.001  0.000  0.000  0.001  0.000  0.000  0.002  0.004  0.000  0.000  0.000  0.000  0.000  0.000  0.000  0.001  0.009
   21  0.076  0.000  0.014  0.000  0.000  0.000  0.000  0.000  0.001  0.000  0.000  0.000  0.000  0.001  0.000  0.000  0.093
   22  0.076  0.000  0.014  0.000  0.000  0.000  0.000  0.000  0.001  0.000  0.000  0.000  0.000  0.001  0.000  0.000  0.093
tot    0.159  0.000  0.404  0.152  0.000  0.000  0.013  0.049  0.002  0.000  0.000  0.000  0.004  0.009  0.003  0.002  0.797
```

In LAK, on a 7×4×3 mesh, the highest filled level is at 4.6414 eV. The settings and the last cycles are below, and then, as a sample of VASP's projections, those of the highest filled band at the first k-point. The atoms are 14 O, 6 Ti, 2 Pb, in that order.

```
ENCUT = 500
ISMEAR = 0
SIGMA = 0.03
METAGGA = LAK
LORBIT = 1
RWIGS = 0.85 1.45 1.45

       N       E                     dE             d eps       ncg     rms          rms(c)
DAV:   8    -0.458943010886E+02    0.73148E-05   -0.29045E-04  9280   0.127E-01    0.208E-02
DAV:   9    -0.458943015759E+02   -0.48734E-06   -0.31124E-05  5374   0.818E-02
   1 F= -.45894302E+02 E0= -.45894302E+02  d E =-.627380E-52

band    94 # energy    4.27385159 # occ.  2.00000000
ion      s     py     pz     px    dxy    dyz    dz2    dxz  x2-y2  fy3x2   fxyz   fyz2    fz3   fxz2   fzx2    fx3    tot
    1  0.000  0.000  0.002  0.025  0.000  0.000  0.000  0.000  0.000  0.000  0.000  0.000  0.000  0.000  0.000  0.000  0.026
    2  0.000  0.000  0.002  0.024  0.000  0.000  0.000  0.000  0.000  0.000  0.000  0.000  0.000  0.000  0.000  0.000  0.026
    3  0.000  0.000  0.008  0.009  0.000  0.000  0.000  0.000  0.000  0.000  0.000  0.000  0.000  0.000  0.000  0.000  0.018
    4  0.000  0.000  0.008  0.009  0.000  0.000  0.000  0.000  0.000  0.000  0.000  0.000  0.000  0.000  0.000  0.000  0.018
    5  0.000  0.000  0.003  0.002  0.000  0.000  0.000  0.000  0.000  0.000  0.000  0.000  0.000  0.000  0.000  0.000  0.005
    6  0.000  0.000  0.003  0.002  0.000  0.000  0.000  0.000  0.000  0.000  0.000  0.000  0.000  0.000  0.000  0.000  0.005
    7  0.000  0.000  0.150  0.010  0.000  0.000  0.000  0.000  0.000  0.000  0.000  0.000  0.000  0.000  0.000  0.000  0.160
    8  0.000  0.000  0.150  0.010  0.000  0.000  0.000  0.000  0.000  0.000  0.000  0.000  0.000  0.000  0.000  0.000  0.160
    9  0.000  0.000  0.025  0.005  0.000  0.000  0.000  0.000  0.000  0.000  0.000  0.000  0.000  0.000  0.000  0.000  0.030
   10  0.000  0.000  0.025  0.005  0.000  0.000  0.000  0.000  0.000  0.000  0.000  0.000  0.000  0.000  0.000  0.000  0.030
   11  0.000  0.000  0.000  0.014  0.000  0.000  0.000  0.000  0.000  0.000  0.000  0.000  0.000  0.000  0.000  0.000  0.014
   12  0.000  0.000  0.000  0.014  0.000  0.000  0.000  0.000  0.000  0.000  0.000  0.000  0.000  0.000  0.000  0.000  0.014
   13  0.002  0.000  0.000  0.006  0.000  0.000  0.000  0.000  0.000  0.000  0.000  0.000  0.000  0.000  0.000  0.000  0.008
   14  0.002  0.000  0.000  0.006  0.000  0.000  0.000  0.000  0.000  0.000  0.000  0.000  0.000  0.000  0.000  0.000  0.008
   15  0.000  0.000  0.000  0.002  0.000  0.000  0.002  0.016  0.000  0.000  0.000  0.000  0.000  0.002  0.001  0.000  0.024
   16  0.000  0.000  0.000  0.002  0.000  0.000  0.002  0.016  0.000  0.000  0.000  0.000  0.000  0.002  0.001  0.000  0.024
   17  0.000  0.000  0.001  0.000  0.000  0.000  0.002  0.003  0.000  0.000  0.000  0.000  0.001  0.002  0.000  0.000  0.010
   18  0.000  0.000  0.001  0.000  0.000  0.000  0.002  0.003  0.000  0.000  0.000  0.000  0.001  0.002  0.000  0.000  0.010
   19  0.001  0.000  0.000  0.001  0.000  0.000  0.002  0.004  0.000  0.000  0.000  0.000  0.000  0.000  0.000  0.001  0.008
   20  0.001  0.000  0.000  0.001  0.000  0.000  0.002  0.004  0.000  0.000  0.000  0.000  0.000  0.000  0.000  0.001  0.008
   21  0.077  0.000  0.015  0.000  0.000  0.000  0.000  0.000  0.001  0.000  0.000  0.000  0.000  0.001  0.000  0.000  0.094
   22  0.077  0.000  0.015  0.000  0.000  0.000  0.000  0.000  0.001  0.000  0.000  0.000  0.000  0.001  0.000  0.000  0.094
tot    0.160  0.000  0.408  0.145  0.000  0.000  0.013  0.048  0.002  0.000  0.000  0.000  0.004  0.009  0.003  0.002  0.794
```

The filled states of r²SCAN, per eV and atom, summed from VASP's projections with a Gaussian of standard deviation 0.15 eV, and the two spectra in barns per eV and atom, are below. Rows with next to no filled states are left out.

| Binding energy (eV) | O s | O p | Ti s | Ti p | Ti d | Ti f | Pb s | Pb p | Pb d | At 1.5 keV | At 6 keV |
| --- | --- | --- | --- | --- | --- | --- | --- | --- | --- | --- | --- |
| -0.2 | 0.000 | 0.007 | 0.000 | 0.000 | 0.001 | 0.000 | 0.002 | 0.000 | 0.000 | 7.93 | 0.46 |
| 0.0 | 0.000 | 0.041 | 0.000 | 0.000 | 0.004 | 0.001 | 0.012 | 0.002 | 0.000 | 21.3 | 1.24 |
| 0.2 | 0.001 | 0.102 | 0.000 | 0.001 | 0.011 | 0.003 | 0.032 | 0.005 | 0.001 | 38 | 2.21 |
| 0.4 | 0.001 | 0.125 | 0.000 | 0.002 | 0.016 | 0.004 | 0.042 | 0.006 | 0.001 | 46.6 | 2.67 |
| 0.6 | 0.001 | 0.096 | 0.000 | 0.002 | 0.013 | 0.004 | 0.029 | 0.003 | 0.001 | 43.9 | 2.34 |
| 0.8 | 0.001 | 0.105 | 0.000 | 0.003 | 0.010 | 0.005 | 0.017 | 0.002 | 0.001 | 41.1 | 1.7 |
| 1.0 | 0.001 | 0.268 | 0.001 | 0.006 | 0.016 | 0.014 | 0.008 | 0.002 | 0.001 | 49.4 | 1.34 |
| 1.2 | 0.001 | 0.497 | 0.002 | 0.016 | 0.029 | 0.028 | 0.005 | 0.003 | 0.002 | 67 | 1.38 |
| 1.4 | 0.002 | 0.588 | 0.003 | 0.025 | 0.037 | 0.037 | 0.006 | 0.005 | 0.002 | 82.8 | 1.59 |
| 1.6 | 0.002 | 0.590 | 0.004 | 0.028 | 0.043 | 0.035 | 0.006 | 0.006 | 0.002 | 91.8 | 1.8 |
| 1.8 | 0.002 | 0.553 | 0.005 | 0.029 | 0.051 | 0.029 | 0.006 | 0.006 | 0.003 | 98.4 | 1.99 |
| 2.0 | 0.003 | 0.594 | 0.007 | 0.035 | 0.069 | 0.030 | 0.007 | 0.007 | 0.003 | 106 | 2.21 |
| 2.2 | 0.003 | 0.610 | 0.009 | 0.039 | 0.086 | 0.029 | 0.006 | 0.008 | 0.004 | 112 | 2.35 |
| 2.4 | 0.003 | 0.552 | 0.011 | 0.037 | 0.092 | 0.024 | 0.005 | 0.008 | 0.004 | 110 | 2.34 |
| 2.6 | 0.004 | 0.483 | 0.012 | 0.032 | 0.093 | 0.019 | 0.004 | 0.007 | 0.003 | 102 | 2.2 |
| 2.8 | 0.003 | 0.420 | 0.011 | 0.029 | 0.091 | 0.016 | 0.004 | 0.007 | 0.003 | 93.5 | 2.07 |
| 3.0 | 0.003 | 0.373 | 0.011 | 0.026 | 0.090 | 0.013 | 0.006 | 0.007 | 0.002 | 88.5 | 2.02 |
| 3.2 | 0.004 | 0.364 | 0.012 | 0.025 | 0.095 | 0.013 | 0.006 | 0.007 | 0.002 | 88 | 2.05 |
| 3.4 | 0.004 | 0.366 | 0.014 | 0.029 | 0.102 | 0.012 | 0.005 | 0.008 | 0.002 | 90.7 | 2.08 |
| 3.6 | 0.003 | 0.396 | 0.014 | 0.035 | 0.123 | 0.012 | 0.004 | 0.009 | 0.002 | 94.5 | 2.11 |
| 3.8 | 0.003 | 0.386 | 0.014 | 0.036 | 0.131 | 0.009 | 0.004 | 0.008 | 0.002 | 98.1 | 2.12 |
| 4.0 | 0.002 | 0.393 | 0.015 | 0.040 | 0.147 | 0.008 | 0.004 | 0.008 | 0.001 | 104 | 2.18 |
| 4.2 | 0.002 | 0.473 | 0.018 | 0.049 | 0.202 | 0.009 | 0.004 | 0.009 | 0.001 | 113 | 2.28 |
| 4.4 | 0.002 | 0.492 | 0.022 | 0.045 | 0.233 | 0.010 | 0.004 | 0.008 | 0.001 | 116 | 2.33 |
| 4.6 | 0.003 | 0.441 | 0.027 | 0.033 | 0.215 | 0.009 | 0.003 | 0.007 | 0.001 | 111 | 2.27 |
| 4.8 | 0.003 | 0.402 | 0.028 | 0.029 | 0.193 | 0.007 | 0.002 | 0.006 | 0.001 | 102 | 2.12 |
| 5.0 | 0.002 | 0.347 | 0.027 | 0.026 | 0.159 | 0.005 | 0.002 | 0.005 | 0.001 | 90 | 1.95 |
| 5.2 | 0.002 | 0.279 | 0.037 | 0.019 | 0.116 | 0.004 | 0.001 | 0.003 | 0.000 | 75.9 | 1.77 |
| 5.4 | 0.001 | 0.202 | 0.037 | 0.012 | 0.076 | 0.004 | 0.001 | 0.001 | 0.000 | 56.3 | 1.4 |
| 5.6 | 0.000 | 0.089 | 0.018 | 0.005 | 0.032 | 0.002 | 0.001 | 0.001 | 0.000 | 32.2 | 0.844 |
| 5.8 | 0.000 | 0.014 | 0.003 | 0.001 | 0.005 | 0.000 | 0.000 | 0.000 | 0.000 | 12.7 | 0.346 |
| 6.0 | 0.000 | 0.000 | 0.000 | 0.000 | 0.000 | 0.000 | 0.000 | 0.000 | 0.000 | 3.78 | 0.128 |
| 6.2 | 0.000 | 0.000 | 0.000 | 0.000 | 0.000 | 0.000 | 0.000 | 0.000 | 0.000 | 4.23 | 0.263 |
| 6.4 | 0.001 | 0.002 | 0.000 | 0.000 | 0.001 | 0.000 | 0.006 | 0.000 | 0.000 | 14.4 | 0.961 |
| 6.6 | 0.003 | 0.011 | 0.000 | 0.001 | 0.004 | 0.001 | 0.028 | 0.000 | 0.000 | 36.8 | 2.5 |
| 6.8 | 0.005 | 0.027 | 0.001 | 0.002 | 0.009 | 0.001 | 0.067 | 0.000 | 0.000 | 68.5 | 4.74 |
| 7.0 | 0.005 | 0.042 | 0.002 | 0.002 | 0.011 | 0.001 | 0.110 | 0.000 | 0.001 | 95 | 6.7 |
| 7.2 | 0.003 | 0.049 | 0.001 | 0.002 | 0.010 | 0.001 | 0.136 | 0.000 | 0.001 | 93.6 | 6.7 |
| 7.4 | 0.001 | 0.020 | 0.000 | 0.001 | 0.004 | 0.000 | 0.056 | 0.000 | 0.000 | 59.6 | 4.3 |
| 7.6 | 0.000 | 0.002 | 0.000 | 0.000 | 0.000 | 0.000 | 0.005 | 0.000 | 0.000 | 22.7 | 1.64 |
| 14.8 | 0.002 | 0.000 | 0.000 | 0.000 | 0.000 | 0.000 | 0.000 | 0.000 | 0.014 | 256 | 10 |
| 15.0 | 0.020 | 0.001 | 0.000 | 0.001 | 0.001 | 0.000 | 0.000 | 0.000 | 0.141 | 784 | 30.7 |
| 15.2 | 0.038 | 0.001 | 0.001 | 0.002 | 0.002 | 0.001 | 0.000 | 0.000 | 0.334 | 1870 | 73.6 |
| 15.4 | 0.023 | 0.002 | 0.001 | 0.001 | 0.002 | 0.001 | 0.000 | 0.000 | 0.813 | 3540 | 140 |
| 15.6 | 0.015 | 0.003 | 0.000 | 0.001 | 0.001 | 0.000 | 0.000 | 0.000 | 1.836 | 4580 | 182 |
| 15.8 | 0.005 | 0.002 | 0.000 | 0.000 | 0.000 | 0.000 | 0.000 | 0.000 | 1.020 | 3550 | 141 |
| 16.0 | 0.000 | 0.000 | 0.000 | 0.000 | 0.000 | 0.000 | 0.000 | 0.000 | 0.113 | 1560 | 62.1 |
| 16.2 | 0.000 | 0.000 | 0.000 | 0.000 | 0.000 | 0.000 | 0.000 | 0.000 | 0.002 | 382 | 15.2 |
| 17.2 | 0.001 | 0.000 | 0.000 | 0.000 | 0.000 | 0.000 | 0.000 | 0.000 | 0.000 | 49.9 | 1.04 |
| 17.4 | 0.042 | 0.000 | 0.000 | 0.004 | 0.002 | 0.001 | 0.000 | 0.000 | 0.001 | 223 | 4.68 |
| 17.6 | 0.404 | 0.000 | 0.003 | 0.039 | 0.024 | 0.013 | 0.000 | 0.000 | 0.009 | 592 | 12.5 |
| 17.8 | 0.975 | 0.001 | 0.009 | 0.084 | 0.061 | 0.029 | 0.001 | 0.002 | 0.029 | 984 | 21.1 |
| 18.0 | 0.982 | 0.001 | 0.012 | 0.066 | 0.072 | 0.023 | 0.002 | 0.002 | 0.038 | 1120 | 24.4 |
| 18.2 | 0.811 | 0.001 | 0.017 | 0.038 | 0.068 | 0.014 | 0.003 | 0.002 | 0.028 | 966 | 21.1 |
| 18.4 | 0.493 | 0.001 | 0.018 | 0.020 | 0.036 | 0.008 | 0.002 | 0.001 | 0.014 | 683 | 14.9 |
| 18.6 | 0.292 | 0.001 | 0.020 | 0.012 | 0.015 | 0.004 | 0.001 | 0.000 | 0.005 | 435 | 9.45 |
| 18.8 | 0.216 | 0.001 | 0.020 | 0.008 | 0.008 | 0.003 | 0.001 | 0.000 | 0.002 | 279 | 6.02 |
| 19.0 | 0.134 | 0.000 | 0.015 | 0.005 | 0.003 | 0.002 | 0.000 | 0.000 | 0.000 | 181 | 3.89 |
| 19.2 | 0.085 | 0.000 | 0.011 | 0.002 | 0.001 | 0.001 | 0.000 | 0.000 | 0.000 | 113 | 2.43 |
| 19.4 | 0.051 | 0.000 | 0.007 | 0.001 | 0.001 | 0.000 | 0.000 | 0.000 | 0.000 | 63.3 | 1.36 |
| 19.6 | 0.010 | 0.000 | 0.001 | 0.000 | 0.000 | 0.000 | 0.000 | 0.000 | 0.000 | 26.9 | 0.582 |
| 19.8 | 0.000 | 0.000 | 0.000 | 0.000 | 0.000 | 0.000 | 0.000 | 0.000 | 0.000 | 7.42 | 0.161 |
| 33.8 | 0.000 | 0.000 | 0.000 | 0.018 | 0.000 | 0.000 | 0.000 | 0.000 | 0.000 | 60.9 | 0.869 |
| 34.0 | 0.001 | 0.002 | 0.000 | 0.434 | 0.000 | 0.000 | 0.000 | 0.000 | 0.000 | 110 | 1.57 |

The peaks at 1.5 keV are below. A peak's place in LAK is the energy that has the same share of the electrons above it.

| Phase | Binding energy (eV) | In LAK (eV) | Height (b/eV per atom) | Made of |
| --- | --- | --- | --- | --- |
| Ti3PbO7 | 2.2 ± <0.1 | 2.2 | 112 | O p 42%, Ti p 18%, Pb d 13% |
| Ti3PbO7 | 4.4 ± <0.1 | 4.4 | 116 | O p 32%, Ti p 20%, Ti d 18%, Ti s 14% |
| Ti3PbO7 | 7.1 ± 0.2 | 6.9 | 99 | Pb s 88% |
| Ti3PbO7 | 15.6 ± 0.2 | 15.8 | 4580 | Pb d 100% |
| Ti3PbO7 | 18.0 ± 0.5 | 18.5 | 1120 | O s 85%, Pb d 10% |

### HgO, a competing phase

In r²SCAN, on a 8×5×4 mesh, the highest filled level is at 3.6822 eV. The settings and the last cycles are below, and then, as a sample of VASP's projections, those of the highest filled band at the first k-point. The atoms are 4 O, 4 Hg, in that order.

```
ENCUT = 500
ISMEAR = 0
SIGMA = 0.03
METAGGA = R2SCAN
LORBIT = 1
RWIGS = 0.85 1.32

       N       E                     dE             d eps       ncg     rms          rms(c)
DAV:   5    -0.224381001085E+03    0.24336E-04   -0.22539E-04  7840   0.207E-01    0.591E-02
DAV:   6    -0.224381006598E+03   -0.55134E-05   -0.38102E-05  4980   0.636E-02
   1 F= -.22438101E+03 E0= -.22438101E+03  d E =-.304053E-16

band    52 # energy    2.89680326 # occ.  2.00000000
ion      s     py     pz     px    dxy    dyz    dz2    dxz  x2-y2  fy3x2   fxyz   fyz2    fz3   fxz2   fzx2    fx3    tot
    1  0.000  0.130  0.000  0.000  0.000  0.000  0.000  0.000  0.000  0.000  0.000  0.000  0.000  0.000  0.000  0.000  0.130
    2  0.000  0.130  0.000  0.000  0.000  0.000  0.000  0.000  0.000  0.000  0.000  0.000  0.000  0.000  0.000  0.000  0.130
    3  0.000  0.130  0.000  0.000  0.000  0.000  0.000  0.000  0.000  0.000  0.000  0.000  0.000  0.000  0.000  0.000  0.130
    4  0.000  0.130  0.000  0.000  0.000  0.000  0.000  0.000  0.000  0.000  0.000  0.000  0.000  0.000  0.000  0.000  0.130
    5  0.000  0.004  0.000  0.000  0.036  0.015  0.000  0.000  0.000  0.000  0.000  0.000  0.000  0.000  0.000  0.000  0.054
    6  0.000  0.004  0.000  0.000  0.036  0.015  0.000  0.000  0.000  0.000  0.000  0.000  0.000  0.000  0.000  0.000  0.054
    7  0.000  0.004  0.000  0.000  0.036  0.015  0.000  0.000  0.000  0.000  0.000  0.000  0.000  0.000  0.000  0.000  0.054
    8  0.000  0.004  0.000  0.000  0.036  0.015  0.000  0.000  0.000  0.000  0.000  0.000  0.000  0.000  0.000  0.000  0.054
tot    0.000  0.535  0.000  0.000  0.144  0.059  0.000  0.000  0.000  0.001  0.000  0.000  0.000  0.000  0.000  0.000  0.738
```

In LAK, on a 8×5×4 mesh, the highest filled level is at 3.8913 eV. The settings and the last cycles are below, and then, as a sample of VASP's projections, those of the highest filled band at the first k-point. The atoms are 4 O, 4 Hg, in that order.

```
ENCUT = 500
ISMEAR = 0
SIGMA = 0.03
METAGGA = LAK
LORBIT = 1
RWIGS = 0.85 1.32

       N       E                     dE             d eps       ncg     rms          rms(c)
DAV:  10     0.210524783715E+03    0.10136E-04   -0.40358E-06  3012   0.222E-02    0.112E-02
DAV:  11     0.210524784313E+03    0.59856E-06   -0.12895E-06  2964   0.127E-02
   1 F= 0.21052478E+03 E0= 0.21052478E+03  d E =-.141279E-63

band    52 # energy    3.10926865 # occ.  2.00000000
ion      s     py     pz     px    dxy    dyz    dz2    dxz  x2-y2  fy3x2   fxyz   fyz2    fz3   fxz2   fzx2    fx3    tot
    1  0.000  0.131  0.000  0.000  0.000  0.000  0.000  0.000  0.000  0.000  0.000  0.000  0.000  0.000  0.000  0.000  0.131
    2  0.000  0.131  0.000  0.000  0.000  0.000  0.000  0.000  0.000  0.000  0.000  0.000  0.000  0.000  0.000  0.000  0.131
    3  0.000  0.131  0.000  0.000  0.000  0.000  0.000  0.000  0.000  0.000  0.000  0.000  0.000  0.000  0.000  0.000  0.131
    4  0.000  0.131  0.000  0.000  0.000  0.000  0.000  0.000  0.000  0.000  0.000  0.000  0.000  0.000  0.000  0.000  0.131
    5  0.000  0.004  0.000  0.000  0.034  0.014  0.000  0.000  0.000  0.000  0.000  0.000  0.000  0.000  0.000  0.000  0.052
    6  0.000  0.004  0.000  0.000  0.034  0.014  0.000  0.000  0.000  0.000  0.000  0.000  0.000  0.000  0.000  0.000  0.052
    7  0.000  0.004  0.000  0.000  0.034  0.014  0.000  0.000  0.000  0.000  0.000  0.000  0.000  0.000  0.000  0.000  0.052
    8  0.000  0.004  0.000  0.000  0.034  0.014  0.000  0.000  0.000  0.000  0.000  0.000  0.000  0.000  0.000  0.000  0.052
tot    0.000  0.540  0.000  0.000  0.138  0.056  0.000  0.000  0.000  0.001  0.000  0.000  0.000  0.000  0.000  0.000  0.735
```

The filled states of r²SCAN, per eV and atom, summed from VASP's projections with a Gaussian of standard deviation 0.15 eV, and the two spectra in barns per eV and atom, are below. Rows with next to no filled states are left out.

| Binding energy (eV) | O s | O p | Hg s | Hg p | Hg d | Hg f | At 1.5 keV | At 6 keV |
| --- | --- | --- | --- | --- | --- | --- | --- | --- |
| -0.4 | 0.000 | 0.001 | 0.000 | 0.000 | 0.000 | 0.000 | 20.9 | 0.777 |
| -0.2 | 0.000 | 0.029 | 0.001 | 0.000 | 0.010 | 0.000 | 77.6 | 2.9 |
| 0.0 | 0.000 | 0.147 | 0.008 | 0.001 | 0.049 | 0.000 | 188 | 7.08 |
| 0.2 | 0.001 | 0.287 | 0.017 | 0.003 | 0.092 | 0.001 | 331 | 12.5 |
| 0.4 | 0.002 | 0.434 | 0.030 | 0.006 | 0.135 | 0.003 | 458 | 17.5 |
| 0.6 | 0.002 | 0.516 | 0.040 | 0.009 | 0.158 | 0.004 | 519 | 20.1 |
| 0.8 | 0.003 | 0.421 | 0.041 | 0.010 | 0.135 | 0.004 | 494 | 19.4 |
| 1.0 | 0.003 | 0.311 | 0.037 | 0.011 | 0.104 | 0.003 | 439 | 17.5 |
| 1.2 | 0.004 | 0.286 | 0.038 | 0.014 | 0.095 | 0.003 | 425 | 17.1 |
| 1.4 | 0.006 | 0.369 | 0.034 | 0.022 | 0.112 | 0.005 | 476 | 19.1 |
| 1.6 | 0.008 | 0.536 | 0.027 | 0.036 | 0.150 | 0.008 | 546 | 21.7 |
| 1.8 | 0.008 | 0.584 | 0.028 | 0.042 | 0.159 | 0.009 | 559 | 22.2 |
| 2.0 | 0.006 | 0.439 | 0.027 | 0.032 | 0.115 | 0.008 | 515 | 20.7 |
| 2.2 | 0.005 | 0.352 | 0.037 | 0.029 | 0.115 | 0.006 | 478 | 19.7 |
| 2.4 | 0.005 | 0.274 | 0.048 | 0.024 | 0.119 | 0.005 | 473 | 19.8 |
| 2.6 | 0.004 | 0.183 | 0.052 | 0.016 | 0.108 | 0.003 | 515 | 21.9 |
| 2.8 | 0.006 | 0.189 | 0.083 | 0.015 | 0.159 | 0.003 | 636 | 27.2 |
| 3.0 | 0.009 | 0.204 | 0.110 | 0.015 | 0.217 | 0.003 | 792 | 33.9 |
| 3.2 | 0.011 | 0.224 | 0.121 | 0.019 | 0.246 | 0.004 | 901 | 38.6 |
| 3.4 | 0.012 | 0.259 | 0.130 | 0.025 | 0.261 | 0.005 | 903 | 38.8 |
| 3.6 | 0.012 | 0.229 | 0.120 | 0.023 | 0.217 | 0.005 | 744 | 32.1 |
| 3.8 | 0.008 | 0.112 | 0.066 | 0.011 | 0.104 | 0.003 | 457 | 19.9 |
| 4.0 | 0.002 | 0.023 | 0.015 | 0.002 | 0.021 | 0.001 | 198 | 8.64 |
| 4.2 | 0.000 | 0.001 | 0.001 | 0.000 | 0.002 | 0.000 | 89.5 | 3.7 |
| 4.4 | 0.001 | 0.001 | 0.000 | 0.000 | 0.013 | 0.000 | 217 | 8.19 |
| 4.6 | 0.004 | 0.004 | 0.000 | 0.000 | 0.089 | 0.000 | 909 | 34.2 |
| 4.8 | 0.007 | 0.009 | 0.001 | 0.000 | 0.455 | 0.000 | 2850 | 107 |
| 5.0 | 0.011 | 0.022 | 0.002 | 0.002 | 2.059 | 0.000 | 5940 | 224 |
| 5.2 | 0.013 | 0.039 | 0.004 | 0.003 | 3.365 | 0.001 | 8110 | 306 |
| 5.4 | 0.008 | 0.055 | 0.005 | 0.005 | 2.633 | 0.001 | 7940 | 300 |
| 5.6 | 0.005 | 0.083 | 0.008 | 0.009 | 1.884 | 0.001 | 6660 | 252 |
| 5.8 | 0.005 | 0.123 | 0.014 | 0.012 | 1.869 | 0.001 | 5580 | 211 |
| 6.0 | 0.004 | 0.121 | 0.012 | 0.010 | 1.491 | 0.001 | 4530 | 171 |
| 6.2 | 0.002 | 0.099 | 0.007 | 0.007 | 0.901 | 0.001 | 3580 | 135 |
| 6.4 | 0.003 | 0.131 | 0.009 | 0.006 | 0.982 | 0.001 | 3190 | 120 |
| 6.6 | 0.012 | 0.197 | 0.016 | 0.007 | 1.040 | 0.001 | 3080 | 116 |
| 6.8 | 0.022 | 0.254 | 0.025 | 0.008 | 0.979 | 0.001 | 2610 | 98.6 |
| 7.0 | 0.011 | 0.124 | 0.015 | 0.004 | 0.466 | 0.001 | 1750 | 66.1 |
| 7.2 | 0.003 | 0.052 | 0.007 | 0.001 | 0.156 | 0.000 | 1110 | 42 |
| 7.4 | 0.004 | 0.145 | 0.021 | 0.003 | 0.350 | 0.001 | 985 | 37.5 |
| 7.6 | 0.003 | 0.150 | 0.023 | 0.002 | 0.358 | 0.000 | 922 | 35.2 |
| 7.8 | 0.000 | 0.082 | 0.015 | 0.000 | 0.191 | 0.000 | 628 | 24 |
| 8.0 | 0.000 | 0.021 | 0.005 | 0.000 | 0.048 | 0.000 | 287 | 11 |
| 8.2 | 0.000 | 0.001 | 0.000 | 0.000 | 0.003 | 0.000 | 84.9 | 3.26 |
| 17.4 | 0.001 | 0.000 | 0.000 | 0.000 | 0.000 | 0.000 | 34.6 | 0.765 |
| 17.6 | 0.028 | 0.000 | 0.000 | 0.001 | 0.000 | 0.000 | 159 | 3.54 |
| 17.8 | 0.305 | 0.002 | 0.001 | 0.011 | 0.003 | 0.003 | 433 | 9.7 |
| 18.0 | 0.767 | 0.004 | 0.005 | 0.026 | 0.013 | 0.008 | 745 | 16.9 |
| 18.2 | 0.766 | 0.005 | 0.012 | 0.019 | 0.029 | 0.005 | 924 | 21.5 |
| 18.4 | 0.782 | 0.006 | 0.022 | 0.010 | 0.050 | 0.003 | 922 | 21.9 |
| 18.6 | 0.621 | 0.005 | 0.023 | 0.004 | 0.047 | 0.001 | 723 | 17.5 |
| 18.8 | 0.218 | 0.002 | 0.010 | 0.001 | 0.016 | 0.000 | 401 | 9.78 |
| 19.0 | 0.029 | 0.000 | 0.002 | 0.000 | 0.002 | 0.000 | 145 | 3.56 |
| 19.2 | 0.001 | 0.000 | 0.000 | 0.000 | 0.000 | 0.000 | 33 | 0.811 |

The peaks at 1.5 keV are below. A peak's place in LAK is the energy that has the same share of the electrons above it.

| Phase | Binding energy (eV) | In LAK (eV) | Height (b/eV per atom) | Made of |
| --- | --- | --- | --- | --- |
| HgO | 3.3 ± <0.1 | 3.3 | 920 | Hg d 81%, Hg s 13% |
| HgO | 5.3 ± 0.1 | 5.4 | 8290 | Hg d 100% |
| HgO | 18.3 ± 0.4 | 18.7 | 946 | O s 85%, Hg d 12% |

### TiO2, a competing phase

In r²SCAN, on a 6×6×5 mesh, the highest filled level is at 5.1366 eV. The settings and the last cycles are below, and then, as a sample of VASP's projections, those of the highest filled band at the first k-point. The atoms are 8 O, 4 Ti, in that order.

```
ENCUT = 500
ISMEAR = 0
SIGMA = 0.03
METAGGA = R2SCAN
LORBIT = 1
RWIGS = 0.85 1.45

       N       E                     dE             d eps       ncg     rms          rms(c)
DAV:   7    -0.148838124627E+03   -0.95723E-05   -0.12763E-04  7696   0.131E-01    0.207E-02
DAV:   8    -0.148838119607E+03    0.50200E-05   -0.87787E-06  4536   0.646E-02
   1 F= -.14883812E+03 E0= -.14883812E+03  d E =-.328701E-52

band    48 # energy    5.13658414 # occ.  2.00000000
ion      s     py     pz     px    dxy    dyz    dz2    dxz  x2-y2  fy3x2   fxyz   fyz2    fz3   fxz2   fzx2    fx3    tot
    1  0.000  0.003  0.021  0.067  0.000  0.000  0.000  0.000  0.000  0.000  0.000  0.000  0.000  0.000  0.000  0.000  0.091
    2  0.000  0.003  0.021  0.067  0.000  0.000  0.000  0.000  0.000  0.000  0.000  0.000  0.000  0.000  0.000  0.000  0.091
    3  0.000  0.003  0.021  0.067  0.000  0.000  0.000  0.000  0.000  0.000  0.000  0.000  0.000  0.000  0.000  0.000  0.091
    4  0.000  0.003  0.021  0.067  0.000  0.000  0.000  0.000  0.000  0.000  0.000  0.000  0.000  0.000  0.000  0.000  0.091
    5  0.000  0.003  0.021  0.067  0.000  0.000  0.000  0.000  0.000  0.000  0.000  0.000  0.000  0.000  0.000  0.000  0.091
    6  0.000  0.003  0.021  0.067  0.000  0.000  0.000  0.000  0.000  0.000  0.000  0.000  0.000  0.000  0.000  0.000  0.091
    7  0.000  0.003  0.021  0.067  0.000  0.000  0.000  0.000  0.000  0.000  0.000  0.000  0.000  0.000  0.000  0.000  0.091
    8  0.000  0.003  0.021  0.067  0.000  0.000  0.000  0.000  0.000  0.000  0.000  0.000  0.000  0.000  0.000  0.000  0.091
    9  0.000  0.000  0.001  0.000  0.000  0.006  0.000  0.000  0.000  0.000  0.000  0.000  0.005  0.002  0.001  0.005  0.019
   10  0.000  0.000  0.001  0.000  0.000  0.006  0.000  0.000  0.000  0.000  0.000  0.000  0.005  0.002  0.001  0.005  0.019
   11  0.000  0.000  0.001  0.000  0.000  0.006  0.000  0.000  0.000  0.000  0.000  0.000  0.005  0.002  0.001  0.005  0.019
   12  0.000  0.000  0.001  0.000  0.000  0.006  0.000  0.000  0.000  0.000  0.000  0.000  0.005  0.002  0.001  0.005  0.019
tot    0.001  0.022  0.169  0.541  0.001  0.024  0.000  0.000  0.000  0.000  0.000  0.000  0.019  0.007  0.004  0.019  0.807
```

In LAK, on a 6×6×5 mesh, the highest filled level is at 5.3361 eV. The settings and the last cycles are below, and then, as a sample of VASP's projections, those of the highest filled band at the first k-point. The atoms are 8 O, 4 Ti, in that order.

```
ENCUT = 500
ISMEAR = 0
SIGMA = 0.03
METAGGA = LAK
LORBIT = 1
RWIGS = 0.85 1.45

       N       E                     dE             d eps       ncg     rms          rms(c)
DAV:   9    -0.925572381720E+02    0.59652E-04   -0.18006E-04  8760   0.158E-01    0.207E-02
DAV:  10    -0.925572345748E+02    0.35972E-05   -0.28430E-05  4792   0.844E-02
   1 F= -.92557235E+02 E0= -.92557235E+02  d E =-.149415E-45

band    48 # energy    5.33607305 # occ.  2.00000000
ion      s     py     pz     px    dxy    dyz    dz2    dxz  x2-y2  fy3x2   fxyz   fyz2    fz3   fxz2   fzx2    fx3    tot
    1  0.000  0.003  0.021  0.067  0.000  0.000  0.000  0.000  0.000  0.000  0.000  0.000  0.000  0.000  0.000  0.000  0.091
    2  0.000  0.003  0.021  0.067  0.000  0.000  0.000  0.000  0.000  0.000  0.000  0.000  0.000  0.000  0.000  0.000  0.091
    3  0.000  0.003  0.021  0.067  0.000  0.000  0.000  0.000  0.000  0.000  0.000  0.000  0.000  0.000  0.000  0.000  0.091
    4  0.000  0.003  0.021  0.067  0.000  0.000  0.000  0.000  0.000  0.000  0.000  0.000  0.000  0.000  0.000  0.000  0.091
    5  0.000  0.003  0.021  0.067  0.000  0.000  0.000  0.000  0.000  0.000  0.000  0.000  0.000  0.000  0.000  0.000  0.091
    6  0.000  0.003  0.021  0.067  0.000  0.000  0.000  0.000  0.000  0.000  0.000  0.000  0.000  0.000  0.000  0.000  0.091
    7  0.000  0.003  0.021  0.067  0.000  0.000  0.000  0.000  0.000  0.000  0.000  0.000  0.000  0.000  0.000  0.000  0.091
    8  0.000  0.003  0.021  0.067  0.000  0.000  0.000  0.000  0.000  0.000  0.000  0.000  0.000  0.000  0.000  0.000  0.091
    9  0.000  0.000  0.001  0.000  0.000  0.005  0.000  0.000  0.000  0.000  0.000  0.000  0.005  0.002  0.001  0.005  0.019
   10  0.000  0.000  0.001  0.000  0.000  0.005  0.000  0.000  0.000  0.000  0.000  0.000  0.005  0.002  0.001  0.005  0.019
   11  0.000  0.000  0.001  0.000  0.000  0.005  0.000  0.000  0.000  0.000  0.000  0.000  0.005  0.002  0.001  0.005  0.019
   12  0.000  0.000  0.001  0.000  0.000  0.005  0.000  0.000  0.000  0.000  0.000  0.000  0.005  0.002  0.001  0.005  0.019
tot    0.000  0.023  0.173  0.536  0.001  0.022  0.000  0.000  0.000  0.000  0.000  0.000  0.019  0.007  0.004  0.019  0.804
```

The filled states of r²SCAN, per eV and atom, summed from VASP's projections with a Gaussian of standard deviation 0.15 eV, and the two spectra in barns per eV and atom, are below. Rows with next to no filled states are left out.

| Binding energy (eV) | O s | O p | Ti s | Ti p | Ti d | Ti f | At 1.5 keV | At 6 keV |
| --- | --- | --- | --- | --- | --- | --- | --- | --- |
| -0.2 | 0.000 | 0.010 | 0.000 | 0.000 | 0.001 | 0.000 | 5.71 | 0.0392 |
| 0.0 | 0.000 | 0.102 | 0.000 | 0.002 | 0.007 | 0.004 | 18.5 | 0.131 |
| 0.2 | 0.001 | 0.392 | 0.002 | 0.008 | 0.034 | 0.015 | 38.5 | 0.277 |
| 0.4 | 0.001 | 0.595 | 0.003 | 0.013 | 0.060 | 0.025 | 55.2 | 0.407 |
| 0.6 | 0.002 | 0.534 | 0.002 | 0.016 | 0.063 | 0.027 | 62.6 | 0.482 |
| 0.8 | 0.002 | 0.522 | 0.003 | 0.022 | 0.064 | 0.031 | 66.4 | 0.545 |
| 1.0 | 0.002 | 0.520 | 0.003 | 0.029 | 0.068 | 0.032 | 71.9 | 0.637 |
| 1.2 | 0.002 | 0.534 | 0.004 | 0.039 | 0.074 | 0.032 | 79.9 | 0.768 |
| 1.4 | 0.003 | 0.581 | 0.007 | 0.051 | 0.082 | 0.035 | 88 | 0.918 |
| 1.6 | 0.003 | 0.556 | 0.009 | 0.054 | 0.081 | 0.033 | 92.5 | 1.05 |
| 1.8 | 0.004 | 0.506 | 0.013 | 0.052 | 0.084 | 0.030 | 94.4 | 1.15 |
| 2.0 | 0.004 | 0.514 | 0.016 | 0.055 | 0.101 | 0.030 | 95.6 | 1.23 |
| 2.2 | 0.004 | 0.485 | 0.017 | 0.051 | 0.111 | 0.027 | 94.9 | 1.26 |
| 2.4 | 0.004 | 0.454 | 0.018 | 0.045 | 0.116 | 0.024 | 91.9 | 1.27 |
| 2.6 | 0.005 | 0.443 | 0.021 | 0.040 | 0.125 | 0.022 | 86.6 | 1.25 |
| 2.8 | 0.004 | 0.350 | 0.020 | 0.029 | 0.108 | 0.016 | 80.1 | 1.2 |
| 3.0 | 0.003 | 0.346 | 0.020 | 0.027 | 0.120 | 0.014 | 77.5 | 1.16 |
| 3.2 | 0.004 | 0.396 | 0.021 | 0.032 | 0.150 | 0.015 | 77.2 | 1.12 |
| 3.4 | 0.003 | 0.331 | 0.016 | 0.026 | 0.142 | 0.010 | 75.1 | 1.03 |
| 3.6 | 0.002 | 0.337 | 0.014 | 0.024 | 0.171 | 0.008 | 77.2 | 1.01 |
| 3.8 | 0.002 | 0.406 | 0.017 | 0.031 | 0.210 | 0.008 | 89.5 | 1.17 |
| 4.0 | 0.002 | 0.494 | 0.024 | 0.045 | 0.240 | 0.009 | 108 | 1.5 |
| 4.2 | 0.003 | 0.565 | 0.033 | 0.058 | 0.267 | 0.009 | 124 | 1.87 |
| 4.4 | 0.003 | 0.559 | 0.045 | 0.054 | 0.264 | 0.008 | 126 | 2.13 |
| 4.6 | 0.002 | 0.450 | 0.054 | 0.034 | 0.208 | 0.007 | 110 | 2.09 |
| 4.8 | 0.002 | 0.300 | 0.048 | 0.016 | 0.134 | 0.005 | 77.5 | 1.63 |
| 5.0 | 0.001 | 0.098 | 0.019 | 0.004 | 0.041 | 0.002 | 40.3 | 0.915 |
| 5.2 | 0.000 | 0.014 | 0.003 | 0.000 | 0.005 | 0.000 | 14.3 | 0.342 |
| 5.4 | 0.000 | 0.001 | 0.000 | 0.000 | 0.000 | 0.000 | 3.27 | 0.082 |
| 16.6 | 0.006 | 0.000 | 0.000 | 0.001 | 0.000 | 0.000 | 94.6 | 1.83 |
| 16.8 | 0.128 | 0.000 | 0.001 | 0.014 | 0.005 | 0.005 | 343 | 6.64 |
| 17.0 | 0.701 | 0.000 | 0.005 | 0.071 | 0.037 | 0.025 | 750 | 14.5 |
| 17.2 | 1.167 | 0.001 | 0.011 | 0.101 | 0.082 | 0.036 | 1050 | 20.3 |
| 17.4 | 0.943 | 0.001 | 0.014 | 0.061 | 0.091 | 0.023 | 1030 | 20.1 |
| 17.6 | 0.699 | 0.001 | 0.020 | 0.035 | 0.073 | 0.012 | 811 | 16 |
| 17.8 | 0.443 | 0.001 | 0.025 | 0.022 | 0.036 | 0.007 | 575 | 11.5 |
| 18.0 | 0.310 | 0.001 | 0.027 | 0.015 | 0.016 | 0.005 | 392 | 8.01 |
| 18.2 | 0.200 | 0.000 | 0.022 | 0.009 | 0.007 | 0.003 | 262 | 5.46 |
| 18.4 | 0.126 | 0.000 | 0.017 | 0.005 | 0.002 | 0.002 | 167 | 3.54 |
| 18.6 | 0.072 | 0.000 | 0.011 | 0.002 | 0.001 | 0.001 | 98.2 | 2.11 |
| 18.8 | 0.032 | 0.000 | 0.005 | 0.001 | 0.000 | 0.000 | 49.3 | 1.07 |
| 19.0 | 0.006 | 0.000 | 0.001 | 0.000 | 0.000 | 0.000 | 18.8 | 0.412 |
| 33.2 | 0.000 | 0.000 | 0.000 | 0.009 | 0.000 | 0.000 | 469 | 6.57 |
| 33.4 | 0.001 | 0.002 | 0.000 | 0.341 | 0.000 | 0.000 | 1830 | 25.7 |
| 33.6 | 0.009 | 0.011 | 0.000 | 2.537 | 0.000 | 0.000 | 4090 | 57.3 |
| 33.8 | 0.028 | 0.016 | 0.000 | 4.319 | 0.000 | 0.000 | 5540 | 77.7 |
| 34.0 | 0.022 | 0.006 | 0.000 | 2.110 | 0.000 | 0.000 | 5620 | 78.8 |

The peaks at 1.5 keV are below. A peak's place in LAK is the energy that has the same share of the electrons above it.

| Phase | Binding energy (eV) | In LAK (eV) | Height (b/eV per atom) | Made of |
| --- | --- | --- | --- | --- |
| TiO2 | 2.0 ± <0.1 | 2.0 | 95.6 | O p 43%, Ti p 31%, Ti s 12%, Ti d 10% |
| TiO2 | 4.3 ± <0.1 | 4.3 | 127 | O p 34%, Ti s 23%, Ti p 22%, Ti d 19% |
| TiO2 | 17.3 ± 0.6 | 17.9 | 1080 | O s 95% |
| TiO2 | 33.9 | none | 5660 | Ti p 100% |

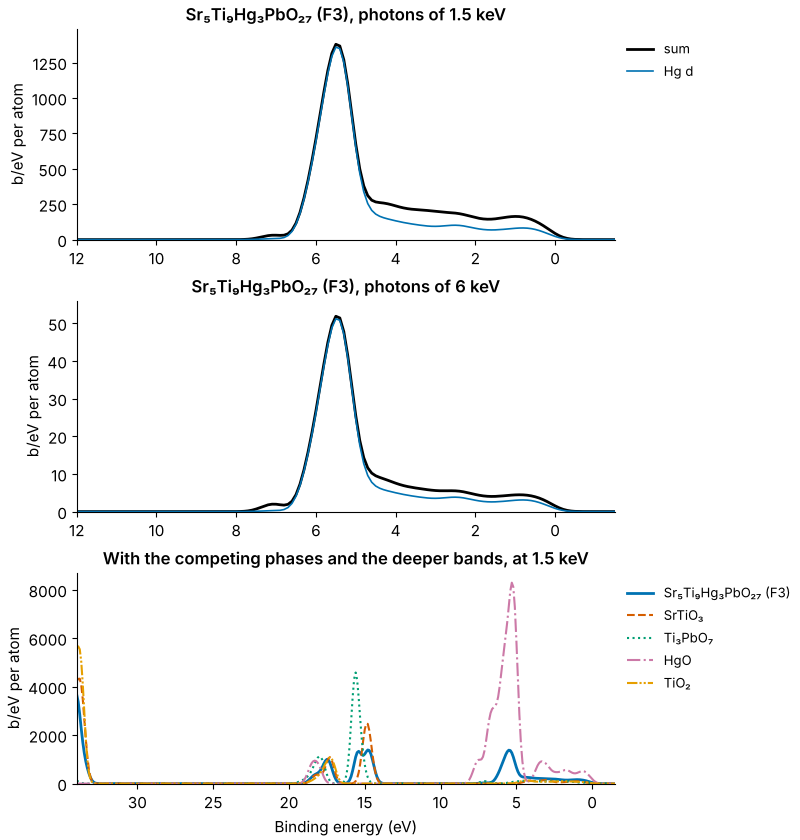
The valence photoemission of Sr5Ti9Hg3PbO27 (F3) in r²SCAN without spin–orbit coupling, by orbital at two photon energies, and beside its competing phases. Each crystal's energies are counted from its own valence top, or Fermi level if it has no gap, and lines are drawn 0.6 eV wide. The first two panels are scaled to the upper band, so a deeper peak may run off them.

### Wall times

Each is the whole time from the start to the converged result. Like runs can differ several times over from one machine to another.

```
VASP, r²SCAN, valence states, Sr5Ti9Hg3PbO27 (F3-13), 45 atoms, 500 eV, 5×4×3 k-points: 28.4 min on 16 virtual CPU cores (AMD EPYC)
VASP, LAK, valence states, Sr5Ti9Hg3PbO27 (F3-13), 45 atoms, 500 eV, 5×4×3 k-points: 38.2 min on 16 virtual CPU cores (AMD EPYC)
VASP, r²SCAN, valence states, Sr5Ti9Hg3PbO27 (F3-1), 45 atoms, 500 eV, 5×4×3 k-points: 30.7 min on 16 virtual CPU cores (Intel(R) Xeon(R) Processor)
VASP, LAK, valence states, Sr5Ti9Hg3PbO27 (F3-1), 45 atoms, 500 eV, 5×4×3 k-points: 30.0 min on 16 virtual CPU cores (AMD EPYC)
VASP, r²SCAN, valence states, SrTiO3, 10 atoms, 500 eV, 6×6×6 k-points: 0.72 min on 16 virtual CPU cores (Intel(R) Xeon(R) Processor)
VASP, LAK, valence states, SrTiO3, 10 atoms, 500 eV, 6×6×6 k-points: 1.1 min on 16 virtual CPU cores (AMD EPYC)
VASP, r²SCAN, valence states, Ti3PbO7, 22 atoms, 500 eV, 7×4×3 k-points: 3.9 min on 16 virtual CPU cores (Intel(R) Xeon(R) Processor @ 2.80GHz)
VASP, LAK, valence states, Ti3PbO7, 22 atoms, 500 eV, 7×4×3 k-points: 4.1 min on 16 virtual CPU cores (AMD EPYC)
VASP, r²SCAN, valence states, HgO, 8 atoms, 500 eV, 8×5×4 k-points: 0.85 min on 16 virtual CPU cores (AMD EPYC)
VASP, LAK, valence states, HgO, 8 atoms, 500 eV, 8×5×4 k-points: 1.2 min on 16 virtual CPU cores (Intel(R) Xeon(R) Processor)
VASP, r²SCAN, valence states, TiO2, 12 atoms, 500 eV, 6×6×5 k-points: 1.0 min on 16 virtual CPU cores (Intel(R) Xeon(R) Processor)
VASP, LAK, valence states, TiO2, 12 atoms, 500 eV, 6×6×5 k-points: 1.3 min on 16 virtual CPU cores (AMD EPYC)
```

## X-ray absorption at the K edges of Sr5Ti9Hg3PbO27, polymorph F3

At a K edge an X-ray lifts a 1s electron into the empty states that have p character at the same atom. The edge's place follows the atom's charge, and its shape the neighbours' arrangement, so it is a fingerprint of the site that needs no long-range order. An electron-loss spectrum at small angles has the same shape.

The hole pulls those states down, so it is put in. For each absorbing site a supercell is converged in r²SCAN at a cutoff of 450 eV, with the atoms held and one electron taken from that atom's 1s shell. With that density held, many more bands are found on a mesh at least as fine, and VASP sums the dipole transitions into the imaginary permittivity ε₂. It prints that multiplied by the factor CH_AMPLIFICATION, and the cross-section is σ = ωε₂V/c, with V the supercell's volume.

A transition's energy is the cost of making the hole, plus the empty level's own energy, which in a metal is counted from the Fermi level. That holds a constant of the absorber's PAW file, so only differences between crystals have meaning. The absorbing atom can have a fuller PAW file than the others, with its hole or without, so one supercell's energy and count of electrons can differ from one absorbing element to the next. The holes are made on sites that are picked to differ in the ground state's core levels and in neighbours, and each stands for the sites that are most like it in both. Quadrupole transitions, spin–orbit coupling, vibrations, multiplets and the hole's lifetime are left out.

Orderings of polymorph F3: F3-13, P1, 45 atoms, standing for orderings with 53% of the polymorph's weight at 300 K; F3-1, P1, 45 atoms, standing for orderings with 42% of the polymorph's weight at 300 K.

For reference, SrTiO3, Ti3PbO7, HgO and TiO2 are relaxed in the same way and put through the same calculation. They made up the lowest mixture of competing phases at 0 K in the learned potential of the structure search. DFT may favour another mixture, so a sample that split could hold other phases, with other spectra.

### Sr5Ti9Hg3PbO27, polymorph F3, ordering F3-13

Within 0.02 Å its space group is P1, and its cell of 45 atoms has these vectors in Å, which fix x, y and z: a₁ = (5.4984, 0.0000, -0.0031); a₂ = (2.7423, 8.1991, -0.0119); a₃ = (0.0197, 0.1544, 11.7423). Each atom's number in VASP's tables for this cell (a supercell has its own), its site and its fractional coordinates are:

(This output is printed above, under “Field gradients at the nuclei of Sr5Ti9Hg3PbO27, polymorph F3”.)

(This table is printed above, under “NMR shieldings of Sr5Ti9Hg3PbO27, polymorph F3”.)

Its holes are made in a supercell of 90 atoms, in which a hole's images lie at least 8.6 Å away. The electron leaves the cell, whose charge a uniform background cancels.

With this electronic permittivity, from r²SCAN for independent particles, the images' energy is 0.312 eV.

```
  frequency dependent      REAL DIELECTRIC FUNCTION (independent particle, no local field effects) density-density
     E(ev)        X           Y           Z
  ------------------------------------------------
    0.000000    6.158475    6.523297    6.084194
```

Only the diagonal is shown and used.

A hole in O1's 1s shell, on a 2×2×2 mesh. The settings with the hole are below, and then the last cycles without it and with it.

(This output is printed above, under “Core-level photoemission of Sr5Ti9Hg3PbO27, polymorph F3”.)

The transitions use 944 bands on a 3×3×2 mesh, and are amplified 10000 times. These are VASP's rows round the strongest, with the energy in eV on its own scale and ε₂ along xx, yy and zz, cut of the off-diagonal columns, which aren't used:

```
    519.971299254937      0.004741415159      0.013806302195      0.008700796038
    519.993742978642      0.021037290726      0.057254827242      0.021303535274
    520.016186702347      0.074735630486      0.193844644268      0.037795884117
    520.038630426053      0.200321729078      0.507904838155      0.051861256706
    520.061074149758      0.394818986598      0.990280835098      0.062548444755
    520.083517873463      0.578052408099      1.415422899304      0.084640397270
    520.105961597168      0.664801724684      1.487445346768      0.159372846004
    520.128405320873      0.681055693903      1.171770929903      0.343188723816
    520.150849044578      0.712978710987      0.725826302822      0.624333740135
    520.173292768283      0.743216182518      0.388216831876      0.847989631805
    520.195736491988      0.671835404428      0.204413900892      0.839798161715
    520.218180215693      0.493814698172      0.124792345816      0.615263513930
    520.240623939399      0.312321509791      0.101075534326      0.351768522117
```

In the strongest row the mean of xx, yy and zz is 0.771, so before any further broadening σ = 520.1 eV × (0.771/10000) × 1059 Å³/(ħc = 1973.3 eV Å) = 2.15 Mb, as 1 Å² is 100 Mb. The table's scale differs from the bands' by a constant, and on theirs that row is at 5.40 eV.

With the PAW file's arbitrary constant, the hole changes the energy by (-1506.101) − (-1374.159) = -131.942 eV, and the lowest empty level is at 5.319 eV. So on the scale with that constant, which isn't the photon's energy, the transitions begin at -126.623 eV. This site stands for O1, O23.

A hole in O2's 1s shell, on a 2×2×2 mesh. The settings with the hole are below, and then the last cycles without it and with it.

(This output is printed above, under “Core-level photoemission of Sr5Ti9Hg3PbO27, polymorph F3”.)

The transitions use 944 bands on a 3×3×2 mesh, and are amplified 10000 times. These are VASP's rows round the strongest, with the energy in eV on its own scale and ε₂ along xx, yy and zz, cut of the off-diagonal columns, which aren't used:

```
    522.650863644414      0.015049631205      0.085926827077      0.029845496461
    522.673226195380      0.010199610925      0.177526764346      0.035756025485
    522.695588746346      0.010947973890      0.436700591591      0.070613965123
    522.717951297312      0.015451906343      0.903922493333      0.135434917309
    522.740313848277      0.018661041802      1.505037414385      0.213918873211
    522.762676399243      0.019123687016      2.056554844589      0.281575427585
    522.785038950209      0.021001497116      2.342829648204      0.317683390323
    522.807401501175      0.027664256183      2.255934939149      0.313016213881
    522.829764052140      0.035923111329      1.880250561598      0.272084712505
    522.852126603106      0.038793775068      1.401810416985      0.208791796044
    522.874489154072      0.033751784709      0.983046952197      0.145152502875
    522.896851705038      0.025629960724      0.701281705944      0.104011779101
    522.919214256003      0.020603458530      0.548733302861      0.094563081046
```

In the strongest row the mean of xx, yy and zz is 0.894, so before any further broadening σ = 522.8 eV × (0.894/10000) × 1059 Å³/(ħc = 1973.3 eV Å) = 2.51 Mb, as 1 Å² is 100 Mb. The table's scale differs from the bands' by a constant, and on theirs that row is at 8.08 eV.

With the PAW file's arbitrary constant, the hole changes the energy by (-1506.067) − (-1374.158) = -131.910 eV, and the lowest empty level is at 5.352 eV. So on the scale with that constant, which isn't the photon's energy, the transitions begin at -126.558 eV. This site stands for O2, O4, O11, O25.

A hole in O5's 1s shell, on a 2×2×2 mesh. The settings with the hole are below, and then the last cycles without it and with it.

(This output is printed above, under “Core-level photoemission of Sr5Ti9Hg3PbO27, polymorph F3”.)

The transitions use 944 bands on a 3×3×2 mesh, and are amplified 10000 times. These are VASP's rows round the strongest, with the energy in eV on its own scale and ε₂ along xx, yy and zz, cut of the off-diagonal columns, which aren't used:

```
    522.599620658974      0.118278530337      0.102853552262      0.005130791511
    522.622014493350      0.037487705120      0.125146763009      0.010869930986
    522.644408327726      0.015562415265      0.415779278629      0.041128682627
    522.666802162102      0.023979750293      1.179044300123      0.118014757783
    522.689195996478      0.046453897170      2.382597197344      0.239299654264
    522.711589830854      0.066718359654      3.441406770745      0.346073834599
    522.733983665230      0.071256060745      3.623328099303      0.363918311291
    522.756377499606      0.063841066825      2.868696903083      0.287288202577
    522.778771333982      0.058667149507      1.795383723633      0.180017529364
    522.801165168358      0.060763121662      0.965343294489      0.098865538413
    522.823559002734      0.065802446610      0.524319939834      0.056751984746
    522.845952837110      0.070121698713      0.367180805586      0.041706586423
    522.868346671485      0.072625434698      0.338916533534      0.038556403309
```

In the strongest row the mean of xx, yy and zz is 1.35, so before any further broadening σ = 522.7 eV × (1.35/10000) × 1059 Å³/(ħc = 1973.3 eV Å) = 3.79 Mb, as 1 Å² is 100 Mb. The table's scale differs from the bands' by a constant, and on theirs that row is at 8.03 eV.

With the PAW file's arbitrary constant, the hole changes the energy by (-1505.881) − (-1374.158) = -131.723 eV, and the lowest empty level is at 5.209 eV. So on the scale with that constant, which isn't the photon's energy, the transitions begin at -126.514 eV. This site stands for O5, O10, O12.

A hole in O9's 1s shell, on a 2×2×2 mesh. The settings with the hole are below, and then the last cycles without it and with it.

(This output is printed above, under “Core-level photoemission of Sr5Ti9Hg3PbO27, polymorph F3”.)

The transitions use 944 bands on a 3×3×2 mesh, and are amplified 10000 times. These are VASP's rows round the strongest, with the energy in eV on its own scale and ε₂ along xx, yy and zz, cut of the off-diagonal columns, which aren't used:

```
    520.479072852253      0.393925246731      0.554684011383      0.414150829602
    520.501460614132      0.436404632117      0.801310169929      0.441185648763
    520.523848376010      0.472847285108      1.025282531846      0.459679098287
    520.546236137889      0.476956597950      1.145237756065      0.468008131608
    520.568623899768      0.451460701193      1.192515523615      0.484155936837
    520.591011661646      0.416391464734      1.224271609220      0.522173820297
    520.613399423525      0.380503205267      1.231195069182      0.574389684696
    520.635787185404      0.345441781114      1.225696607657      0.613347008105
    520.658174947283      0.310383776279      1.251439723003      0.597055164891
    520.680562709161      0.275390690050      1.263967196424      0.514098156718
    520.702950471040      0.245321185703      1.172398429811      0.409337352905
    520.725338232919      0.223908933480      0.991874965204      0.329565866500
    520.747725994797      0.213354758207      0.827668726147      0.280562770418
```

In the strongest row the mean of xx, yy and zz is 0.729, so before any further broadening σ = 520.6 eV × (0.729/10000) × 1059 Å³/(ħc = 1973.3 eV Å) = 2.04 Mb, as 1 Å² is 100 Mb. The table's scale differs from the bands' by a constant, and on theirs that row is at 5.91 eV.

With the PAW file's arbitrary constant, the hole changes the energy by (-1505.965) − (-1374.158) = -131.807 eV, and the lowest empty level is at 5.359 eV. So on the scale with that constant, which isn't the photon's energy, the transitions begin at -126.448 eV. This site stands for O3, O7, O8, O9, O24.

A hole in O17's 1s shell, on a 2×2×2 mesh. The settings with the hole are below, and then the last cycles without it and with it.

(This output is printed above, under “Core-level photoemission of Sr5Ti9Hg3PbO27, polymorph F3”.)

The transitions use 944 bands on a 3×3×2 mesh, and are amplified 10000 times. These are VASP's rows round the strongest, with the energy in eV on its own scale and ε₂ along xx, yy and zz, cut of the off-diagonal columns, which aren't used:

```
    525.622678520574      0.602018328533      0.276690105339      0.265827904027
    525.645024191345      0.632341393672      0.290237957093      0.268374955738
    525.667369862116      0.717023606091      0.318195036689      0.307683889472
    525.689715532886      0.770101355923      0.327475990976      0.389575140491
    525.712061203657      0.746894250588      0.319225775570      0.543532657369
    525.734406874428      0.671325382831      0.311674546916      0.772920915201
    525.756752545199      0.574814688411      0.310296757217      0.980669570451
    525.779098215970      0.478614746628      0.305352153386      1.045661133596
    525.801443886741      0.405638859329      0.284325343246      0.952841474575
    525.823789557511      0.375075580080      0.245366838134      0.785882754048
    525.846135228282      0.391384982324      0.204659141509      0.651188651793
    525.868480899053      0.434528382915      0.185108772029      0.619763852754
    525.890826569824      0.460968027164      0.194177128943      0.675133052945
```

In the strongest row the mean of xx, yy and zz is 0.622, so before any further broadening σ = 525.8 eV × (0.622/10000) × 1059 Å³/(ħc = 1973.3 eV Å) = 1.75 Mb, as 1 Å² is 100 Mb. The table's scale differs from the bands' by a constant, and on theirs that row is at 11.05 eV.

With the PAW file's arbitrary constant, the hole changes the energy by (-1506.080) − (-1374.157) = -131.923 eV, and the lowest empty level is at 5.472 eV. So on the scale with that constant, which isn't the photon's energy, the transitions begin at -126.451 eV. This site stands for O17, O21.

A hole in O20's 1s shell, on a 2×2×2 mesh. The settings with the hole are below, and then the last cycles without it and with it.

(This output is printed above, under “Core-level photoemission of Sr5Ti9Hg3PbO27, polymorph F3”.)

The transitions use 944 bands on a 3×3×2 mesh, and are amplified 10000 times. These are VASP's rows round the strongest, with the energy in eV on its own scale and ε₂ along xx, yy and zz, cut of the off-diagonal columns, which aren't used:

```
    532.504211586942      0.184143974103      0.659688957098      0.501727556211
    532.526571382248      0.158062459559      0.636402454180      0.568600055758
    532.548931177554      0.130876435502      0.715728307657      0.621264819456
    532.571290972861      0.115996421348      0.898891820771      0.653115026516
    532.593650768167      0.113851314273      1.105347903308      0.706993162854
    532.616010563473      0.113369968704      1.220594348190      0.833155572115
    532.638370358779      0.108093473984      1.153894871696      0.970958498674
    532.660730154085      0.105757359138      0.931305085119      0.991161422112
    532.683089949391      0.112882826576      0.692543012898      0.877802432137
    532.705449744698      0.119626990519      0.555008447264      0.726108067429
    532.727809540004      0.117656719836      0.526333215470      0.597686217008
    532.750169335310      0.117533016618      0.552225410152      0.503135007088
    532.772529130616      0.133385369186      0.589983203727      0.455357264848
```

In the strongest row the mean of xx, yy and zz is 0.744, so before any further broadening σ = 532.6 eV × (0.744/10000) × 1059 Å³/(ħc = 1973.3 eV Å) = 2.13 Mb, as 1 Å² is 100 Mb. The table's scale differs from the bands' by a constant, and on theirs that row is at 17.93 eV.

With the PAW file's arbitrary constant, the hole changes the energy by (-1506.106) − (-1374.158) = -131.948 eV, and the lowest empty level is at 5.489 eV. So on the scale with that constant, which isn't the photon's energy, the transitions begin at -126.459 eV. This site stands for O13, O14, O15, O16, O18, O19, O20, O22.

A hole in O26's 1s shell, on a 2×2×2 mesh. The settings with the hole are below, and then the last cycles without it and with it.

(This output is printed above, under “Core-level photoemission of Sr5Ti9Hg3PbO27, polymorph F3”.)

The transitions use 944 bands on a 3×3×2 mesh, and are amplified 10000 times. These are VASP's rows round the strongest, with the energy in eV on its own scale and ε₂ along xx, yy and zz, cut of the off-diagonal columns, which aren't used:

```
    532.541931162721      0.046592346984      1.202663385037      0.282611454548
    532.564346546109      0.043634190005      1.152157491969      0.245204844764
    532.586761929496      0.044926422255      0.921464571729      0.174177636632
    532.609177312884      0.052901173676      0.804193022077      0.137641460578
    532.631592696271      0.063462359049      1.076124712967      0.175948849381
    532.654008079659      0.072398314076      1.637175958676      0.262998602024
    532.676423463046      0.076196261077      2.024969992430      0.320374406082
    532.698838846434      0.070180873743      1.895399648925      0.294549931465
    532.721254229822      0.053942473467      1.420143294207      0.218370912638
    532.743669613209      0.035851763489      1.045741535379      0.166558411287
    532.766084996597      0.028498070641      0.994386112526      0.167501485016
    532.788500379984      0.038842501757      1.106942925288      0.183514584458
    532.810915763372      0.062676055894      1.102174359706      0.171671996679
```

In the strongest row the mean of xx, yy and zz is 0.807, so before any further broadening σ = 532.7 eV × (0.807/10000) × 1059 Å³/(ħc = 1973.3 eV Å) = 2.31 Mb, as 1 Å² is 100 Mb. The table's scale differs from the bands' by a constant, and on theirs that row is at 17.97 eV.

With the PAW file's arbitrary constant, the hole changes the energy by (-1506.098) − (-1374.158) = -131.940 eV, and the lowest empty level is at 5.290 eV. So on the scale with that constant, which isn't the photon's energy, the transitions begin at -126.650 eV. This site stands for O26.

A hole in O27's 1s shell, on a 2×2×2 mesh. The settings with the hole are below, and then the last cycles without it and with it.

(This output is printed above, under “Core-level photoemission of Sr5Ti9Hg3PbO27, polymorph F3”.)

The transitions use 944 bands on a 3×3×2 mesh, and are amplified 10000 times. These are VASP's rows round the strongest, with the energy in eV on its own scale and ε₂ along xx, yy and zz, cut of the off-diagonal columns, which aren't used:

```
    532.483320647025      0.991755445236      0.373262091935      0.573534631084
    532.505652073957      1.154876364223      0.342891901903      0.691721648500
    532.527983500890      1.414218934753      0.292689130125      0.835418295858
    532.550314927823      1.647200295558      0.248065796151      0.897802838228
    532.572646354756      1.813902241164      0.235322572691      0.864843728124
    532.594977781689      1.897253305083      0.253315725502      0.823823570192
    532.617309208621      1.856765523868      0.277144747438      0.841049804644
    532.639640635554      1.687687028110      0.285200227766      0.875646519707
    532.661972062487      1.440796997302      0.267910470433      0.842074202976
    532.684303489420      1.204229609475      0.239709273898      0.732967917666
    532.706634916353      1.063162468463      0.235476346563      0.629363721172
    532.728966343285      1.017080363889      0.269845160363      0.581133387875
    532.751297770218      0.977723629526      0.318186436282      0.555905217959
```

In the strongest row the mean of xx, yy and zz is 0.992, so before any further broadening σ = 532.6 eV × (0.992/10000) × 1059 Å³/(ħc = 1973.3 eV Å) = 2.83 Mb, as 1 Å² is 100 Mb. The table's scale differs from the bands' by a constant, and on theirs that row is at 17.91 eV.

With the PAW file's arbitrary constant, the hole changes the energy by (-1505.890) − (-1374.158) = -131.732 eV, and the lowest empty level is at 5.256 eV. So on the scale with that constant, which isn't the photon's energy, the transitions begin at -126.476 eV. This site stands for O6, O27.

A hole in Ti1's 1s shell, on a 2×2×2 mesh. The settings with the hole are below, and then the last cycles without it and with it.

```
ENCUT = 450
LREAL = Auto
NBANDS = 357
ISMEAR = 0
SIGMA = 0.03
NELECT = 686.0
METAGGA = R2SCAN
ICORELEVEL = 2
CLNT = 2
CLN = 1
CLL = 0
CLZ = 1

       N       E                     dE             d eps       ncg     rms          rms(c)
DAV:   8    -0.137655975834E+04    0.93065E-05   -0.21522E-03  9273   0.126E-01    0.733E-02
DAV:   9    -0.137655975757E+04    0.76863E-06   -0.47373E-04  5576   0.699E-02
   1 F= -.13765598E+04 E0= -.13765598E+04  d E =-.135549E-11
the core state eigenenergies are
  55-  1s  -4904.8576  2s   -542.6609  2p   -450.5136

       N       E                     dE             d eps       ncg     rms          rms(c)
DAV:  15    -0.148762008358E+04    0.34996E-04   -0.10509E-03  5803   0.815E-02    0.485E-02
DAV:  16    -0.148762008620E+04   -0.26164E-05   -0.10782E-04  3265   0.485E-02
   1 F= -.14876201E+04 E0= -.14876201E+04  d E =-.128043E-44
```

The transitions use 944 bands on a 3×3×2 mesh, and are amplified 900000 times. These are VASP's rows round the strongest, with the energy in eV on its own scale and ε₂ along xx, yy and zz, cut of the off-diagonal columns, which aren't used:

```
   4883.450883187323      0.409559075943      0.478125144304      0.247711400418
   4883.476661435444      0.395244764306      0.434008718761      0.254909936095
   4883.502439683566      0.365260060798      0.384742499062      0.256877412806
   4883.528217931688      0.339891984080      0.389640706252      0.280941936764
   4883.553996179810      0.344641844541      0.469480504963      0.359386830824
   4883.579774427932      0.372589018430      0.571494850991      0.470008941987
   4883.605552676054      0.387295100680      0.608282613716      0.549073376234
   4883.631330924176      0.364789382149      0.555275979713      0.585061169441
   4883.657109172298      0.328104358886      0.491824954472      0.636710772789
   4883.682887420419      0.310304416965      0.480283206769      0.705128216011
   4883.708665668541      0.303980122133      0.489988742381      0.699953594972
   4883.734443916664      0.294056420573      0.476099719192      0.598775089467
   4883.760222164785      0.288786314436      0.434259103678      0.490590749664
```

In the strongest row the mean of xx, yy and zz is 0.515, so before any further broadening σ = 4883.6 eV × (0.515/900000) × 1059 Å³/(ħc = 1973.3 eV Å) = 0.15 Mb, as 1 Å² is 100 Mb. The table's scale differs from the bands' by a constant, and on theirs that row is at 19.26 eV.

With the PAW file's arbitrary constant, the hole changes the energy by (-1487.620) − (-1376.560) = -111.060 eV, and the lowest empty level is at 4.133 eV. So on the scale with that constant, which isn't the photon's energy, the transitions begin at -106.927 eV. This site stands for Ti1.

A hole in Ti2's 1s shell, on a 2×2×2 mesh. The settings with the hole are below, and then the last cycles without it and with it.

```
ENCUT = 450
LREAL = Auto
NBANDS = 357
ISMEAR = 0
SIGMA = 0.03
NELECT = 686.0
METAGGA = R2SCAN
ICORELEVEL = 2
CLNT = 2
CLN = 1
CLL = 0
CLZ = 1

       N       E                     dE             d eps       ncg     rms          rms(c)
DAV:   8    -0.137656642641E+04    0.14271E-04   -0.16416E-03  8102   0.113E-01    0.709E-02
DAV:   9    -0.137656642638E+04    0.25226E-07   -0.38294E-04  4704   0.686E-02
   1 F= -.13765664E+04 E0= -.13765664E+04  d E =-.167813E-15
the core state eigenenergies are
  55-  1s  -4904.6073  2s   -542.4359  2p   -450.2860

       N       E                     dE             d eps       ncg     rms          rms(c)
DAV:  15    -0.148780009278E+04    0.11646E-03   -0.13486E-03  7118   0.931E-02    0.692E-02
DAV:  16    -0.148780008759E+04    0.51924E-05   -0.37799E-04  4632   0.520E-02
   1 F= -.14878001E+04 E0= -.14878001E+04  d E =-.453003E-56
```

The transitions use 944 bands on a 3×3×2 mesh, and are amplified 900000 times. These are VASP's rows round the strongest, with the energy in eV on its own scale and ε₂ along xx, yy and zz, cut of the off-diagonal columns, which aren't used:

```
   4883.276053252031      0.219918447848      0.162662394975      0.618518298814
   4883.301829157059      0.259932768200      0.209913023531      0.651514095834
   4883.327605062087      0.255730451041      0.240155943828      0.644134265637
   4883.353380967115      0.241482398587      0.243403075162      0.650272910882
   4883.379156872144      0.248304593196      0.224995687745      0.737222605939
   4883.404932777172      0.276539417460      0.211907566046      0.862583820470
   4883.430708682200      0.304772089939      0.217605350729      0.901175856628
   4883.456484587228      0.305266398188      0.233132204638      0.827187628500
   4883.482260492257      0.280312262375      0.274716011079      0.745125255357
   4883.508036397285      0.254923681419      0.349652064457      0.695319918969
   4883.533812302313      0.241918058784      0.407463619571      0.613950929662
   4883.559588207341      0.245908002654      0.403028249669      0.493554851793
   4883.585364112369      0.265564775968      0.356574129299      0.405265898911
```

In the strongest row the mean of xx, yy and zz is 0.475, so before any further broadening σ = 4883.4 eV × (0.475/900000) × 1059 Å³/(ħc = 1973.3 eV Å) = 0.138 Mb, as 1 Å² is 100 Mb. The table's scale differs from the bands' by a constant, and on theirs that row is at 19.08 eV.

With the PAW file's arbitrary constant, the hole changes the energy by (-1487.800) − (-1376.566) = -111.234 eV, and the lowest empty level is at 4.240 eV. So on the scale with that constant, which isn't the photon's energy, the transitions begin at -106.994 eV. This site stands for Ti2, Ti3.

A hole in Ti4's 1s shell, on a 2×2×2 mesh. The settings with the hole are below, and then the last cycles without it and with it.

```
ENCUT = 450
LREAL = Auto
NBANDS = 357
ISMEAR = 0
SIGMA = 0.03
NELECT = 686.0
METAGGA = R2SCAN
ICORELEVEL = 2
CLNT = 2
CLN = 1
CLL = 0
CLZ = 1

       N       E                     dE             d eps       ncg     rms          rms(c)
DAV:   8    -0.137656517454E+04   -0.79629E-05   -0.17221E-03  7599   0.114E-01    0.746E-02
DAV:   9    -0.137656517275E+04    0.17917E-05   -0.55350E-04  5824   0.772E-02
   1 F= -.13765652E+04 E0= -.13765652E+04  d E =-.687716E-15
the core state eigenenergies are
  55-  1s  -4904.6203  2s   -542.4455  2p   -450.2959

       N       E                     dE             d eps       ncg     rms          rms(c)
DAV:  14    -0.148776925580E+04    0.15525E-03   -0.22509E-03  8431   0.174E-01    0.137E-01
DAV:  15    -0.148776924530E+04    0.10496E-04   -0.88489E-04  6496   0.795E-02
   1 F= -.14877692E+04 E0= -.14877692E+04  d E =-.178522E-11
```

The transitions use 944 bands on a 3×3×2 mesh, and are amplified 900000 times. These are VASP's rows round the strongest, with the energy in eV on its own scale and ε₂ along xx, yy and zz, cut of the off-diagonal columns, which aren't used:

```
   4883.894124112408      0.605134480993      0.670059737243      0.525531143047
   4883.919901302527      0.605148078603      0.668580305806      0.491261648351
   4883.945678492646      0.542334515198      0.527184117676      0.424324487963
   4883.971455682765      0.539761101030      0.384995895246      0.425966536419
   4883.997232872884      0.634320529499      0.350509726471      0.519597542492
   4884.023010063002      0.738777477787      0.402294905098      0.615884342220
   4884.048787253121      0.737978337976      0.478020841940      0.625863968595
   4884.074564443241      0.615422021517      0.515965344148      0.555728320520
   4884.100341633360      0.451135560834      0.465024654247      0.455491686997
   4884.126118823478      0.324332951412      0.363167961654      0.376119554793
   4884.151896013597      0.283506950582      0.305542896805      0.357528426416
   4884.177673203716      0.336028014067      0.316550436371      0.375625570575
   4884.203450393835      0.446296582552      0.362224202349      0.383870098305
```

In the strongest row the mean of xx, yy and zz is 0.614, so before any further broadening σ = 4884.0 eV × (0.614/900000) × 1059 Å³/(ħc = 1973.3 eV Å) = 0.179 Mb, as 1 Å² is 100 Mb. The table's scale differs from the bands' by a constant, and on theirs that row is at 19.70 eV.

With the PAW file's arbitrary constant, the hole changes the energy by (-1487.769) − (-1376.565) = -111.204 eV, and the lowest empty level is at 4.176 eV. So on the scale with that constant, which isn't the photon's energy, the transitions begin at -107.028 eV. This site stands for Ti4.

A hole in Ti5's 1s shell, on a 2×2×2 mesh. The settings with the hole are below, and then the last cycles without it and with it.

```
ENCUT = 450
LREAL = Auto
NBANDS = 357
ISMEAR = 0
SIGMA = 0.03
NELECT = 686.0
METAGGA = R2SCAN
ICORELEVEL = 2
CLNT = 2
CLN = 1
CLL = 0
CLZ = 1

       N       E                     dE             d eps       ncg     rms          rms(c)
DAV:   8    -0.137656241735E+04   -0.94851E-05   -0.20010E-03  8177   0.118E-01    0.778E-02
DAV:   9    -0.137656240645E+04    0.10904E-04   -0.47081E-04  5284   0.798E-02
   1 F= -.13765624E+04 E0= -.13765624E+04  d E =-.263412E-14
the core state eigenenergies are
  55-  1s  -4904.7945  2s   -542.6009  2p   -450.4532

       N       E                     dE             d eps       ncg     rms          rms(c)
DAV:  15    -0.148766040075E+04   -0.20373E-04   -0.21711E-03  6297   0.948E-02    0.618E-02
DAV:  16    -0.148766038552E+04    0.15232E-04   -0.19340E-04  3728   0.534E-02
   1 F= -.14876604E+04 E0= -.14876604E+04  d E =-.934140E-61
```

The transitions use 944 bands on a 3×3×2 mesh, and are amplified 900000 times. These are VASP's rows round the strongest, with the energy in eV on its own scale and ε₂ along xx, yy and zz, cut of the off-diagonal columns, which aren't used:

```
   4883.469331708261      0.388093213603      0.412769355314      0.394317118112
   4883.495110897105      0.385324769241      0.376844993308      0.331345063367
   4883.520890085951      0.445412939341      0.344782664138      0.296662720882
   4883.546669274796      0.556465557461      0.337276775578      0.310944026694
   4883.572448463640      0.668113071457      0.334221977181      0.387148523562
   4883.598227652486      0.712066216883      0.322415736079      0.497157251742
   4883.624006841331      0.652992875451      0.331758626850      0.580940040584
   4883.649786030176      0.520760678923      0.382517427580      0.627638913545
   4883.675565219020      0.395303071246      0.445661617417      0.688984990174
   4883.701344407866      0.331949996137      0.460821128836      0.753421970737
   4883.727123596711      0.314651635152      0.413617224585      0.750035659283
   4883.752902785556      0.317167700883      0.364206673630      0.671618689400
   4883.778681974401      0.333110926975      0.346880340519      0.559164321478
```

In the strongest row the mean of xx, yy and zz is 0.522, so before any further broadening σ = 4883.6 eV × (0.522/900000) × 1059 Å³/(ħc = 1973.3 eV Å) = 0.152 Mb, as 1 Å² is 100 Mb. The table's scale differs from the bands' by a constant, and on theirs that row is at 19.28 eV.

With the PAW file's arbitrary constant, the hole changes the energy by (-1487.660) − (-1376.562) = -111.098 eV, and the lowest empty level is at 4.168 eV. So on the scale with that constant, which isn't the photon's energy, the transitions begin at -106.930 eV. This site stands for Ti5, Ti9.

A hole in Ti7's 1s shell, on a 2×2×2 mesh. The settings with the hole are below, and then the last cycles without it and with it.

```
ENCUT = 450
LREAL = Auto
NBANDS = 357
ISMEAR = 0
SIGMA = 0.03
NELECT = 686.0
METAGGA = R2SCAN
ICORELEVEL = 2
CLNT = 2
CLN = 1
CLL = 0
CLZ = 1

       N       E                     dE             d eps       ncg     rms          rms(c)
DAV:   8    -0.137656315737E+04   -0.38341E-04   -0.28964E-03  8919   0.134E-01    0.827E-02
DAV:   9    -0.137656313284E+04    0.24526E-04   -0.56143E-04  6099   0.818E-02
   1 F= -.13765631E+04 E0= -.13765631E+04  d E =-.451721E-11
the core state eigenenergies are
  55-  1s  -4904.8289  2s   -542.6285  2p   -450.4815

       N       E                     dE             d eps       ncg     rms          rms(c)
DAV:  14    -0.148764478574E+04    0.26556E-03   -0.25624E-03  7755   0.169E-01    0.901E-02
DAV:  15    -0.148764479326E+04   -0.75244E-05   -0.68200E-04  5140   0.744E-02
   1 F= -.14876448E+04 E0= -.14876448E+04  d E =-.132328E-60
```

The transitions use 944 bands on a 3×3×2 mesh, and are amplified 900000 times. These are VASP's rows round the strongest, with the energy in eV on its own scale and ε₂ along xx, yy and zz, cut of the off-diagonal columns, which aren't used:

```
   4883.543845665952      0.327486811843      0.228146626661      0.280283906850
   4883.569624710839      0.406754721374      0.216466857530      0.329891831251
   4883.595403755725      0.448893052675      0.217843275848      0.348832902611
   4883.621182800611      0.434320920857      0.271442834207      0.338569900839
   4883.646961845498      0.422339417341      0.372409633897      0.351721722449
   4883.672740890383      0.413120027592      0.457538856865      0.409849730896
   4883.698519935269      0.353375542496      0.473614088216      0.468914576175
   4883.724298980155      0.278718331197      0.438154083575      0.468070104200
   4883.750078025042      0.267081680091      0.420681836689      0.406054715427
   4883.775857069928      0.311449497271      0.443237893969      0.342216331980
   4883.801636114814      0.337621909834      0.457011467817      0.317899564364
   4883.827415159701      0.301495161977      0.437783895293      0.335824296260
   4883.853194204587      0.236045233734      0.423066930629      0.383597245168
```

In the strongest row the mean of xx, yy and zz is 0.432, so before any further broadening σ = 4883.7 eV × (0.432/900000) × 1059 Å³/(ħc = 1973.3 eV Å) = 0.126 Mb, as 1 Å² is 100 Mb. The table's scale differs from the bands' by a constant, and on theirs that row is at 19.35 eV.

With the PAW file's arbitrary constant, the hole changes the energy by (-1487.645) − (-1376.563) = -111.082 eV, and the lowest empty level is at 4.179 eV. So on the scale with that constant, which isn't the photon's energy, the transitions begin at -106.903 eV. This site stands for Ti7.

A hole in Ti8's 1s shell, on a 2×2×2 mesh. The settings with the hole are below, and then the last cycles without it and with it.

```
ENCUT = 450
LREAL = Auto
NBANDS = 357
ISMEAR = 0
SIGMA = 0.03
NELECT = 686.0
METAGGA = R2SCAN
ICORELEVEL = 2
CLNT = 2
CLN = 1
CLL = 0
CLZ = 1

       N       E                     dE             d eps       ncg     rms          rms(c)
DAV:   8    -0.137655403651E+04    0.33326E-04   -0.19628E-03  8660   0.121E-01    0.764E-02
DAV:   9    -0.137655404161E+04   -0.51074E-05   -0.59388E-04  5768   0.710E-02
   1 F= -.13765540E+04 E0= -.13765540E+04  d E =-.168678E-11
the core state eigenenergies are
  55-  1s  -4904.9557  2s   -542.7632  2p   -450.6157

       N       E                     dE             d eps       ncg     rms          rms(c)
DAV:  14    -0.148755218420E+04    0.79178E-04   -0.35859E-03  6912   0.135E-01    0.860E-02
DAV:  15    -0.148755216347E+04    0.20727E-04   -0.45108E-04  4929   0.726E-02
   1 F= -.14875522E+04 E0= -.14875522E+04  d E =-.247835E-11
```

The transitions use 944 bands on a 3×3×2 mesh, and are amplified 900000 times. These are VASP's rows round the strongest, with the energy in eV on its own scale and ε₂ along xx, yy and zz, cut of the off-diagonal columns, which aren't used:

```
   4883.992447020632      0.443869200476      0.520045414278      0.278899217836
   4884.018225279991      0.463017569608      0.573829337269      0.281273431667
   4884.044003539351      0.498487903429      0.635893831797      0.275972617091
   4884.069781798711      0.523956136284      0.681029925618      0.272721481953
   4884.095560058071      0.512388031398      0.772465464925      0.278615805097
   4884.121338317431      0.462948742221      0.905919680445      0.314564362160
   4884.147116576791      0.403176699283      0.965898841904      0.384049352222
   4884.172894836150      0.364371927118      0.902973522552      0.428537201453
   4884.198673095510      0.349326927460      0.795022270625      0.392571315305
   4884.224451354869      0.364407337118      0.723819608102      0.317796728795
   4884.250229614229      0.407257993468      0.656504788427      0.273913833973
   4884.276007873589      0.436384117708      0.531098724371      0.287208371450
   4884.301786132949      0.432990821539      0.396577639121      0.377608656698
```

In the strongest row the mean of xx, yy and zz is 0.584, so before any further broadening σ = 4884.1 eV × (0.584/900000) × 1059 Å³/(ħc = 1973.3 eV Å) = 0.17 Mb, as 1 Å² is 100 Mb. The table's scale differs from the bands' by a constant, and on theirs that row is at 19.80 eV.

With the PAW file's arbitrary constant, the hole changes the energy by (-1487.552) − (-1376.554) = -110.998 eV, and the lowest empty level is at 4.120 eV. So on the scale with that constant, which isn't the photon's energy, the transitions begin at -106.878 eV. This site stands for Ti6, Ti8.

A hole in Sr1's 1s shell, on a 2×2×2 mesh. The settings with the hole are below, and then the last cycles without it and with it.

```
ENCUT = 450
LREAL = Auto
NBANDS = 356
ISMEAR = 0
SIGMA = 0.03
METAGGA = R2SCAN
ICORELEVEL = 2
CLNT = 3
CLN = 1
CLL = 0
CLZ = 1
NELECT = 684.0

       N       E                     dE             d eps       ncg     rms          rms(c)
DAV:   9    -0.137892006925E+04    0.90718E-04   -0.17581E-03  5504   0.826E-02    0.521E-02
DAV:  10    -0.137892010344E+04   -0.34189E-04   -0.35127E-04  4320   0.471E-02
   1 F= -.13789201E+04 E0= -.13789201E+04  d E =-.215926E-12
the core state eigenenergies are
  73-  1s -16008.6406  2s  -2175.5247  2p  -1936.7216  3s   -335.0022  3p   -256.6537
       3d   -126.9101

       N       E                     dE             d eps       ncg     rms          rms(c)
DAV:  57    -0.112564414762E+04   -0.27477E-04   -0.22127E-03  6336   0.947E-02    0.659E-01
DAV:  58    -0.112564416377E+04   -0.16149E-04   -0.33600E-04  4360   0.428E-02
   1 F= -.11256442E+04 E0= -.11256442E+04  d E =-.547933E-32
```

The transitions use 944 bands on a 3×3×2 mesh, and are amplified 1e+07 times. These are VASP's rows round the strongest, with the energy in eV on its own scale and ε₂ along xx, yy and zz, cut of the off-diagonal columns, which aren't used:

```
  15949.908396789835      0.530080003173      0.238403278437      0.621657114647
  15949.933217400772      0.526872123318      0.235240039201      0.610030509952
  15949.958038011708      0.613811080687      0.334452165147      0.913257629280
  15949.982858622645      0.772244989932      0.486749956844      1.430598410373
  15950.007679233580      0.995878327583      0.640678022830      2.042585150968
  15950.032499844518      1.212196498034      0.722002020098      2.489050317553
  15950.057320455455      1.407430447572      0.726210212688      2.485072645625
  15950.082141066390      1.526652154664      0.693631404018      2.093829817986
  15950.106961677327      1.459162309009      0.616082472808      1.688153294898
  15950.131782288263      1.320409327466      0.499693272709      1.507922774068
  15950.156602899200      1.258708537236      0.373501572621      1.379728923188
  15950.181423510136      1.164497702597      0.238410742293      1.078521937091
  15950.206244121073      0.976074336964      0.122011352889      0.750181178168
```

In the strongest row the mean of xx, yy and zz is 1.54, so before any further broadening σ = 15950.1 eV × (1.54/1e+07) × 1059 Å³/(ħc = 1973.3 eV Å) = 0.132 Mb, as 1 Å² is 100 Mb. The table's scale differs from the bands' by a constant, and on theirs that row is at 15.99 eV.

With the PAW file's arbitrary constant, the hole changes the energy by (-1125.644) − (-1378.920) = 253.276 eV, and the lowest empty level is at 5.511 eV. So on the scale with that constant, which isn't the photon's energy, the transitions begin at 258.787 eV. This site stands for Sr1, Sr3.

A hole in Sr2's 1s shell, on a 2×2×2 mesh. The settings with the hole are below, and then the last cycles without it and with it.

```
ENCUT = 450
LREAL = Auto
NBANDS = 356
ISMEAR = 0
SIGMA = 0.03
METAGGA = R2SCAN
ICORELEVEL = 2
CLNT = 3
CLN = 1
CLL = 0
CLZ = 1
NELECT = 684.0

       N       E                     dE             d eps       ncg     rms          rms(c)
DAV:   9    -0.137891677519E+04    0.45078E-04   -0.12740E-03  5872   0.829E-02    0.660E-02
DAV:  10    -0.137891678594E+04   -0.10751E-04   -0.24488E-04  4072   0.454E-02
   1 F= -.13789168E+04 E0= -.13789168E+04  d E =-.195845E-13
the core state eigenenergies are
  73-  1s -16008.8251  2s  -2175.7038  2p  -1936.9015  3s   -335.1685  3p   -256.8198
       3d   -127.0762

       N       E                     dE             d eps       ncg     rms          rms(c)
DAV:  70    -0.112544760878E+04   -0.18842E-03   -0.12549E-05  3028   0.751E-03    0.469E-01
DAV:  71    -0.112544752203E+04    0.86754E-04   -0.70989E-06  2932   0.664E-03
   1 F= -.11254475E+04 E0= -.11254475E+04  d E =-.919754E-40
```

The transitions use 944 bands on a 3×3×2 mesh, and are amplified 1e+07 times. These are VASP's rows round the strongest, with the energy in eV on its own scale and ε₂ along xx, yy and zz, cut of the off-diagonal columns, which aren't used:

```
  15950.027943473666      0.840998453306      0.544951493192      0.935082041700
  15950.052765162774      0.658954221080      0.660860272978      0.860487815075
  15950.077586851883      0.644107600517      0.777995761643      1.022196218878
  15950.102408540992      0.877882161337      0.783552288804      1.205386478371
  15950.127230230102      1.320112304587      0.728964823897      1.291149028107
  15950.152051919211      1.837604540344      0.778740255296      1.430229705422
  15950.176873608320      2.164998740473      0.884659273348      1.599534331506
  15950.201695297428      2.049340884656      0.824299197899      1.481596670568
  15950.226516986537      1.538939521635      0.578194246518      1.036953968969
  15950.251338675645      1.074148592906      0.388519773753      0.657183043939
  15950.276160364754      0.984517676070      0.387679205138      0.615618484684
  15950.300982053863      1.125850998135      0.461560341446      0.770847888985
  15950.325803742971      1.262674630452      0.486748004493      0.854805401731
```

In the strongest row the mean of xx, yy and zz is 1.55, so before any further broadening σ = 15950.2 eV × (1.55/1e+07) × 1059 Å³/(ħc = 1973.3 eV Å) = 0.133 Mb, as 1 Å² is 100 Mb. The table's scale differs from the bands' by a constant, and on theirs that row is at 16.11 eV.

With the PAW file's arbitrary constant, the hole changes the energy by (-1125.448) − (-1378.917) = 253.469 eV, and the lowest empty level is at 5.607 eV. So on the scale with that constant, which isn't the photon's energy, the transitions begin at 259.076 eV. This site stands for Sr2.

A hole in Sr4's 1s shell, on a 2×2×2 mesh. The settings with the hole are below, and then the last cycles without it and with it.

```
ENCUT = 450
LREAL = Auto
NBANDS = 356
ISMEAR = 0
SIGMA = 0.03
METAGGA = R2SCAN
ICORELEVEL = 2
CLNT = 3
CLN = 1
CLL = 0
CLZ = 1
NELECT = 684.0

       N       E                     dE             d eps       ncg     rms          rms(c)
DAV:   7    -0.137891828178E+04   -0.56081E-04   -0.42648E-03  6928   0.142E-01    0.103E-01
DAV:   8    -0.137891822250E+04    0.59279E-04   -0.77484E-04  5768   0.794E-02
   1 F= -.13789182E+04 E0= -.13789182E+04  d E =-.648025E-13
the core state eigenenergies are
  73-  1s -16008.7496  2s  -2175.6298  2p  -1936.8272  3s   -335.0982  3p   -256.7496
       3d   -127.0060

       N       E                     dE             d eps       ncg     rms          rms(c)
DAV:  18    -0.112553613172E+04    0.39403E-04   -0.96897E-04  5976   0.786E-02    0.188E+00
DAV:  19    -0.112553612808E+04    0.36359E-05   -0.53414E-04  5088   0.658E-02
   1 F= -.11255361E+04 E0= -.11255361E+04  d E =-.940701E-14
```

The transitions use 944 bands on a 3×3×2 mesh, and are amplified 1e+07 times. These are VASP's rows round the strongest, with the energy in eV on its own scale and ε₂ along xx, yy and zz, cut of the off-diagonal columns, which aren't used:

```
  15950.262935674893      1.537163336950      0.291857552213      1.144607066631
  15950.287754863657      0.994163219320      0.205041535874      0.682730724182
  15950.312574052421      0.587376001771      0.180444650508      0.381656191654
  15950.337393241187      0.576792989101      0.370245036090      0.430681774835
  15950.362212429951      0.916842180533      0.945051737522      0.839702509540
  15950.387031618715      1.372127373929      1.761773420697      1.372421436606
  15950.411850807481      1.583644128316      2.305980782363      1.594329154999
  15950.436669996245      1.351827308852      2.319894935623      1.336065435653
  15950.461489185009      0.914017239339      2.049267534229      0.906987122091
  15950.486308373775      0.596793196229      1.738133258431      0.609919727061
  15950.511127562539      0.475539707056      1.460196896141      0.468636285361
  15950.535946751303      0.517269531119      1.302509519414      0.470908034073
  15950.560765940068      0.666907132413      1.312333029705      0.584808778558
```

In the strongest row the mean of xx, yy and zz is 1.83, so before any further broadening σ = 15950.4 eV × (1.83/1e+07) × 1059 Å³/(ħc = 1973.3 eV Å) = 0.156 Mb, as 1 Å² is 100 Mb. The table's scale differs from the bands' by a constant, and on theirs that row is at 16.34 eV.

With the PAW file's arbitrary constant, the hole changes the energy by (-1125.536) − (-1378.918) = 253.382 eV, and the lowest empty level is at 5.597 eV. So on the scale with that constant, which isn't the photon's energy, the transitions begin at 258.979 eV. This site stands for Sr4.

A hole in Sr5's 1s shell, on a 2×2×2 mesh. The settings with the hole are below, and then the last cycles without it and with it.

```
ENCUT = 450
LREAL = Auto
NBANDS = 356
ISMEAR = 0
SIGMA = 0.03
METAGGA = R2SCAN
ICORELEVEL = 2
CLNT = 3
CLN = 1
CLL = 0
CLZ = 1
NELECT = 684.0

       N       E                     dE             d eps       ncg     rms          rms(c)
DAV:   9    -0.137892080982E+04    0.17351E-03   -0.21117E-03  5304   0.880E-02    0.532E-02
DAV:  10    -0.137892085344E+04   -0.43627E-04   -0.69389E-04  5736   0.541E-02
   1 F= -.13789209E+04 E0= -.13789209E+04  d E =-.966770E-14
the core state eigenenergies are
  73-  1s -16008.5753  2s  -2175.4605  2p  -1936.6572  3s   -334.9396  3p   -256.5912
       3d   -126.8476

       N       E                     dE             d eps       ncg     rms          rms(c)
DAV: 108    -0.112571211003E+04    0.42026E-04   -0.90162E-04  5520   0.636E-02    0.219E-01
DAV: 109    -0.112571209208E+04    0.17956E-04   -0.32889E-04  4536   0.403E-02
   1 F= -.11257121E+04 E0= -.11257121E+04  d E =-.721683E-33
```

The transitions use 944 bands on a 3×3×2 mesh, and are amplified 1e+07 times. These are VASP's rows round the strongest, with the energy in eV on its own scale and ε₂ along xx, yy and zz, cut of the off-diagonal columns, which aren't used:

```
  15950.290332413608      0.621702305773      0.233745377382      1.338199623494
  15950.315151642117      0.603956579408      0.092298238046      1.590639604518
  15950.339970870626      0.517168785527      0.059808126288      1.495658669993
  15950.364790099135      0.370642637845      0.078641634693      1.631433675110
  15950.389609327642      0.312006196852      0.134349397849      2.548997941432
  15950.414428556151      0.334712452089      0.189094043659      3.676683555951
  15950.439247784660      0.314056106363      0.193498177506      3.897699878297
  15950.464067013168      0.241215038226      0.156727983283      3.014121803246
  15950.488886241676      0.220704594345      0.146145662607      1.788190257793
  15950.513705470185      0.297853570872      0.216860198365      0.937807475230
  15950.538524698693      0.383451425423      0.360133025164      0.574575105023
  15950.563343927202      0.408886900578      0.520713217100      0.457445075894
  15950.588163155709      0.478835989217      0.641998092354      0.464249312827
```

In the strongest row the mean of xx, yy and zz is 1.47, so before any further broadening σ = 15950.4 eV × (1.47/1e+07) × 1059 Å³/(ħc = 1973.3 eV Å) = 0.126 Mb, as 1 Å² is 100 Mb. The table's scale differs from the bands' by a constant, and on theirs that row is at 16.37 eV.

With the PAW file's arbitrary constant, the hole changes the energy by (-1125.712) − (-1378.921) = 253.209 eV, and the lowest empty level is at 5.512 eV. So on the scale with that constant, which isn't the photon's energy, the transitions begin at 258.721 eV. This site stands for Sr5.

### Sr5Ti9Hg3PbO27, polymorph F3, ordering F3-1

Within 0.02 Å its space group is P1, and its cell of 45 atoms has these vectors in Å, which fix x, y and z: a₁ = (5.4981, -0.0012, 0.0000); a₂ = (-2.7490, 8.2015, 0.0134); a₃ = (-0.0021, -0.1753, 11.7450). Each atom's number in VASP's tables for this cell (a supercell has its own), its site and its fractional coordinates are:

(This output is printed above, under “Field gradients at the nuclei of Sr5Ti9Hg3PbO27, polymorph F3”.)

(This table is printed above, under “NMR shieldings of Sr5Ti9Hg3PbO27, polymorph F3”.)

Its holes are made in a supercell of 90 atoms, in which a hole's images lie at least 8.6 Å away. The electron leaves the cell, whose charge a uniform background cancels.

With this electronic permittivity, from r²SCAN for independent particles, the images' energy is 0.312 eV.

```
  frequency dependent      REAL DIELECTRIC FUNCTION (independent particle, no local field effects) density-density
     E(ev)        X           Y           Z
  ------------------------------------------------
    0.000000    6.159533    6.534626    6.052070
```

Only the diagonal is shown and used.

A hole in O1's 1s shell, on a 2×2×2 mesh. The settings with the hole are below, and then the last cycles without it and with it.

(This output is printed above, under “Core-level photoemission of Sr5Ti9Hg3PbO27, polymorph F3”.)

The transitions use 944 bands on a 3×3×2 mesh, and are amplified 10000 times. These are VASP's rows round the strongest, with the energy in eV on its own scale and ε₂ along xx, yy and zz, cut of the off-diagonal columns, which aren't used:

```
    522.823024860747      0.129398242413      0.029808746808      0.138526340590
    522.845393276337      0.211951044729      0.037494865038      0.204757081367
    522.867761691928      0.347510673540      0.047937839236      0.323692357836
    522.890130107518      0.534733834856      0.058979271963      0.498652539738
    522.912498523108      0.756017227546      0.072217823841      0.713441101624
    522.934866938698      0.943584714336      0.088978829533      0.896383085706
    522.957235354288      1.009640695670      0.107113570153      0.959500548180
    522.979603769879      0.939804282753      0.123223982376      0.894194213015
    523.001972185469      0.819439274228      0.134387242172      0.784767368246
    523.024340601059      0.735280401144      0.137681839198      0.710545475610
    523.046709016649      0.676716341576      0.132265336128      0.661103476189
    523.069077432240      0.586930190576      0.121296985332      0.576984661016
    523.091445847830      0.483327939980      0.111752569244      0.457043762147
```

In the strongest row the mean of xx, yy and zz is 0.692, so before any further broadening σ = 523.0 eV × (0.692/10000) × 1059 Å³/(ħc = 1973.3 eV Å) = 1.94 Mb, as 1 Å² is 100 Mb. The table's scale differs from the bands' by a constant, and on theirs that row is at 8.25 eV.

With the PAW file's arbitrary constant, the hole changes the energy by (-1506.138) − (-1374.253) = -131.884 eV, and the lowest empty level is at 5.437 eV. So on the scale with that constant, which isn't the photon's energy, the transitions begin at -126.447 eV. This site stands for O1.

A hole in O11's 1s shell, on a 2×2×2 mesh. The settings with the hole are below, and then the last cycles without it and with it.

(This output is printed above, under “Core-level photoemission of Sr5Ti9Hg3PbO27, polymorph F3”.)

The transitions use 944 bands on a 3×3×2 mesh, and are amplified 10000 times. These are VASP's rows round the strongest, with the energy in eV on its own scale and ε₂ along xx, yy and zz, cut of the off-diagonal columns, which aren't used:

```
    533.608022831866      0.119231615166      1.148490782562      0.430661308886
    533.630385226879      0.103258710098      0.996349760595      0.361129596801
    533.652747621891      0.097515448348      0.849168449491      0.281093272734
    533.675110016903      0.106283953567      0.920283160761      0.233342457520
    533.697472411915      0.122894653773      1.204168219460      0.220841923091
    533.719834806927      0.133455158872      1.456001324210      0.223279911792
    533.742197201940      0.131841238893      1.484950227037      0.225365323827
    533.764559596952      0.126872020631      1.368763757318      0.229712001674
    533.786921991964      0.130198439336      1.271870442136      0.244683192154
    533.809284386976      0.142040945896      1.228622810946      0.269062853820
    533.831646781989      0.153963977587      1.200176066832      0.286957793042
    533.854009177001      0.161227381578      1.181309837266      0.281511820985
    533.876371572013      0.161880835211      1.183193962736      0.259478975513
```

In the strongest row the mean of xx, yy and zz is 0.614, so before any further broadening σ = 533.7 eV × (0.614/10000) × 1059 Å³/(ħc = 1973.3 eV Å) = 1.76 Mb, as 1 Å² is 100 Mb. The table's scale differs from the bands' by a constant, and on theirs that row is at 19.04 eV.

With the PAW file's arbitrary constant, the hole changes the energy by (-1506.215) − (-1374.253) = -131.962 eV, and the lowest empty level is at 5.439 eV. So on the scale with that constant, which isn't the photon's energy, the transitions begin at -126.523 eV. This site stands for O9, O10, O11.

A hole in O14's 1s shell, on a 2×2×2 mesh. The settings with the hole are below, and then the last cycles without it and with it.

(This output is printed above, under “Core-level photoemission of Sr5Ti9Hg3PbO27, polymorph F3”.)

The transitions use 944 bands on a 3×3×2 mesh, and are amplified 10000 times. These are VASP's rows round the strongest, with the energy in eV on its own scale and ε₂ along xx, yy and zz, cut of the off-diagonal columns, which aren't used:

```
    522.674076975464      0.008623937415      0.070195885660      0.018606024666
    522.696456686023      0.007727312783      0.209794362292      0.036853275555
    522.718836396583      0.011284356987      0.502961287742      0.081685504872
    522.741216107143      0.016570664929      0.915611081391      0.146943985842
    522.763595817703      0.019904314972      1.370838595019      0.218800703935
    522.785975528263      0.021614373262      1.827099947269      0.288919857604
    522.808355238823      0.025397328839      2.143562134505      0.337024520560
    522.830734949383      0.032355904392      2.071702573388      0.328160593036
    522.853114659943      0.037822496673      1.617999723296      0.261531848132
    522.875494370503      0.035898918320      1.094898665380      0.180707578396
    522.897874081062      0.027166272033      0.728978214036      0.123112458728
    522.920253791622      0.018494578854      0.517411062842      0.095009290848
    522.942633502182      0.015213782292      0.406157185295      0.089232334694
```

In the strongest row the mean of xx, yy and zz is 0.835, so before any further broadening σ = 522.8 eV × (0.835/10000) × 1059 Å³/(ħc = 1973.3 eV Å) = 2.34 Mb, as 1 Å² is 100 Mb. The table's scale differs from the bands' by a constant, and on theirs that row is at 8.10 eV.

With the PAW file's arbitrary constant, the hole changes the energy by (-1506.141) − (-1374.253) = -131.887 eV, and the lowest empty level is at 5.307 eV. So on the scale with that constant, which isn't the photon's energy, the transitions begin at -126.580 eV. This site stands for O14.

A hole in O16's 1s shell, on a 2×2×2 mesh. The settings with the hole are below, and then the last cycles without it and with it.

(This output is printed above, under “Core-level photoemission of Sr5Ti9Hg3PbO27, polymorph F3”.)

The transitions use 944 bands on a 3×3×2 mesh, and are amplified 10000 times. These are VASP's rows round the strongest, with the energy in eV on its own scale and ε₂ along xx, yy and zz, cut of the off-diagonal columns, which aren't used:

```
    519.934658226381      0.125680232865      0.219875459151      0.011311102686
    519.956999082369      0.142868993346      0.247527548249      0.015366918052
    519.979339938357      0.180334376431      0.308076024992      0.027676653807
    520.001680794345      0.324537295649      0.554257116908      0.062003535819
    520.024021650333      0.593447762701      1.028379149128      0.120491681987
    520.046362506322      0.871293188036      1.541720320947      0.181315241631
    520.068703362310      0.994615447848      1.798453458531      0.212972521400
    520.091044218298      0.891681823394      1.638753822815      0.199100575930
    520.113385074286      0.626919055074      1.160015964461      0.147496199037
    520.135725930274      0.339051947865      0.626031252739      0.084130376585
    520.158066786262      0.137107353670      0.251336843398      0.035627553503
    520.180407642251      0.040358687172      0.073743842265      0.010947584338
    520.202748498239      0.008675515229      0.017500326185      0.002773413092
```

In the strongest row the mean of xx, yy and zz is 1, so before any further broadening σ = 520.1 eV × (1/10000) × 1059 Å³/(ħc = 1973.3 eV Å) = 2.8 Mb, as 1 Å² is 100 Mb. The table's scale differs from the bands' by a constant, and on theirs that row is at 5.36 eV.

With the PAW file's arbitrary constant, the hole changes the energy by (-1506.013) − (-1374.254) = -131.759 eV, and the lowest empty level is at 5.237 eV. So on the scale with that constant, which isn't the photon's energy, the transitions begin at -126.522 eV. This site stands for O16.

A hole in O18's 1s shell, on a 2×2×2 mesh. The settings with the hole are below, and then the last cycles without it and with it.

(This output is printed above, under “Core-level photoemission of Sr5Ti9Hg3PbO27, polymorph F3”.)

The transitions use 944 bands on a 3×3×2 mesh, and are amplified 10000 times. These are VASP's rows round the strongest, with the energy in eV on its own scale and ε₂ along xx, yy and zz, cut of the off-diagonal columns, which aren't used:

```
    520.119787795854      0.573968977422      0.916679490880      0.125628156417
    520.142166325385      0.502740314652      0.874813186254      0.091383005331
    520.164544854916      0.397386341358      0.796214139318      0.077177833146
    520.186923384447      0.341688165975      0.845469515336      0.099131215806
    520.209301913978      0.397814261474      1.105952359966      0.146666624254
    520.231680443509      0.532111393128      1.377926752790      0.187603353623
    520.254058973039      0.637993283680      1.357523801103      0.201238948966
    520.276437502570      0.668766918189      1.071652358206      0.210413919377
    520.298816032101      0.650411011531      0.835532517644      0.252409026199
    520.321194561632      0.594813459208      0.852387885080      0.326991935151
    520.343573091163      0.506315831302      1.068661945166      0.391085128425
    520.365951620694      0.418191722729      1.275931454788      0.390907743855
    520.388330150225      0.357315759383      1.282665682643      0.312493809576
```

In the strongest row the mean of xx, yy and zz is 0.732, so before any further broadening σ = 520.3 eV × (0.732/10000) × 1059 Å³/(ħc = 1973.3 eV Å) = 2.04 Mb, as 1 Å² is 100 Mb. The table's scale differs from the bands' by a constant, and on theirs that row is at 5.55 eV.

With the PAW file's arbitrary constant, the hole changes the energy by (-1506.010) − (-1374.255) = -131.755 eV, and the lowest empty level is at 5.239 eV. So on the scale with that constant, which isn't the photon's energy, the transitions begin at -126.517 eV. This site stands for O17, O18, O22.

A hole in O23's 1s shell, on a 2×2×2 mesh. The settings with the hole are below, and then the last cycles without it and with it.

(This output is printed above, under “Core-level photoemission of Sr5Ti9Hg3PbO27, polymorph F3”.)

The transitions use 944 bands on a 3×3×2 mesh, and are amplified 10000 times. These are VASP's rows round the strongest, with the energy in eV on its own scale and ε₂ along xx, yy and zz, cut of the off-diagonal columns, which aren't used:

```
    519.996695952606      0.164765653183      0.011797642403      0.396562115985
    520.019140843956      0.166585132664      0.025775757130      0.331488246768
    520.041585735306      0.260051584453      0.055866345296      0.422381139582
    520.064030626656      0.450073570218      0.097553167059      0.668332690310
    520.086475518006      0.687909943213      0.136394023329      0.963085335954
    520.108920409356      0.922922699884      0.162392110660      1.214669625531
    520.131365300706      1.073746076512      0.171269923603      1.343979353637
    520.153810192056      1.018876238192      0.155338528302      1.245825413572
    520.176255083406      0.753494493702      0.115973517284      0.927399609904
    520.198699974756      0.437179730856      0.071700325910      0.560856513663
    520.221144866106      0.206996797795      0.037978300162      0.288422340601
    520.243589757456      0.084385612684      0.017248949410      0.131728953144
    520.266034648806      0.039615469731      0.007236925137      0.065933352854
```

In the strongest row the mean of xx, yy and zz is 0.863, so before any further broadening σ = 520.1 eV × (0.863/10000) × 1059 Å³/(ħc = 1973.3 eV Å) = 2.41 Mb, as 1 Å² is 100 Mb. The table's scale differs from the bands' by a constant, and on theirs that row is at 5.43 eV.

With the PAW file's arbitrary constant, the hole changes the energy by (-1506.171) − (-1374.255) = -131.916 eV, and the lowest empty level is at 5.227 eV. So on the scale with that constant, which isn't the photon's energy, the transitions begin at -126.688 eV. This site stands for O2, O3, O15, O20, O23.

A hole in O24's 1s shell, on a 2×2×2 mesh. The settings with the hole are below, and then the last cycles without it and with it.

(This output is printed above, under “Core-level photoemission of Sr5Ti9Hg3PbO27, polymorph F3”.)

The transitions use 944 bands on a 3×3×2 mesh, and are amplified 10000 times. These are VASP's rows round the strongest, with the energy in eV on its own scale and ε₂ along xx, yy and zz, cut of the off-diagonal columns, which aren't used:

```
    520.451622828507      0.311314809270      0.265517097471      0.179618234206
    520.473982366256      0.228938869134      0.412979423088      0.156090208775
    520.496341904005      0.190315796430      0.655734644548      0.181054963854
    520.518701441754      0.193129192982      0.911356696338      0.261189364172
    520.541060979503      0.208903042736      1.129296468795      0.374556388929
    520.563420517253      0.222831924820      1.270480151575      0.464056488289
    520.585780055002      0.234118108747      1.272636918449      0.474504491991
    520.608139592751      0.250237571405      1.148557586816      0.424284009521
    520.630499130500      0.274652517573      1.004538380846      0.375190043660
    520.652858668249      0.294399269507      0.894821313470      0.340554309755
    520.675218205998      0.306049937601      0.783157274193      0.294127876495
    520.697577743748      0.336534932833      0.651985554586      0.241545947438
    520.719937281497      0.399209289218      0.531088269083      0.215644415245
```

In the strongest row the mean of xx, yy and zz is 0.66, so before any further broadening σ = 520.6 eV × (0.66/10000) × 1059 Å³/(ħc = 1973.3 eV Å) = 1.85 Mb, as 1 Å² is 100 Mb. The table's scale differs from the bands' by a constant, and on theirs that row is at 5.88 eV.

With the PAW file's arbitrary constant, the hole changes the energy by (-1505.972) − (-1374.254) = -131.718 eV, and the lowest empty level is at 5.164 eV. So on the scale with that constant, which isn't the photon's energy, the transitions begin at -126.554 eV. This site stands for O19, O21, O24.

A hole in O25's 1s shell, on a 2×2×2 mesh. The settings with the hole are below, and then the last cycles without it and with it.

(This output is printed above, under “Core-level photoemission of Sr5Ti9Hg3PbO27, polymorph F3”.)

The transitions use 944 bands on a 3×3×2 mesh, and are amplified 10000 times. These are VASP's rows round the strongest, with the energy in eV on its own scale and ε₂ along xx, yy and zz, cut of the off-diagonal columns, which aren't used:

```
    522.771862582057      0.078355011311      0.015741963926      0.053466935864
    522.794253818181      0.078945523275      0.015422258032      0.056300241109
    522.816645054305      0.107611960932      0.016459955524      0.088839067746
    522.839036290429      0.214167071171      0.024027702813      0.201901376679
    522.861427526553      0.467035712280      0.047315766161      0.456367116477
    522.883818762677      0.832529783588      0.085434734003      0.811626565639
    522.906209998801      1.102193959930      0.117423525563      1.062711289640
    522.928601234925      1.083364892667      0.119992791422      1.036130763325
    522.950992471049      0.852429746478      0.095544079641      0.826381924967
    522.973383707173      0.660356188097      0.068275049094      0.672548533671
    522.995774943297      0.614338882326      0.054162589386      0.649530615476
    523.018166179421      0.610101891149      0.050041589581      0.640306766010
    523.040557415545      0.555088715155      0.049790542791      0.568585898507
```

In the strongest row the mean of xx, yy and zz is 0.761, so before any further broadening σ = 522.9 eV × (0.761/10000) × 1059 Å³/(ħc = 1973.3 eV Å) = 2.14 Mb, as 1 Å² is 100 Mb. The table's scale differs from the bands' by a constant, and on theirs that row is at 8.20 eV.

With the PAW file's arbitrary constant, the hole changes the energy by (-1506.109) − (-1374.254) = -131.855 eV, and the lowest empty level is at 5.432 eV. So on the scale with that constant, which isn't the photon's energy, the transitions begin at -126.423 eV. This site stands for O4, O5, O6, O7, O8, O12, O13, O25, O26, O27.

A hole in Ti3's 1s shell, on a 2×2×2 mesh. The settings with the hole are below, and then the last cycles without it and with it.

```
ENCUT = 450
LREAL = Auto
NBANDS = 357
ISMEAR = 0
SIGMA = 0.03
NELECT = 686.0
METAGGA = R2SCAN
ICORELEVEL = 2
CLNT = 2
CLN = 1
CLL = 0
CLZ = 1

       N       E                     dE             d eps       ncg     rms          rms(c)
DAV:   8    -0.137664923691E+04   -0.20946E-04   -0.19909E-03  8465   0.130E-01    0.782E-02
DAV:   9    -0.137664923203E+04    0.48748E-05   -0.52558E-04  5328   0.669E-02
   1 F= -.13766492E+04 E0= -.13766492E+04  d E =-.143156E-43
the core state eigenenergies are
  55-  1s  -4904.9906  2s   -542.7980  2p   -450.6504

       N       E                     dE             d eps       ncg     rms          rms(c)
DAV:  14    -0.148765372457E+04    0.50159E-04   -0.45933E-03  7715   0.177E-01    0.111E-01
DAV:  15    -0.148765365005E+04    0.74524E-04   -0.83860E-04  6347   0.845E-02
   1 F= -.14876537E+04 E0= -.14876537E+04  d E =-.285725E-15
```

The transitions use 944 bands on a 3×3×2 mesh, and are amplified 900000 times. These are VASP's rows round the strongest, with the energy in eV on its own scale and ε₂ along xx, yy and zz, cut of the off-diagonal columns, which aren't used:

```
   4883.479229900462      0.273475686966      0.710776549269      0.223866151911
   4883.505006965196      0.360108172600      0.924169497964      0.223018536237
   4883.530784029930      0.445245339170      1.014199987146      0.217917439346
   4883.556561094664      0.504424174336      0.983553463315      0.234842815862
   4883.582338159398      0.542735753127      0.949820899212      0.252487245920
   4883.608115224132      0.596534697002      0.947317980668      0.245176901197
   4883.633892288867      0.693003015760      0.911218324979      0.232793844804
   4883.659669353601      0.764533364804      0.818200806743      0.233984469220
   4883.685446418335      0.725306206059      0.713603861674      0.235390083245
   4883.711223483069      0.621674766365      0.633852906800      0.239618792092
   4883.737000547803      0.543385017203      0.560926433232      0.254647162849
   4883.762777612538      0.499563145479      0.478353571561      0.260680294083
   4883.788554677272      0.493703259829      0.423120364799      0.258664939998
```

In the strongest row the mean of xx, yy and zz is 0.612, so before any further broadening σ = 4883.6 eV × (0.612/900000) × 1059 Å³/(ħc = 1973.3 eV Å) = 0.178 Mb, as 1 Å² is 100 Mb. The table's scale differs from the bands' by a constant, and on theirs that row is at 19.29 eV.

With the PAW file's arbitrary constant, the hole changes the energy by (-1487.654) − (-1376.649) = -111.004 eV, and the lowest empty level is at 4.137 eV. So on the scale with that constant, which isn't the photon's energy, the transitions begin at -106.868 eV. This site stands for Ti3, Ti4.

A hole in Ti7's 1s shell, on a 2×2×2 mesh. The settings with the hole are below, and then the last cycles without it and with it.

```
ENCUT = 450
LREAL = Auto
NBANDS = 357
ISMEAR = 0
SIGMA = 0.03
NELECT = 686.0
METAGGA = R2SCAN
ICORELEVEL = 2
CLNT = 2
CLN = 1
CLL = 0
CLZ = 1

       N       E                     dE             d eps       ncg     rms          rms(c)
DAV:   8    -0.137665621671E+04    0.31444E-04   -0.19002E-03  8822   0.138E-01    0.767E-02
DAV:   9    -0.137665623723E+04   -0.20514E-04   -0.64579E-04  6160   0.686E-02
   1 F= -.13766562E+04 E0= -.13766562E+04  d E =-.135731E-33
the core state eigenenergies are
  55-  1s  -4904.8077  2s   -542.6177  2p   -450.4697

       N       E                     dE             d eps       ncg     rms          rms(c)
DAV:  16    -0.148776691939E+04    0.90173E-04   -0.61296E-04  6080   0.800E-02    0.920E-02
DAV:  17    -0.148776687236E+04    0.47025E-04   -0.61141E-04  5828   0.627E-02
   1 F= -.14877669E+04 E0= -.14877669E+04  d E =-.121166E-58
```

The transitions use 944 bands on a 3×3×2 mesh, and are amplified 900000 times. These are VASP's rows round the strongest, with the energy in eV on its own scale and ε₂ along xx, yy and zz, cut of the off-diagonal columns, which aren't used:

```
   4883.473127911890      0.393725337998      0.518676835128      0.320586345043
   4883.498905979840      0.371030182040      0.620503687414      0.342688032129
   4883.524684047790      0.391487623722      0.689764914131      0.376466237982
   4883.550462115741      0.398584064810      0.655909440903      0.405196412313
   4883.576240183691      0.417921867063      0.640175304589      0.451022166135
   4883.602018251641      0.506189007339      0.710569620504      0.507337588078
   4883.627796319592      0.577167977361      0.761112596430      0.493459825555
   4883.653574387543      0.557378674089      0.715857547890      0.405436886494
   4883.679352455493      0.530238732338      0.633985410758      0.342981542870
   4883.705130523444      0.540435204488      0.581009379119      0.335767073841
   4883.730908591394      0.525168425582      0.517156840719      0.331517017099
   4883.756686659344      0.464688956208      0.416647932394      0.329537833721
   4883.782464727295      0.415051869446      0.363353829255      0.358708113631
```

In the strongest row the mean of xx, yy and zz is 0.611, so before any further broadening σ = 4883.6 eV × (0.611/900000) × 1059 Å³/(ħc = 1973.3 eV Å) = 0.178 Mb, as 1 Å² is 100 Mb. The table's scale differs from the bands' by a constant, and on theirs that row is at 19.28 eV.

With the PAW file's arbitrary constant, the hole changes the energy by (-1487.767) − (-1376.656) = -111.111 eV, and the lowest empty level is at 4.143 eV. So on the scale with that constant, which isn't the photon's energy, the transitions begin at -106.967 eV. This site stands for Ti1, Ti2, Ti5, Ti6, Ti7, Ti9.

A hole in Ti8's 1s shell, on a 2×2×2 mesh. The settings with the hole are below, and then the last cycles without it and with it.

```
ENCUT = 450
LREAL = Auto
NBANDS = 357
ISMEAR = 0
SIGMA = 0.03
NELECT = 686.0
METAGGA = R2SCAN
ICORELEVEL = 2
CLNT = 2
CLN = 1
CLL = 0
CLZ = 1

       N       E                     dE             d eps       ncg     rms          rms(c)
DAV:   8    -0.137666158840E+04    0.25823E-04   -0.17815E-03  7833   0.110E-01    0.754E-02
DAV:   9    -0.137666159412E+04   -0.57246E-05   -0.53120E-04  5624   0.762E-02
   1 F= -.13766616E+04 E0= -.13766616E+04  d E =-.436600E-37
the core state eigenenergies are
  55-  1s  -4904.5998  2s   -542.4239  2p   -450.2744

       N       E                     dE             d eps       ncg     rms          rms(c)
DAV:  14    -0.148787719479E+04    0.98451E-04   -0.68429E-04  6044   0.742E-02    0.139E-01
DAV:  15    -0.148787713776E+04    0.57031E-04   -0.60129E-04  5576   0.797E-02
   1 F= -.14878771E+04 E0= -.14878771E+04  d E =-.101113E-39
```

The transitions use 944 bands on a 3×3×2 mesh, and are amplified 900000 times. These are VASP's rows round the strongest, with the energy in eV on its own scale and ε₂ along xx, yy and zz, cut of the off-diagonal columns, which aren't used:

```
   4883.431511518806      0.346304806266      0.200395352538      0.448301222384
   4883.457292723021      0.396653006451      0.216907424119      0.430245423935
   4883.483073927237      0.426005467876      0.242893121275      0.456889417007
   4883.508855131451      0.420269910369      0.284098998821      0.502622511782
   4883.534636335667      0.413736822081      0.345087533490      0.555671113189
   4883.560417539882      0.453715218518      0.432258983771      0.677044245064
   4883.586198744097      0.502159435676      0.481351971346      0.825332825546
   4883.611979948312      0.484840318564      0.415444268788      0.845419899277
   4883.637761152527      0.420602808073      0.302102900994      0.715038542216
   4883.663542356742      0.386910926507      0.260013515511      0.568637025297
   4883.689323560958      0.401104512163      0.292572678742      0.515239573684
   4883.715104765172      0.427521115007      0.335428652492      0.542194675559
   4883.740885969388      0.440146528502      0.369793479757      0.577433344612
```

In the strongest row the mean of xx, yy and zz is 0.603, so before any further broadening σ = 4883.6 eV × (0.603/900000) × 1059 Å³/(ħc = 1973.3 eV Å) = 0.176 Mb, as 1 Å² is 100 Mb. The table's scale differs from the bands' by a constant, and on theirs that row is at 19.24 eV.

With the PAW file's arbitrary constant, the hole changes the energy by (-1487.877) − (-1376.662) = -111.216 eV, and the lowest empty level is at 4.194 eV. So on the scale with that constant, which isn't the photon's energy, the transitions begin at -107.022 eV. This site stands for Ti8.

A hole in Sr1's 1s shell, on a 2×2×2 mesh. The settings with the hole are below, and then the last cycles without it and with it.

```
ENCUT = 450
LREAL = Auto
NBANDS = 356
ISMEAR = 0
SIGMA = 0.03
METAGGA = R2SCAN
ICORELEVEL = 2
CLNT = 3
CLN = 1
CLL = 0
CLZ = 1
NELECT = 684.0

       N       E                     dE             d eps       ncg     rms          rms(c)
DAV:   9    -0.137901249668E+04   -0.28108E-04   -0.11134E-03  6560   0.870E-02    0.975E-02
DAV:  10    -0.137901241507E+04    0.81607E-04   -0.50244E-04  4856   0.627E-02
   1 F= -.13790124E+04 E0= -.13790124E+04  d E =-.759132E-16
the core state eigenenergies are
  73-  1s -16008.8348  2s  -2175.7132  2p  -1936.9110  3s   -335.1770  3p   -256.8283
       3d   -127.0847

       N       E                     dE             d eps       ncg     rms          rms(c)
DAV:  60    -0.112552979754E+04    0.20498E-03   -0.44385E-04  4920   0.433E-02    0.747E-01
DAV:  61    -0.112552981127E+04   -0.13721E-04   -0.52429E-05  2944   0.201E-02
   1 F= -.11255298E+04 E0= -.11255298E+04  d E =-.339208E-25
```

The transitions use 944 bands on a 3×3×2 mesh, and are amplified 1e+07 times. These are VASP's rows round the strongest, with the energy in eV on its own scale and ε₂ along xx, yy and zz, cut of the off-diagonal columns, which aren't used:

```
  15949.768247621669      0.682781506162      0.533044056650      1.424199956256
  15949.793069899506      0.693205914160      0.514997693600      1.176624370251
  15949.817892177345      0.676292857666      0.447406018925      0.926249659995
  15949.842714455184      0.624969136851      0.410059029211      0.940367079358
  15949.867536733023      0.757814754385      0.452600065770      1.392227377333
  15949.892359010862      1.145853693347      0.513915479217      1.999740734413
  15949.917181288700      1.475774336072      0.493603198303      2.224429282999
  15949.942003566539      1.394837849629      0.376261427676      1.856465703212
  15949.966825844378      1.014957092329      0.247338396792      1.242675825950
  15949.991648122217      0.745548453559      0.209292455782      0.834949431074
  15950.016470400056      0.738631564211      0.289470601651      0.708665786033
  15950.041292677895      0.825939730724      0.435912131399      0.701954517812
  15950.066114955733      0.847612928947      0.597378092518      0.722714784533
```

In the strongest row the mean of xx, yy and zz is 1.4, so before any further broadening σ = 15949.9 eV × (1.4/1e+07) × 1059 Å³/(ħc = 1973.3 eV Å) = 0.12 Mb, as 1 Å² is 100 Mb. The table's scale differs from the bands' by a constant, and on theirs that row is at 15.85 eV.

With the PAW file's arbitrary constant, the hole changes the energy by (-1125.530) − (-1379.012) = 253.483 eV, and the lowest empty level is at 5.571 eV. So on the scale with that constant, which isn't the photon's energy, the transitions begin at 259.054 eV. This site stands for Sr1.

A hole in Sr3's 1s shell, on a 2×2×2 mesh. The settings with the hole are below, and then the last cycles without it and with it.

```
ENCUT = 450
LREAL = Auto
NBANDS = 356
ISMEAR = 0
SIGMA = 0.03
METAGGA = R2SCAN
ICORELEVEL = 2
CLNT = 3
CLN = 1
CLL = 0
CLZ = 1
NELECT = 684.0

       N       E                     dE             d eps       ncg     rms          rms(c)
DAV:  10    -0.137901651299E+04    0.90276E-04   -0.78504E-04  6024   0.703E-02    0.405E-02
DAV:  11    -0.137901650572E+04    0.72726E-05   -0.23672E-04  3712   0.424E-02
   1 F= -.13790165E+04 E0= -.13790165E+04  d E =-.454891E-15
the core state eigenenergies are
  73-  1s -16008.5925  2s  -2175.4773  2p  -1936.6741  3s   -334.9556  3p   -256.6072
       3d   -126.8636

       N       E                     dE             d eps       ncg     rms          rms(c)
DAV:  60    -0.112578688276E+04    0.21883E-03   -0.81352E-04  5952   0.539E-02    0.615E-01
DAV:  61    -0.112578682622E+04    0.56538E-04   -0.98085E-05  3304   0.354E-02
   1 F= -.11257868E+04 E0= -.11257868E+04  d E =-.580196E-33
```

The transitions use 944 bands on a 3×3×2 mesh, and are amplified 1e+07 times. These are VASP's rows round the strongest, with the energy in eV on its own scale and ε₂ along xx, yy and zz, cut of the off-diagonal columns, which aren't used:

```
  15950.200525850842      0.599760815734      0.352775346846      0.427231877706
  15950.225346756359      0.789571148365      0.451875184186      0.644414139938
  15950.250167661874      1.000716173529      0.528237010428      0.906040979817
  15950.274988567391      1.227536161876      0.546036661304      1.213891078066
  15950.299809472908      1.427587030318      0.494501450535      1.545124442656
  15950.324630378424      1.530844818720      0.436560232629      1.856951979528
  15950.349451283941      1.457204692983      0.462719812808      2.028351009533
  15950.374272189458      1.239295997821      0.568586819539      1.944061200633
  15950.399093094975      1.002745925175      0.655890062707      1.660781419387
  15950.423914000490      0.799561681905      0.674730579192      1.405240244185
  15950.448734906007      0.675371156879      0.671023039862      1.400084436761
  15950.473555811524      0.622722682782      0.625807627646      1.564133389570
  15950.498376717040      0.547612623893      0.487123146214      1.711042083186
```

In the strongest row the mean of xx, yy and zz is 1.32, so before any further broadening σ = 15950.3 eV × (1.32/1e+07) × 1059 Å³/(ħc = 1973.3 eV Å) = 0.113 Mb, as 1 Å² is 100 Mb. The table's scale differs from the bands' by a constant, and on theirs that row is at 16.28 eV.

With the PAW file's arbitrary constant, the hole changes the energy by (-1125.787) − (-1379.017) = 253.230 eV, and the lowest empty level is at 5.468 eV. So on the scale with that constant, which isn't the photon's energy, the transitions begin at 258.697 eV. This site stands for Sr2, Sr3, Sr5.

A hole in Sr4's 1s shell, on a 2×2×2 mesh. The settings with the hole are below, and then the last cycles without it and with it.

```
ENCUT = 450
LREAL = Auto
NBANDS = 356
ISMEAR = 0
SIGMA = 0.03
METAGGA = R2SCAN
ICORELEVEL = 2
CLNT = 3
CLN = 1
CLL = 0
CLZ = 1
NELECT = 684.0

       N       E                     dE             d eps       ncg     rms          rms(c)
DAV:   8    -0.137901320435E+04    0.38406E-04   -0.12485E-03  5800   0.933E-02    0.920E-02
DAV:   9    -0.137901318309E+04    0.21256E-04   -0.83439E-04  5016   0.580E-02
   1 F= -.13790132E+04 E0= -.13790132E+04  d E =-.235493E-15
the core state eigenenergies are
  73-  1s -16008.7923  2s  -2175.6731  2p  -1936.8706  3s   -335.1408  3p   -256.7922
       3d   -127.0487

       N       E                     dE             d eps       ncg     rms          rms(c)
DAV:  29    -0.112556738044E+04   -0.66667E-04   -0.21377E-03  6864   0.760E-02    0.147E+00
DAV:  30    -0.112556744573E+04   -0.65291E-04   -0.11232E-04  3544   0.243E-02
   1 F= -.11255674E+04 E0= -.11255674E+04  d E =-.930299E-33
```

The transitions use 944 bands on a 3×3×2 mesh, and are amplified 1e+07 times. These are VASP's rows round the strongest, with the energy in eV on its own scale and ε₂ along xx, yy and zz, cut of the off-diagonal columns, which aren't used:

```
  15950.407952483249      0.507204505201      0.679185930025      0.514313529005
  15950.432774290837      0.695092113554      0.595160822705      0.293515353347
  15950.457596098428      0.994520359665      0.638099043178      0.238030942509
  15950.482417906016      1.306607942813      0.758515208064      0.375507210762
  15950.507239713605      1.515105482515      0.921376341880      0.745744336929
  15950.532061521193      1.423745187301      1.013408509582      1.321564398863
  15950.556883328783      1.079211564762      0.923549770992      1.876963403690
  15950.581705136372      0.831569166233      0.674098945983      2.117452074232
  15950.606526943960      0.809883485809      0.378479554906      1.926865451013
  15950.631348751549      0.747348233284      0.158683470895      1.386687977426
  15950.656170559139      0.494238147695      0.059817207904      0.749152926867
  15950.680992366728      0.233698574883      0.059347495299      0.326033293872
  15950.705814174316      0.116510742753      0.127294721472      0.214431906066
```

In the strongest row the mean of xx, yy and zz is 1.29, so before any further broadening σ = 15950.6 eV × (1.29/1e+07) × 1059 Å³/(ħc = 1973.3 eV Å) = 0.111 Mb, as 1 Å² is 100 Mb. The table's scale differs from the bands' by a constant, and on theirs that row is at 16.49 eV.

With the PAW file's arbitrary constant, the hole changes the energy by (-1125.567) − (-1379.013) = 253.446 eV, and the lowest empty level is at 5.550 eV. So on the scale with that constant, which isn't the photon's energy, the transitions begin at 258.996 eV. This site stands for Sr4.

### SrTiO3, a competing phase

Within 0.02 Å its space group is R3c, and its cell of 10 atoms has these vectors in Å, which fix x, y and z: a₁ = (-2.7572, 4.7755, 0.0000); a₂ = (2.7572, 4.7755, 0.0000); a₃ = (0.0000, 3.1837, -4.4996). Each atom's number in VASP's tables for this cell (a supercell has its own), its site and its fractional coordinates are:

(This output is printed above, under “Field gradients at the nuclei of Sr5Ti9Hg3PbO27, polymorph F3”.)

(This table is printed above, under “NMR shieldings of Sr5Ti9Hg3PbO27, polymorph F3”.)

Its holes are made in a supercell of 60 atoms, in which a hole's images lie at least 9.5 Å away. The electron leaves the cell, whose charge a uniform background cancels.

With this electronic permittivity, from r²SCAN for independent particles, the images' energy is 0.416 eV.

```
  frequency dependent      REAL DIELECTRIC FUNCTION (independent particle, no local field effects) density-density
     E(ev)        X           Y           Z
  ------------------------------------------------
    0.000000    5.604871    5.604871    5.519778
```

Only the diagonal is shown and used.

A hole in O1's 1s shell, on a 2×2×2 mesh. The settings with the hole are below, and then the last cycles without it and with it.

(This output is printed above, under “Core-level photoemission of Sr5Ti9Hg3PbO27, polymorph F3”.)

The transitions use 640 bands on a 3×3×3 mesh, and are amplified 10000 times. These are VASP's rows round the strongest, with the energy in eV on its own scale and ε₂ along xx, yy and zz, cut of the off-diagonal columns, which aren't used:

```
    533.629493912274      1.064004609227      0.951383309640      0.723040240734
    533.651863130000      1.234196951154      1.036806143181      0.895392186082
    533.674232347727      1.366006552935      0.975991207398      1.029617525566
    533.696601565453      1.618342155715      0.983720375568      1.257625867720
    533.718970783179      1.980476655405      1.136290863488      1.589883276394
    533.741340000905      2.281672260963      1.270888395776      1.853116782376
    533.763709218631      2.392012103214      1.226693564724      1.899622992831
    533.786078436357      2.238096178025      1.014303933700      1.713906757613
    533.808447654083      1.831774827724      0.762039812266      1.369490123067
    533.830816871809      1.395707751383      0.605616634965      1.044015605076
    533.853186089535      1.168856895342      0.588378694927      0.900660303487
    533.875555307261      1.170325793376      0.642465900116      0.917384809988
    533.897924524987      1.329997338056      0.690706036060      0.992065406721
```

In the strongest row the mean of xx, yy and zz is 1.84, so before any further broadening σ = 533.8 eV × (1.84/10000) × 711 Å³/(ħc = 1973.3 eV Å) = 3.54 Mb, as 1 Å² is 100 Mb. The table's scale differs from the bands' by a constant, and on theirs that row is at 19.06 eV.

With the PAW file's arbitrary constant, the hole changes the energy by (-890.662) − (-758.695) = -131.967 eV, and the lowest empty level is at 5.448 eV. So on the scale with that constant, which isn't the photon's energy, the transitions begin at -126.519 eV. This site stands for O1.

A hole in Ti1's 1s shell, on a 2×2×2 mesh. The settings with the hole are below, and then the last cycles without it and with it.

```
ENCUT = 450
LREAL = Auto
NBANDS = 238
ISMEAR = 0
SIGMA = 0.03
NELECT = 458.0
METAGGA = R2SCAN
ICORELEVEL = 2
CLNT = 2
CLN = 1
CLL = 0
CLZ = 1

       N       E                     dE             d eps       ncg     rms          rms(c)
DAV:   7    -0.761101329636E+03   -0.14222E-05   -0.14513E-03  5704   0.167E-01    0.540E-02
DAV:   8    -0.761101362681E+03   -0.33045E-04   -0.48480E-04  4526   0.103E-01
   1 F= -.76110136E+03 E0= -.76110136E+03  d E =-.130718E-25
the core state eigenenergies are
  37-  1s  -4904.5253  2s   -542.3770  2p   -450.2250

       N       E                     dE             d eps       ncg     rms          rms(c)
DAV:  17    -0.872389507429E+03    0.10120E-03   -0.66733E-04  4606   0.105E-01    0.738E-02
DAV:  18    -0.872389490473E+03    0.16956E-04   -0.45735E-04  4042   0.705E-02
   1 F= -.87238949E+03 E0= -.87238949E+03  d E =-.248730E-57
```

The transitions use 640 bands on a 3×3×3 mesh, and are amplified 900000 times. These are VASP's rows round the strongest, with the energy in eV on its own scale and ε₂ along xx, yy and zz, cut of the off-diagonal columns, which aren't used:

```
   4883.587154445953      0.427792181767      0.555443223494      0.738869289791
   4883.612939642790      0.393688804144      0.689127515744      0.733710680594
   4883.638724839628      0.475204937991      0.792647868295      0.646048915598
   4883.664510036465      0.687103747304      0.835296960851      0.624502370919
   4883.690295233302      0.964617933055      0.910336347748      0.906798466822
   4883.716080430139      1.200703570935      1.048376127750      1.470581864142
   4883.741865626977      1.305122744341      1.193418225244      1.838200970546
   4883.767650823815      1.258009355144      1.284580977481      1.667548354009
   4883.793436020652      1.144399813972      1.267333658663      1.234228064650
   4883.819221217489      0.997833044542      1.127522576644      0.892682020201
   4883.845006414326      0.803140807561      1.047054127531      0.735246475154
   4883.870791611163      0.687295763031      1.151905675816      0.724130695464
   4883.896576808002      0.729148743622      1.161260872685      0.719796615745
```

In the strongest row the mean of xx, yy and zz is 1.45, so before any further broadening σ = 4883.7 eV × (1.45/900000) × 711 Å³/(ħc = 1973.3 eV Å) = 0.283 Mb, as 1 Å² is 100 Mb. The table's scale differs from the bands' by a constant, and on theirs that row is at 19.39 eV.

With the PAW file's arbitrary constant, the hole changes the energy by (-872.389) − (-761.101) = -111.288 eV, and the lowest empty level is at 4.294 eV. So on the scale with that constant, which isn't the photon's energy, the transitions begin at -106.994 eV. This site stands for Ti1.

A hole in Sr1's 1s shell, on a 2×2×2 mesh. The settings with the hole are below, and then the last cycles without it and with it.

```
ENCUT = 450
LREAL = Auto
NBANDS = 237
ISMEAR = 0
SIGMA = 0.03
METAGGA = R2SCAN
ICORELEVEL = 2
CLNT = 3
CLN = 1
CLL = 0
CLZ = 1
NELECT = 456.0

       N       E                     dE             d eps       ncg     rms          rms(c)
DAV:   9    -0.763451594293E+03    0.69222E-04   -0.40908E-04  3360   0.538E-02    0.596E-02
DAV:  10    -0.763451546415E+03    0.47878E-04   -0.34472E-04  3328   0.500E-02
   1 F= -.76345155E+03 E0= -.76345155E+03  d E =-.103672E-20
the core state eigenenergies are
  49-  1s -16008.9018  2s  -2175.7781  2p  -1936.9762  3s   -335.2361  3p   -256.8874
       3d   -127.1439

       N       E                     dE             d eps       ncg     rms          rms(c)
DAV:  29    -0.509945098337E+03    0.15997E-03   -0.34892E-04  3680   0.416E-02    0.933E-01
DAV:  30    -0.509945062762E+03    0.35575E-04   -0.10670E-04  2312   0.273E-02
   1 F= -.50994506E+03 E0= -.50994506E+03  d E =-.578489E-32
```

The transitions use 640 bands on a 3×3×3 mesh, and are amplified 1e+07 times. These are VASP's rows round the strongest, with the energy in eV on its own scale and ε₂ along xx, yy and zz, cut of the off-diagonal columns, which aren't used:

```
  15950.445985130951      0.808604550651      1.212666774226      1.567701540108
  15950.470808673310      1.253474332669      1.877734994847      2.302557911717
  15950.495632215669      1.816763866205      2.079635104421      2.744059011193
  15950.520455758027      2.427584324005      1.749729453633      2.844350787885
  15950.545279300386      3.030625068302      1.537053432315      2.686893975980
  15950.570102842745      3.391208296834      1.892443078437      2.363288565709
  15950.594926385103      3.278005166605      2.431780391374      2.028739070437
  15950.619749927462      2.738093062219      2.462158529807      1.755232721870
  15950.644573469819      1.982816360494      1.877571437857      1.437167946701
  15950.669397012178      1.249845789366      1.259033382112      1.092912477918
  15950.694220554537      0.819759708201      1.075493719713      0.953281836173
  15950.719044096895      0.713771587605      1.149961809529      0.978953395616
  15950.743867639254      0.699975110903      1.192069355734      0.913176790339
```

In the strongest row the mean of xx, yy and zz is 2.58, so before any further broadening σ = 15950.6 eV × (2.58/1e+07) × 711 Å³/(ħc = 1973.3 eV Å) = 0.148 Mb, as 1 Å² is 100 Mb. The table's scale differs from the bands' by a constant, and on theirs that row is at 16.52 eV.

With the PAW file's arbitrary constant, the hole changes the energy by (-509.945) − (-763.452) = 253.506 eV, and the lowest empty level is at 5.603 eV. So on the scale with that constant, which isn't the photon's energy, the transitions begin at 259.109 eV. This site stands for Sr1.

### Ti3PbO7, a competing phase

Within 0.02 Å its space group is P21/m, and its cell of 22 atoms has these vectors in Å, which fix x, y and z: a₁ = (0.0000, -3.8004, 0.0000); a₂ = (-6.5846, 0.0000, 0.0021); a₃ = (1.5225, 0.0000, -10.5973). Each atom's number in VASP's tables for this cell (a supercell has its own), its site and its fractional coordinates are:

(This output is printed above, under “Field gradients at the nuclei of Sr5Ti9Hg3PbO27, polymorph F3”.)

(This table is printed above, under “NMR shieldings of Sr5Ti9Hg3PbO27, polymorph F3”.)

Its holes are made in a supercell of 88 atoms, in which a hole's images lie at least 10.1 Å away. The electron leaves the cell, whose charge a uniform background cancels.

With this electronic permittivity, from r²SCAN for independent particles, the images' energy is 0.332 eV.

(This output is printed above, under “Core-level photoemission of Sr5Ti9Hg3PbO27, polymorph F3”.)

A hole in O2's 1s shell, on a 2×2×2 mesh. The settings with the hole are below, and then the last cycles without it and with it.

(This output is printed above, under “Core-level photoemission of Sr5Ti9Hg3PbO27, polymorph F3”.)

The transitions use 900 bands on a 3×3×3 mesh, and are amplified 10000 times. These are VASP's rows round the strongest, with the energy in eV on its own scale and ε₂ along xx, yy and zz, cut of the off-diagonal columns, which aren't used:

```
    520.001430653536      0.008456365885      0.065389900159      0.000118069816
    520.023622938495      0.031009812235      0.134870812462      0.000324352327
    520.045815223454      0.129108185572      0.284615682800      0.001344730134
    520.068007508413      0.413777676050      0.513952394635      0.004482757561
    520.090199793372      1.002444765628      0.788189244106      0.011307552379
    520.112392078331      1.825919651965      1.021655867233      0.021272321681
    520.134584363290      2.488903607951      1.091834332391      0.029622828077
    520.156776648249      2.567835119164      0.924540794233      0.030857000750
    520.178968933208      2.072517142376      0.600011944205      0.024851039621
    520.201161218167      1.357581062673      0.311658548686      0.016156442568
    520.223353503126      0.734242408464      0.180153819723      0.008884500750
    520.245545788085      0.351244756667      0.173019704379      0.005212102661
    520.267738073044      0.243197737410      0.189624661747      0.007381316403
```

In the strongest row the mean of xx, yy and zz is 1.2, so before any further broadening σ = 520.1 eV × (1.2/10000) × 1061 Å³/(ħc = 1973.3 eV Å) = 3.36 Mb, as 1 Å² is 100 Mb. The table's scale differs from the bands' by a constant, and on theirs that row is at 5.43 eV.

With the PAW file's arbitrary constant, the hole changes the energy by (-1489.395) − (-1358.077) = -131.318 eV, and the lowest empty level is at 5.198 eV. So on the scale with that constant, which isn't the photon's energy, the transitions begin at -126.120 eV. This site stands for O1, O2, O5, O6.

A hole in O3's 1s shell, on a 2×2×2 mesh. The settings with the hole are below, and then the last cycles without it and with it.

(This output is printed above, under “Core-level photoemission of Sr5Ti9Hg3PbO27, polymorph F3”.)

The transitions use 900 bands on a 3×3×3 mesh, and are amplified 10000 times. These are VASP's rows round the strongest, with the energy in eV on its own scale and ε₂ along xx, yy and zz, cut of the off-diagonal columns, which aren't used:

```
    522.466520410261      0.058046186207      0.637451311849      0.126155578906
    522.488705037483      0.069488728959      0.462426872302      0.143647009741
    522.510889664705      0.110726862254      0.438182044082      0.221791454880
    522.533074291926      0.182617735335      0.559323779048      0.388298507043
    522.555258919148      0.279646042319      0.815288666832      0.626486618082
    522.577443546370      0.379960754609      1.130210129719      0.854499511195
    522.599628173591      0.440033457603      1.298316369791      0.977285794387
    522.621812800813      0.432729494541      1.154271817612      0.965963190996
    522.643997428035      0.394571485434      0.810113112987      0.869261093738
    522.666182055256      0.391099125656      0.539496818396      0.751560450248
    522.688366682478      0.439768194431      0.475474152969      0.646084023332
    522.710551309700      0.512059105064      0.544321286392      0.562396599906
    522.732735936921      0.582196653482      0.613292216061      0.504182498730
```

In the strongest row the mean of xx, yy and zz is 0.905, so before any further broadening σ = 522.6 eV × (0.905/10000) × 1061 Å³/(ħc = 1973.3 eV Å) = 2.54 Mb, as 1 Å² is 100 Mb. The table's scale differs from the bands' by a constant, and on theirs that row is at 7.90 eV.

With the PAW file's arbitrary constant, the hole changes the energy by (-1489.013) − (-1358.078) = -130.935 eV, and the lowest empty level is at 5.269 eV. So on the scale with that constant, which isn't the photon's energy, the transitions begin at -125.666 eV. This site stands for O3.

A hole in O4's 1s shell, on a 2×2×2 mesh. The settings with the hole are below, and then the last cycles without it and with it.

(This output is printed above, under “Core-level photoemission of Sr5Ti9Hg3PbO27, polymorph F3”.)

The transitions use 900 bands on a 3×3×3 mesh, and are amplified 10000 times. These are VASP's rows round the strongest, with the energy in eV on its own scale and ε₂ along xx, yy and zz, cut of the off-diagonal columns, which aren't used:

```
    520.011944032213      0.000086910804      0.009107828483      0.002661800604
    520.034166489475      0.000669920930      0.057203934509      0.022945882206
    520.056388946737      0.003615774989      0.248280117672      0.136585841063
    520.078611403998      0.013638124806      0.753314910710      0.559465006390
    520.100833861260      0.035821395667      1.620577262170      1.572122781172
    520.123056318522      0.065240728330      2.508883753749      3.023133886421
    520.145278775784      0.082067876501      2.835163460219      3.970590106850
    520.167501233045      0.071146872730      2.384766503058      3.557940228616
    520.189723690307      0.042632646668      1.570605733084      2.176279368906
    520.211946147569      0.017977873490      0.911918975306      0.913136295596
    520.234168604831      0.005656339585      0.527204579826      0.267492411105
    520.256391062092      0.001511073407      0.288514038897      0.057565054121
    520.278613519354      0.000395031836      0.132005907235      0.010163109623
```

In the strongest row the mean of xx, yy and zz is 2.3, so before any further broadening σ = 520.1 eV × (2.3/10000) × 1061 Å³/(ħc = 1973.3 eV Å) = 6.42 Mb, as 1 Å² is 100 Mb. The table's scale differs from the bands' by a constant, and on theirs that row is at 5.44 eV.

With the PAW file's arbitrary constant, the hole changes the energy by (-1489.817) − (-1358.080) = -131.737 eV, and the lowest empty level is at 5.417 eV. So on the scale with that constant, which isn't the photon's energy, the transitions begin at -126.320 eV. This site stands for O4.

A hole in O7's 1s shell, on a 2×2×2 mesh. The settings with the hole are below, and then the last cycles without it and with it.

(This output is printed above, under “Core-level photoemission of Sr5Ti9Hg3PbO27, polymorph F3”.)

The transitions use 900 bands on a 3×3×3 mesh, and are amplified 10000 times. These are VASP's rows round the strongest, with the energy in eV on its own scale and ε₂ along xx, yy and zz, cut of the off-diagonal columns, which aren't used:

```
    519.905726109078      0.240353968195      0.317901798226      0.006558747531
    519.928029202498      0.045424521795      0.529364147884      0.001301218801
    519.950332295918      0.006469138455      0.791844075203      0.000249462560
    519.972635389338      0.001245120754      1.448072695032      0.000090249680
    519.994938482758      0.000931163300      2.941097717788      0.000058958403
    520.017241576178      0.001288527585      4.817478316837      0.000054756101
    520.039544669599      0.001484667214      5.551049928700      0.000053664591
    520.061847763019      0.001193046121      4.355313979528      0.000040811307
    520.084150856439      0.000648957499      2.311067863628      0.000021581349
    520.106453949859      0.000237791749      0.828165775150      0.000007737844
    520.128757043279      0.000058648479      0.200332058729      0.000001871233
    520.151060136700      0.000009738280      0.032706160884      0.000000306866
    520.173363230120      0.000001134227      0.003615213750      0.000000060916
```

In the strongest row the mean of xx, yy and zz is 1.85, so before any further broadening σ = 520.0 eV × (1.85/10000) × 1061 Å³/(ħc = 1973.3 eV Å) = 5.17 Mb, as 1 Å² is 100 Mb. The table's scale differs from the bands' by a constant, and on theirs that row is at 5.34 eV.

With the PAW file's arbitrary constant, the hole changes the energy by (-1489.603) − (-1358.085) = -131.518 eV, and the lowest empty level is at 5.102 eV. So on the scale with that constant, which isn't the photon's energy, the transitions begin at -126.416 eV. This site stands for O7.

A hole in Ti3's 1s shell, on a 2×2×2 mesh. The settings with the hole are below, and then the last cycles without it and with it.

```
ENCUT = 450
LREAL = Auto
NBANDS = 319
ISMEAR = 0
SIGMA = 0.03
NELECT = 610.0
METAGGA = R2SCAN
ICORELEVEL = 2
CLNT = 2
CLN = 1
CLL = 0
CLZ = 1

       N       E                     dE             d eps       ncg     rms          rms(c)
DAV:   8    -0.136048732006E+04   -0.25507E-04   -0.97677E-04  6495   0.932E-02    0.641E-02
DAV:   9    -0.136048729344E+04    0.26627E-04   -0.13372E-04  3360   0.529E-02
   1 F= -.13604873E+04 E0= -.13604873E+04  d E =-.349244E-27
the core state eigenenergies are
  57-  1s  -4905.1289  2s   -542.9135  2p   -450.7675

       N       E                     dE             d eps       ncg     rms          rms(c)
DAV:  12    -0.147123027653E+04   -0.21521E-03   -0.21124E-03  7005   0.137E-01    0.137E-01
DAV:  13    -0.147123023319E+04    0.43337E-04   -0.35699E-04  5010   0.593E-02
   1 F= -.14712302E+04 E0= -.14712302E+04  d E =-.794817E-24
```

The transitions use 900 bands on a 3×3×3 mesh, and are amplified 900000 times. These are VASP's rows round the strongest, with the energy in eV on its own scale and ε₂ along xx, yy and zz, cut of the off-diagonal columns, which aren't used:

```
   4886.075518730319      0.261205255946      0.097380461587      0.187392890812
   4886.101241932519      0.284341818283      0.107716896165      0.167489113507
   4886.126965134719      0.264484689602      0.116230136393      0.179406994004
   4886.152688336919      0.241050926903      0.126074304539      0.254780190531
   4886.178411539119      0.267846491565      0.136263148958      0.372021023476
   4886.204134741319      0.329885576880      0.145304168845      0.452348593858
   4886.229857943519      0.363520593454      0.165411202777      0.455147401929
   4886.255581145720      0.358050761490      0.204326426552      0.420090228276
   4886.281304347919      0.355587292679      0.235919043763      0.389561710783
   4886.307027550120      0.360794816491      0.231088969657      0.356726251166
   4886.332750752319      0.347963001143      0.205568464226      0.307792426853
   4886.358473954519      0.313523831963      0.188652900896      0.259127388192
   4886.384197156719      0.281667075528      0.186107455432      0.237330615835
```

In the strongest row the mean of xx, yy and zz is 0.328, so before any further broadening σ = 4886.2 eV × (0.328/900000) × 1061 Å³/(ħc = 1973.3 eV Å) = 0.0957 Mb, as 1 Å² is 100 Mb. The table's scale differs from the bands' by a constant, and on theirs that row is at 21.88 eV.

With the PAW file's arbitrary constant, the hole changes the energy by (-1471.230) − (-1360.487) = -110.743 eV, and the lowest empty level is at 3.775 eV. So on the scale with that constant, which isn't the photon's energy, the transitions begin at -106.968 eV. This site stands for Ti1, Ti2, Ti3.

### HgO, a competing phase

Within 0.02 Å its space group is Pnma, and its cell of 8 atoms has these vectors in Å, which fix x, y and z: a₁ = (0.0000, 0.0000, -3.5237); a₂ = (0.0000, -5.5005, 0.0000); a₃ = (-6.6406, 0.0000, 0.0000). Each atom's number in VASP's tables for this cell (a supercell has its own), its site and its fractional coordinates are:

```
  1 O1    0.91477 0.25000 0.36345
  2 O1    0.08523 0.75000 0.63655
  3 O1    0.41477 0.75000 0.13655
  4 O1    0.58523 0.25000 0.86345
  5 Hg1   0.75101 0.75000 0.38560
  6 Hg1   0.24899 0.25000 0.61440
  7 Hg1   0.74899 0.75000 0.88560
  8 Hg1   0.25101 0.25000 0.11440
```

| Site | Atoms in the cell | Neighbours (within 1.2 times either atom's nearest, as they are or scaled by covalent radii, with no atom but hydrogen between; a cation among anions lists only those) |
| --- | --- | --- |
| O1 | 4 | 2 Hg at 2.03–2.04 Å |
| Hg1 | 4 | 2 O at 2.03–2.04 Å |

Its holes are made in a supercell of 32 atoms, in which a hole's images lie at least 8.6 Å away. The electron leaves the cell, whose charge a uniform background cancels.

With this electronic permittivity, from r²SCAN for independent particles, the images' energy is 0.441 eV.

(This output is printed above, under “Core-level photoemission of Sr5Ti9Hg3PbO27, polymorph F3”.)

A hole in O1's 1s shell, on a 3×3×3 mesh. The settings with the hole are below, and then the last cycles without it and with it.

(This output is printed above, under “Core-level photoemission of Sr5Ti9Hg3PbO27, polymorph F3”.)

The transitions use 448 bands on a 4×4×4 mesh, and are amplified 10000 times. These are VASP's rows round the strongest, with the energy in eV on its own scale and ε₂ along xx, yy and zz, cut of the off-diagonal columns, which aren't used:

```
    518.299039617974      0.804402135675      0.060977067558      0.207358742829
    518.320210503744      1.435688983727      0.063381932742      0.406063635596
    518.341381389515      2.109013596750      0.097238161020      0.689625405839
    518.362552275286      2.720407709340      0.165508826288      1.097919652821
    518.383723161056      3.182731050353      0.263269799755      1.666794016943
    518.404894046827      3.328690133343      0.363215929016      2.244482580656
    518.426064932598      3.029624526787      0.417678808417      2.493249022604
    518.447235818368      2.449187238846      0.400611958062      2.287996477304
    518.468406704139      1.976092311328      0.341514204474      1.909386484320
    518.489577589910      1.788269809461      0.283724669611      1.634667604778
    518.510748475680      1.673789653005      0.229645570356      1.402068679994
    518.531919361451      1.442489883562      0.164097951244      1.049124697002
    518.553090247222      1.292338729433      0.095402459191      0.621104062212
```

In the strongest row the mean of xx, yy and zz is 1.98, so before any further broadening σ = 518.4 eV × (1.98/10000) × 515 Å³/(ħc = 1973.3 eV Å) = 2.68 Mb, as 1 Å² is 100 Mb. The table's scale differs from the bands' by a constant, and on theirs that row is at 3.72 eV.

With the PAW file's arbitrary constant, the hole changes the energy by (-1025.969) − (-896.803) = -129.167 eV, and the lowest empty level is at 2.335 eV. So on the scale with that constant, which isn't the photon's energy, the transitions begin at -126.831 eV. This site stands for O1.

### TiO2, a competing phase

Within 0.02 Å its space group is Pbcn, and its cell of 12 atoms has these vectors in Å, which fix x, y and z: a₁ = (-4.5346, 0.0000, 0.0000); a₂ = (0.0000, 0.0000, -4.8853); a₃ = (0.0000, -5.4972, 0.0000). Each atom's number in VASP's tables for this cell (a supercell has its own), its site and its fractional coordinates are:

(This output is printed above, under “NMR shieldings of Sr5Ti9Hg3PbO27, polymorph F3”.)

| Site | Atoms in the cell | Neighbours (within 1.2 times either atom's nearest, as they are or scaled by covalent radii, with no atom but hydrogen between; a cation among anions lists only those) |
| --- | --- | --- |
| O1 | 8 | 3 Ti at 1.87–2.09 Å |
| Ti1 | 4 | 6 O at 1.87–2.09 Å |

Its holes are made in a supercell of 48 atoms, in which a hole's images lie at least 8.6 Å away. The electron leaves the cell, whose charge a uniform background cancels.

With this electronic permittivity, from r²SCAN for independent particles, the images' energy is 0.390 eV.

(This output is printed above, under “Core-level photoemission of Sr5Ti9Hg3PbO27, polymorph F3”.)

A hole in O1's 1s shell, on a 3×3×3 mesh. The settings with the hole are below, and then the last cycles without it and with it.

(This output is printed above, under “Core-level photoemission of Sr5Ti9Hg3PbO27, polymorph F3”.)

The transitions use 464 bands on a 4×4×4 mesh, and are amplified 10000 times. These are VASP's rows round the strongest, with the energy in eV on its own scale and ε₂ along xx, yy and zz, cut of the off-diagonal columns, which aren't used:

```
    523.233759016166      0.198892873506      0.435887322501      0.366811786350
    523.256138797325      0.396900131245      0.635275996651      0.701146840616
    523.278518578484      0.767094552437      0.866993369382      1.244983887136
    523.300898359643      1.285428122610      1.064427395652      1.904381536158
    523.323278140802      1.861252409385      1.206070177658      2.445155187533
    523.345657921962      2.367586315329      1.299148953388      2.694687858937
    523.368037703121      2.683871659680      1.356782514469      2.691985647641
    523.390417484280      2.722504892760      1.386419902713      2.539194988497
    523.412797265439      2.499567480127      1.366613297556      2.263237557834
    523.435177046598      2.163061710118      1.260135744435      1.906867400448
    523.457556827758      1.894955258630      1.080241869060      1.592425801455
    523.479936608917      1.817176414184      0.913527269984      1.441127021305
    523.502316390076      1.944571513663      0.862670370431      1.481893001076
```

In the strongest row the mean of xx, yy and zz is 2.24, so before any further broadening σ = 523.4 eV × (2.24/10000) × 487 Å³/(ħc = 1973.3 eV Å) = 2.9 Mb, as 1 Å² is 100 Mb. The table's scale differs from the bands' by a constant, and on theirs that row is at 8.66 eV.

With the PAW file's arbitrary constant, the hole changes the energy by (-688.792) − (-556.822) = -131.970 eV, and the lowest empty level is at 5.868 eV. So on the scale with that constant, which isn't the photon's energy, the transitions begin at -126.102 eV. This site stands for O1.

A hole in Ti1's 1s shell, on a 3×3×3 mesh. The settings with the hole are below, and then the last cycles without it and with it.

```
ENCUT = 450
LREAL = Auto
NBANDS = 185
ISMEAR = 0
SIGMA = 0.03
NELECT = 354.0
METAGGA = R2SCAN
ICORELEVEL = 2
CLNT = 2
CLN = 1
CLL = 0
CLZ = 1

       N       E                     dE             d eps       ncg     rms          rms(c)
DAV:   9    -0.559227344633E+03    0.73328E-04   -0.45830E-04  4240   0.901E-02    0.291E-02
DAV:  10    -0.559227329404E+03    0.15230E-04   -0.61159E-05  2120   0.560E-02
   1 F= -.55922733E+03 E0= -.55922733E+03  d E =-.516566E-39
the core state eigenenergies are
  33-  1s  -4904.6846  2s   -542.4957  2p   -450.3479

       N       E                     dE             d eps       ncg     rms          rms(c)
DAV:  12    -0.670487932744E+03   -0.26586E-03   -0.16947E-03  5168   0.155E-01    0.960E-02
DAV:  13    -0.670487891220E+03    0.41525E-04   -0.46573E-04  4000   0.779E-02
   1 F= -.67048789E+03 E0= -.67048789E+03  d E =-.218730E-44
```

The transitions use 464 bands on a 4×4×4 mesh, and are amplified 900000 times. These are VASP's rows round the strongest, with the energy in eV on its own scale and ε₂ along xx, yy and zz, cut of the off-diagonal columns, which aren't used:

```
   4887.787748415335      1.792840495584      0.509111474637      0.452409935356
   4887.813519155246      1.890127593315      0.521546832282      0.455988344646
   4887.839289895158      1.811856178982      0.526300704579      0.425246647700
   4887.865060635069      1.864916532532      0.520597828275      0.374849542780
   4887.890831374980      2.189470773643      0.534759455334      0.336713564463
   4887.916602114891      2.469687387535      0.580076108905      0.326833966761
   4887.942372854803      2.402734733182      0.652069388256      0.342414127589
   4887.968143594714      2.055983701219      0.727355247431      0.363748051125
   4887.993914334626      1.641837333278      0.771427941663      0.368549366962
   4888.019685074537      1.296073774476      0.760269877290      0.363976998291
   4888.045455814448      1.042080564711      0.694253352828      0.369220615239
   4888.071226554360      0.926823563215      0.628099913209      0.383688005424
   4888.096997294271      0.996731370428      0.593353702730      0.409058151996
```

In the strongest row the mean of xx, yy and zz is 1.13, so before any further broadening σ = 4887.9 eV × (1.13/900000) × 487 Å³/(ħc = 1973.3 eV Å) = 0.152 Mb, as 1 Å² is 100 Mb. The table's scale differs from the bands' by a constant, and on theirs that row is at 23.59 eV.

With the PAW file's arbitrary constant, the hole changes the energy by (-670.488) − (-559.227) = -111.261 eV, and the lowest empty level is at 4.402 eV. So on the scale with that constant, which isn't the photon's energy, the transitions begin at -106.858 eV. This site stands for Ti1.

### The spectra

Each is the mean over directions and sites, broadened by a Gaussian of 0.7 eV and a Lorentzian of 0.4 eV. Energies are counted from where the reference's curve first reaches half its greatest height. Two crystals' maxima need not be the same features. So the reference's whole curve is moved, in steps of 0.01 eV up to 4 either way, and scaled, until it fits the other best by least squares, leaving out the last 4 eV. The misfit is the root mean square of what is left, as a share of the curve's own, and the shift is given only where that is under 15%. Transitions are kept up to 20 eV above the lowest empty level, or until bands run out, so an edge with weak low states ends soon after its main peak. A charged cell's images would raise a tightly bound final state by their energy and lower a free one by as much, so they aren't corrected for. The error bar is the largest of the difference between two crystals' image energies, the fit's own uncertainty, taken as half the range of shifts whose misfit is within a tenth of the best, and the spectra's step of 0.05 eV. Hg's edge in Sr5Ti9Hg3PbO27 wasn't calculated. Pb's edge in Sr5Ti9Hg3PbO27 wasn't calculated. In F3-13 these sites' edges stand in for their element's other sites: O1, O2, O5, O9, O17, O20, O26 and O27 (of 27 sites); Ti1, Ti2, Ti4, Ti5, Ti7 and Ti8 (of 9 sites); Sr1, Sr2, Sr4 and Sr5 (of 5 sites). In F3-1 these sites' edges stand in for their element's other sites: O1, O11, O14, O16, O18, O23, O24 and O25 (of 27 sites); Ti3, Ti7 and Ti8 (of 9 sites); Sr1, Sr3 and Sr4 (of 5 sites). Transitions were kept up to at most 20 eV above the lowest empty level, and these curves end within 1 eV of their highest point: Ti's in TiO2. So their main peak may be missing from the maxima, and a zero that one of them sets is only at half the height that it had reached.

#### O

The curves' zero, the half height of SrTiO3's, lies at -121.74 eV on the scale with the file's constant. The cross-sections are in Mb per atom.

| Energy (eV) | Sr5Ti9Hg3PbO27 (F3) | SrTiO3 | Ti3PbO7 | HgO | TiO2 |
| --- | --- | --- | --- | --- | --- |
| -8.10 | 0.00523 | 0.00368 | 0.00499 | 0.00989 | 0.00523 |
| -7.85 | 0.00634 | 0.00438 | 0.00592 | 0.0116 | 0.00602 |
| -7.60 | 0.00769 | 0.00543 | 0.0073 | 0.0137 | 0.00726 |
| -7.35 | 0.00926 | 0.00649 | 0.00906 | 0.0161 | 0.0092 |
| -7.10 | 0.0112 | 0.00779 | 0.0112 | 0.0189 | 0.0112 |
| -6.85 | 0.0135 | 0.00936 | 0.0136 | 0.0226 | 0.0136 |
| -6.60 | 0.0166 | 0.0113 | 0.0165 | 0.0276 | 0.0164 |
| -6.35 | 0.0207 | 0.0139 | 0.0203 | 0.0348 | 0.02 |
| -6.10 | 0.0268 | 0.0174 | 0.0255 | 0.0465 | 0.0247 |
| -5.85 | 0.0366 | 0.0227 | 0.0333 | 0.0678 | 0.0315 |
| -5.60 | 0.0552 | 0.0314 | 0.0469 | 0.112 | 0.0418 |
| -5.35 | 0.0947 | 0.0476 | 0.0746 | 0.197 | 0.0598 |
| -5.10 | 0.176 | 0.0818 | 0.133 | 0.33 | 0.0973 |
| -4.85 | 0.314 | 0.151 | 0.238 | 0.469 | 0.183 |
| -4.60 | 0.485 | 0.271 | 0.375 | 0.568 | 0.355 |
| -4.35 | 0.63 | 0.429 | 0.511 | 0.651 | 0.599 |
| -4.10 | 0.689 | 0.561 | 0.613 | 0.786 | 0.806 |
| -3.85 | 0.645 | 0.597 | 0.653 | 0.976 | 0.864 |
| -3.60 | 0.541 | 0.533 | 0.626 | 1.16 | 0.782 |
| -3.35 | 0.438 | 0.422 | 0.567 | 1.29 | 0.643 |
| -3.10 | 0.371 | 0.323 | 0.52 | 1.33 | 0.511 |
| -2.85 | 0.354 | 0.269 | 0.498 | 1.26 | 0.412 |
| -2.60 | 0.392 | 0.269 | 0.507 | 1.12 | 0.361 |
| -2.35 | 0.48 | 0.327 | 0.569 | 0.977 | 0.383 |
| -2.10 | 0.592 | 0.431 | 0.708 | 0.874 | 0.518 |
| -1.85 | 0.674 | 0.533 | 0.9 | 0.789 | 0.765 |
| -1.60 | 0.69 | 0.569 | 1.06 | 0.695 | 1 |
| -1.35 | 0.659 | 0.546 | 1.11 | 0.595 | 1.08 |
| -1.10 | 0.613 | 0.512 | 1.04 | 0.536 | 0.981 |
| -0.85 | 0.561 | 0.495 | 0.892 | 0.564 | 0.824 |
| -0.60 | 0.516 | 0.506 | 0.735 | 0.696 | 0.686 |
| -0.35 | 0.49 | 0.548 | 0.609 | 0.882 | 0.572 |
| -0.10 | 0.487 | 0.616 | 0.512 | 0.99 | 0.461 |
| +0.15 | 0.507 | 0.71 | 0.428 | 0.931 | 0.343 |
| +0.40 | 0.548 | 0.821 | 0.347 | 0.761 | 0.233 |
| +0.65 | 0.595 | 0.917 | 0.269 | 0.582 | 0.147 |
| +0.90 | 0.623 | 0.951 | 0.199 | 0.436 | 0.0911 |
| +1.15 | 0.624 | 0.919 | 0.143 | 0.328 | 0.0611 |
| +1.40 | 0.618 | 0.864 | 0.104 | 0.265 | 0.0473 |
| +1.65 | 0.623 | 0.818 | 0.0786 | 0.248 | 0.0419 |
| +1.90 | 0.637 | 0.786 | 0.0654 | 0.267 | 0.0414 |
| +2.15 | 0.642 | 0.756 | 0.0636 | 0.306 | 0.0451 |
| +2.40 | 0.614 | 0.7 | 0.0739 | 0.357 | 0.0533 |
| +2.65 | 0.545 | 0.594 | 0.101 | 0.402 | 0.0664 |
| +2.90 | 0.457 | 0.46 | 0.155 | 0.42 | 0.085 |
| +3.15 | 0.377 | 0.34 | 0.246 | 0.413 | 0.112 |
| +3.40 | 0.319 | 0.266 | 0.358 | 0.398 | 0.152 |
| +3.65 | 0.281 | 0.243 | 0.447 | 0.376 | 0.206 |
| +3.90 | 0.26 | 0.253 | 0.486 | 0.338 | 0.268 |
| +4.15 | 0.26 | 0.271 | 0.491 | 0.293 | 0.333 |
| +4.40 | 0.281 | 0.29 | 0.491 | 0.263 | 0.409 |
| +4.65 | 0.307 | 0.328 | 0.491 | 0.261 | 0.496 |
| +4.90 | 0.321 | 0.374 | 0.486 | 0.275 | 0.573 |
| +5.15 | 0.316 | 0.383 | 0.472 | 0.288 | 0.625 |
| +5.40 | 0.297 | 0.334 | 0.445 | 0.288 | 0.665 |
| +5.65 | 0.274 | 0.268 | 0.414 | 0.276 | 0.693 |
| +5.90 | 0.265 | 0.238 | 0.393 | 0.263 | 0.692 |
| +6.15 | 0.291 | 0.255 | 0.399 | 0.26 | 0.653 |
| +6.40 | 0.355 | 0.305 | 0.44 | 0.263 | 0.594 |
| +6.65 | 0.439 | 0.367 | 0.514 | 0.262 | 0.552 |
| +6.90 | 0.527 | 0.419 | 0.596 | 0.254 | 0.561 |
| +7.15 | 0.62 | 0.457 | 0.655 | 0.247 | 0.634 |
| +7.40 | 0.724 | 0.51 | 0.688 | 0.248 | 0.748 |
| +7.65 | 0.83 | 0.6 | 0.716 | 0.259 | 0.849 |
| +7.90 | 0.912 | 0.722 | 0.754 | 0.278 | 0.893 |
| +8.15 | 0.96 | 0.883 | 0.795 | 0.296 | 0.892 |
| +8.40 | 0.975 | 1.09 | 0.833 | 0.308 | 0.891 |
| +8.65 | 0.961 | 1.26 | 0.87 | 0.319 | 0.905 |
| +8.90 | 0.921 | 1.26 | 0.903 | 0.331 | 0.921 |
| +9.15 | 0.868 | 1.09 | 0.915 | 0.339 | 0.94 |
| +9.40 | 0.813 | 0.893 | 0.891 | 0.337 | 0.975 |
| +9.65 | 0.759 | 0.793 | 0.836 | 0.323 | 1.01 |
| +9.90 | 0.703 | 0.772 | 0.772 | 0.305 | 0.976 |
| +10.15 | 0.645 | 0.766 | 0.72 | 0.296 | 0.871 |
| +10.40 | 0.587 | 0.728 | 0.683 | 0.302 | 0.729 |
| +10.65 | 0.533 | 0.661 | 0.655 | 0.318 | 0.612 |
| +10.90 | 0.486 | 0.579 | 0.629 | 0.335 | 0.597 |
| +11.15 | 0.45 | 0.487 | 0.6 | 0.351 | 0.701 |
| +11.40 | 0.426 | 0.401 | 0.568 | 0.367 | 0.819 |
| +11.65 | 0.412 | 0.335 | 0.53 | 0.388 | 0.823 |
| +11.90 | 0.402 | 0.284 | 0.49 | 0.415 | 0.726 |
| +12.15 | 0.394 | 0.246 | 0.451 | 0.439 | 0.622 |
| +12.40 | 0.389 | 0.23 | 0.42 | 0.444 | 0.556 |
| +12.65 | 0.388 | 0.238 | 0.401 | 0.433 | 0.526 |
| +12.90 | 0.388 | 0.255 | 0.398 | 0.418 | 0.523 |
| +13.15 | 0.385 | 0.269 | 0.41 | 0.415 | 0.524 |
| +13.40 | 0.383 | 0.279 | 0.425 | 0.425 | 0.498 |
| +13.65 | 0.383 | 0.288 | 0.432 | 0.438 | 0.443 |
| +13.90 | 0.385 | 0.303 | 0.432 |  | 0.379 |
| +14.15 |  |  | 0.425 |  | 0.323 |
| +14.40 |  |  |  |  | 0.276 |

#### Ti

The curves' zero, the half height of SrTiO3's, lies at -92.34 eV on the scale with the file's constant. The cross-sections are in Mb per atom.

| Energy (eV) | Sr5Ti9Hg3PbO27 (F3) | SrTiO3 | Ti3PbO7 | TiO2 |
| --- | --- | --- | --- | --- |
| -17.70 | 0 | 0 | 0 | 0 |
| -17.45 | 0 | 0 | 0.0000719 | 0 |
| -17.20 | 0 | 0 | 0.000087 | 0 |
| -16.95 | 0 | 0 | 0.000103 | 0 |
| -16.70 | 0 | 0 | 0.000122 | 0.00011 |
| -16.45 | 0 | 0 | 0.000147 | 0.000131 |
| -16.20 | 0 | 0 | 0.000184 | 0.000158 |
| -15.95 | 0.000119 | 0 | 0.00024 | 0.000199 |
| -15.70 | 0.000165 | 0 | 0.000335 | 0.000268 |
| -15.45 | 0.000244 | 0 | 0.000526 | 0.0004 |
| -15.20 | 0.000413 | 0 | 0.000959 | 0.000695 |
| -14.95 | 0.000737 | 0.000158 | 0.00184 | 0.00131 |
| -14.70 | 0.00112 | 0.00021 | 0.00306 | 0.00219 |
| -14.45 | 0.00128 | 0.00023 | 0.00382 | 0.00278 |
| -14.20 | 0.00109 | 0.000223 | 0.00345 | 0.00257 |
| -13.95 | 0.000854 | 0.00024 | 0.00245 | 0.00197 |
| -13.70 | 0.000876 | 0.000311 | 0.00174 | 0.00176 |
| -13.45 | 0.00132 | 0.000481 | 0.00177 | 0.00234 |
| -13.20 | 0.00233 | 0.000827 | 0.0027 | 0.00372 |
| -12.95 | 0.00375 | 0.00142 | 0.00482 | 0.00554 |
| -12.70 | 0.00501 | 0.00217 | 0.00789 | 0.00751 |
| -12.45 | 0.00556 | 0.0027 | 0.0105 | 0.00941 |
| -12.20 | 0.00544 | 0.00273 | 0.0114 | 0.0107 |
| -11.95 | 0.00499 | 0.00245 | 0.011 | 0.0111 |
| -11.70 | 0.00441 | 0.00222 | 0.0101 | 0.0106 |
| -11.45 | 0.0038 | 0.0022 | 0.0086 | 0.0096 |
| -11.20 | 0.0034 | 0.00245 | 0.00672 | 0.00816 |
| -10.95 | 0.00354 | 0.00317 | 0.00522 | 0.00635 |
| -10.70 | 0.00444 | 0.00446 | 0.00476 | 0.00473 |
| -10.45 | 0.00592 | 0.00594 | 0.00536 | 0.00415 |
| -10.20 | 0.00734 | 0.00708 | 0.00662 | 0.00487 |
| -9.95 | 0.00824 | 0.00775 | 0.00804 | 0.00625 |
| -9.70 | 0.00861 | 0.00823 | 0.00913 | 0.00736 |
| -9.45 | 0.00864 | 0.00882 | 0.00945 | 0.00777 |
| -9.20 | 0.00846 | 0.00938 | 0.00881 | 0.00762 |
| -8.95 | 0.00819 | 0.0095 | 0.00748 | 0.00714 |
| -8.70 | 0.00788 | 0.00921 | 0.00597 | 0.0062 |
| -8.45 | 0.00743 | 0.00902 | 0.0046 | 0.00476 |
| -8.20 | 0.00673 | 0.00921 | 0.00342 | 0.00319 |
| -7.95 | 0.00586 | 0.00932 | 0.00248 | 0.00194 |
| -7.70 | 0.00509 | 0.0088 | 0.00181 | 0.00119 |
| -7.45 | 0.0046 | 0.00772 | 0.00137 | 0.000836 |
| -7.20 | 0.00435 | 0.00643 | 0.00111 | 0.000703 |
| -6.95 | 0.00425 | 0.00517 | 0.00102 | 0.000683 |
| -6.70 | 0.00421 | 0.00419 | 0.0011 | 0.000742 |
| -6.45 | 0.00421 | 0.00367 | 0.0014 | 0.000871 |
| -6.20 | 0.00421 | 0.00349 | 0.00198 | 0.00108 |
| -5.95 | 0.00418 | 0.00334 | 0.0029 | 0.0014 |
| -5.70 | 0.00405 | 0.00304 | 0.00424 | 0.00182 |
| -5.45 | 0.00385 | 0.00269 | 0.00604 | 0.00237 |
| -5.20 | 0.00367 | 0.0025 | 0.00824 | 0.00311 |
| -4.95 | 0.00358 | 0.00262 | 0.0105 | 0.00414 |
| -4.70 | 0.00357 | 0.00292 | 0.0125 | 0.0054 |
| -4.45 | 0.00371 | 0.00313 | 0.0142 | 0.00683 |
| -4.20 | 0.00415 | 0.00324 | 0.0157 | 0.00867 |
| -3.95 | 0.00487 | 0.00343 | 0.017 | 0.011 |
| -3.70 | 0.00564 | 0.00389 | 0.018 | 0.0136 |
| -3.45 | 0.00625 | 0.0045 | 0.0187 | 0.0164 |
| -3.20 | 0.00672 | 0.00498 | 0.0192 | 0.0194 |
| -2.95 | 0.00729 | 0.00534 | 0.0196 | 0.0227 |
| -2.70 | 0.00855 | 0.006 | 0.0202 | 0.0259 |
| -2.45 | 0.0113 | 0.00736 | 0.0215 | 0.0284 |
| -2.20 | 0.0157 | 0.00954 | 0.0241 | 0.0293 |
| -1.95 | 0.0211 | 0.0123 | 0.0279 | 0.0296 |
| -1.70 | 0.0265 | 0.0152 | 0.0311 | 0.0306 |
| -1.45 | 0.0317 | 0.0182 | 0.0323 | 0.0329 |
| -1.20 | 0.0373 | 0.0218 | 0.033 | 0.0357 |
| -0.95 | 0.0436 | 0.0266 | 0.0355 | 0.0382 |
| -0.70 | 0.0509 | 0.032 | 0.0397 | 0.0401 |
| -0.45 | 0.0594 | 0.0383 | 0.0447 | 0.0419 |
| -0.20 | 0.0698 | 0.0504 | 0.0498 | 0.0443 |
| +0.05 | 0.0824 | 0.0733 | 0.0549 | 0.0467 |
| +0.30 | 0.0953 | 0.103 | 0.0598 | 0.0478 |
| +0.55 | 0.104 | 0.124 | 0.0642 | 0.0481 |
| +0.80 | 0.107 | 0.127 | 0.0667 | 0.05 |
| +1.05 | 0.103 | 0.118 | 0.0665 | 0.0537 |
| +1.30 | 0.0974 | 0.106 | 0.0643 | 0.0555 |
| +1.55 | 0.0904 | 0.094 | 0.0626 | 0.0529 |
| +1.80 | 0.0828 | 0.0826 | 0.0624 | 0.0474 |
| +2.05 | 0.0756 | 0.0753 | 0.0627 | 0.043 |
| +2.30 | 0.0697 | 0.074 | 0.0622 | 0.0444 |
| +2.55 | 0.0658 | 0.0762 | 0.0617 | 0.0532 |
| +2.80 | 0.064 | 0.0763 | 0.0617 | 0.0662 |
| +3.05 | 0.0633 | 0.0707 | 0.0619 | 0.0796 |
| +3.30 | 0.0624 | 0.0616 | 0.062 | 0.0912 |
| +3.55 | 0.0603 | 0.0533 | 0.0611 | 0.0989 |
| +3.80 | 0.0575 | 0.0474 | 0.0584 | 0.102 |
| +4.05 | 0.0547 | 0.0438 | 0.0556 | 0.102 |
| +4.30 |  |  |  | 0.102 |

#### Sr

The curves' zero, the half height of SrTiO3's, lies at 268.95 eV on the scale with the file's constant. The cross-sections are in Mb per atom.

| Energy (eV) | Sr5Ti9Hg3PbO27 (F3) | SrTiO3 |
| --- | --- | --- |
| -13.25 | 0 | 0 |
| -13.00 | 0 | 0 |
| -12.75 | 0 | 0 |
| -12.50 | 0 | 0 |
| -12.25 | 0 | 0 |
| -12.00 | 0 | 0 |
| -11.75 | 0 | 0 |
| -11.50 | 0 | 0 |
| -11.25 | 0 | 0 |
| -11.00 | 0.0000553 | 0 |
| -10.75 | 0.0000803 | 0 |
| -10.50 | 0.00013 | 0 |
| -10.25 | 0.00022 | 0 |
| -10.00 | 0.00035 | 0.000061 |
| -9.75 | 0.0005 | 0.0000947 |
| -9.50 | 0.000648 | 0.000149 |
| -9.25 | 0.0008 | 0.000236 |
| -9.00 | 0.000969 | 0.000369 |
| -8.75 | 0.00114 | 0.000564 |
| -8.50 | 0.00127 | 0.000824 |
| -8.25 | 0.00131 | 0.00109 |
| -8.00 | 0.0013 | 0.00124 |
| -7.75 | 0.00138 | 0.00121 |
| -7.50 | 0.00159 | 0.00109 |
| -7.25 | 0.0018 | 0.00102 |
| -7.00 | 0.00186 | 0.000992 |
| -6.75 | 0.00177 | 0.000908 |
| -6.50 | 0.00163 | 0.000765 |
| -6.25 | 0.00158 | 0.000674 |
| -6.00 | 0.00158 | 0.000724 |
| -5.75 | 0.0016 | 0.000951 |
| -5.50 | 0.00173 | 0.00136 |
| -5.25 | 0.00207 | 0.00193 |
| -5.00 | 0.0027 | 0.00262 |
| -4.75 | 0.00361 | 0.00342 |
| -4.50 | 0.00475 | 0.00454 |
| -4.25 | 0.00611 | 0.00634 |
| -4.00 | 0.0075 | 0.00878 |
| -3.75 | 0.0086 | 0.0113 |
| -3.50 | 0.0092 | 0.0131 |
| -3.25 | 0.00938 | 0.0138 |
| -3.00 | 0.00929 | 0.0133 |
| -2.75 | 0.00909 | 0.0123 |
| -2.50 | 0.00898 | 0.0111 |
| -2.25 | 0.00917 | 0.0101 |
| -2.00 | 0.00975 | 0.00981 |
| -1.75 | 0.0109 | 0.011 |
| -1.50 | 0.0128 | 0.0138 |
| -1.25 | 0.0159 | 0.0172 |
| -1.00 | 0.0202 | 0.0191 |
| -0.75 | 0.025 | 0.0197 |
| -0.50 | 0.0301 | 0.021 |
| -0.25 | 0.0359 | 0.0241 |
| +0.00 | 0.0427 | 0.0277 |
| +0.25 | 0.0493 | 0.031 |
| +0.50 | 0.0528 | 0.0372 |
| +0.75 | 0.051 | 0.047 |
| +1.00 | 0.045 | 0.0546 |
| +1.25 | 0.038 | 0.0541 |
| +1.50 | 0.0322 | 0.048 |
| +1.75 | 0.0287 | 0.0417 |
| +2.00 | 0.0272 | 0.0375 |
| +2.25 | 0.0267 | 0.0346 |
| +2.50 | 0.026 | 0.0313 |
| +2.75 | 0.0247 | 0.0273 |
| +3.00 | 0.0233 | 0.0239 |
| +3.25 | 0.0221 | 0.0221 |
| +3.50 | 0.0211 | 0.0215 |
| +3.75 | 0.0202 | 0.0217 |
| +4.00 | 0.0192 | 0.0226 |
| +4.25 | 0.0181 | 0.0237 |
| +4.50 | 0.0169 | 0.0241 |
| +4.75 | 0.0155 | 0.0228 |
| +5.00 | 0.014 | 0.0198 |
| +5.25 | 0.0124 | 0.0162 |
| +5.50 | 0.0111 | 0.0129 |
| +5.75 | 0.00999 | 0.01 |
| +6.00 | 0.00914 | 0.00765 |
| +6.25 | 0.0084 | 0.00593 |
| +6.50 | 0.00771 | 0.00489 |
| +6.75 | 0.00711 | 0.00431 |
| +7.00 | 0.00666 | 0.004 |
| +7.25 | 0.00638 | 0.00378 |
| +7.50 | 0.00629 | 0.0036 |
| +7.75 | 0.00638 | 0.0035 |
| +8.00 | 0.00658 | 0.00364 |
| +8.25 | 0.0068 | 0.00405 |
| +8.50 | 0.00692 | 0.00452 |
| +8.75 |  | 0.00493 |
| +9.00 |  | 0.00529 |

| Element | Phase | Fitted shift (eV) | The fit's uncertainty (eV) | Difference of image energies (eV) |
| --- | --- | --- | --- | --- |
| Sr | Sr5Ti9Hg3PbO27 (F3) | -0.59 | 0.12 | 0.10 |

| Element | Phase | Reference | Up to five most prominent maxima, in eV (height in Mb) | Misfit to the reference (%) | Shift that aligns them (eV) |
| --- | --- | --- | --- | --- | --- |
| O | Sr5Ti9Hg3PbO27 (F3) | SrTiO3 | -4.1 (0.689), -1.6 (0.692), +2.1 (0.642), +4.9 (0.321), +8.4 (0.975) | 21.4 | shapes differ |
| O | SrTiO3 | SrTiO3 | -3.9 (0.599), -1.6 (0.569), +0.9 (0.951), +5.0 (0.387), +8.8 (1.29) | the reference |  |
| O | Ti3PbO7 | SrTiO3 | -3.8 (0.653), -1.4 (1.11), +4.1 (0.491), +9.1 (0.915) | 46.7 | shapes differ |
| O | HgO | SrTiO3 | -3.1 (1.33), +0.0 (0.992), +2.9 (0.42), +9.2 (0.34) | 61.8 | shapes differ |
| O | TiO2 | SrTiO3 | -3.9 (0.866), -1.4 (1.08), +5.7 (0.697), +9.7 (1.01), +11.5 (0.838) | 50.4 | shapes differ |
| Ti | Sr5Ti9Hg3PbO27 (F3) | SrTiO3 | -9.5 (0.00865), +0.8 (0.107) | 18.6 | shapes differ |
| Ti | SrTiO3 | SrTiO3 | -9.0 (0.00952), +0.7 (0.128) | the reference |  |
| Ti | Ti3PbO7 | SrTiO3 | -14.4 (0.00384), -12.2 (0.0114), -9.5 (0.00946), +0.9 (0.0669) | 42.0 | shapes differ |
| Ti | TiO2 | SrTiO3 | -12.0 (0.0111), -9.4 (0.00777), +1.3 (0.0555) | none | a curve ends too soon |
| Sr | Sr5Ti9Hg3PbO27 (F3) | SrTiO3 | +0.6 (0.0529) | 12.4 | -0.59 ± 0.12 |
| Sr | SrTiO3 | SrTiO3 | -3.2 (0.0138), +1.1 (0.0554), +4.4 (0.0242) | the reference |  |

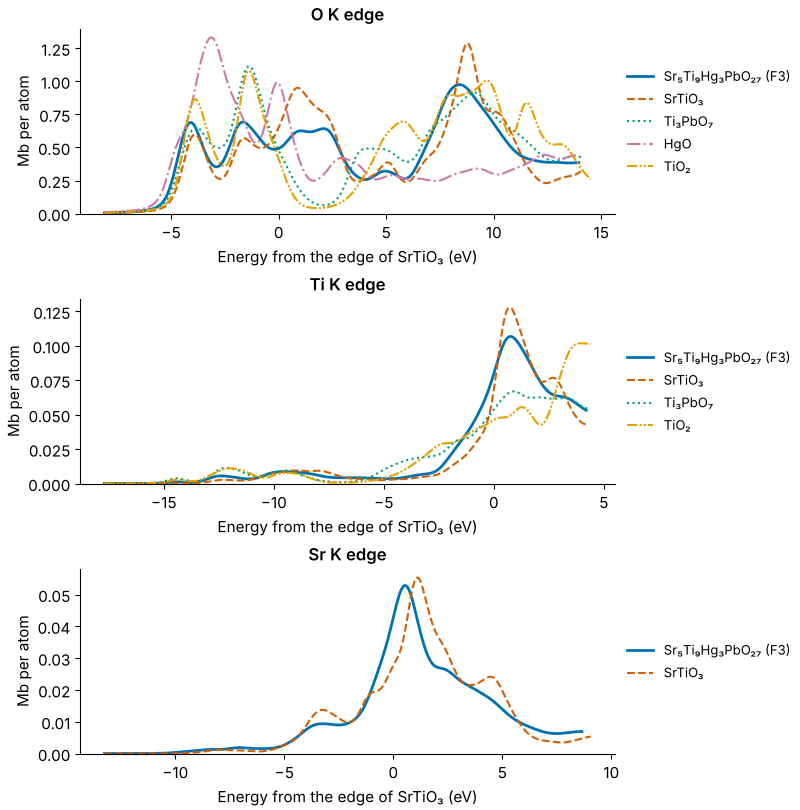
The K edges of a powder of Sr5Ti9Hg3PbO27 (F3) and of its competing phases, with a whole core hole, in r²SCAN. Lines are broadened by a Gaussian of 0.7 eV and a Lorentzian of 0.4 eV. The hole's lifetime isn't included, and would blur a heavy element's edge much more.

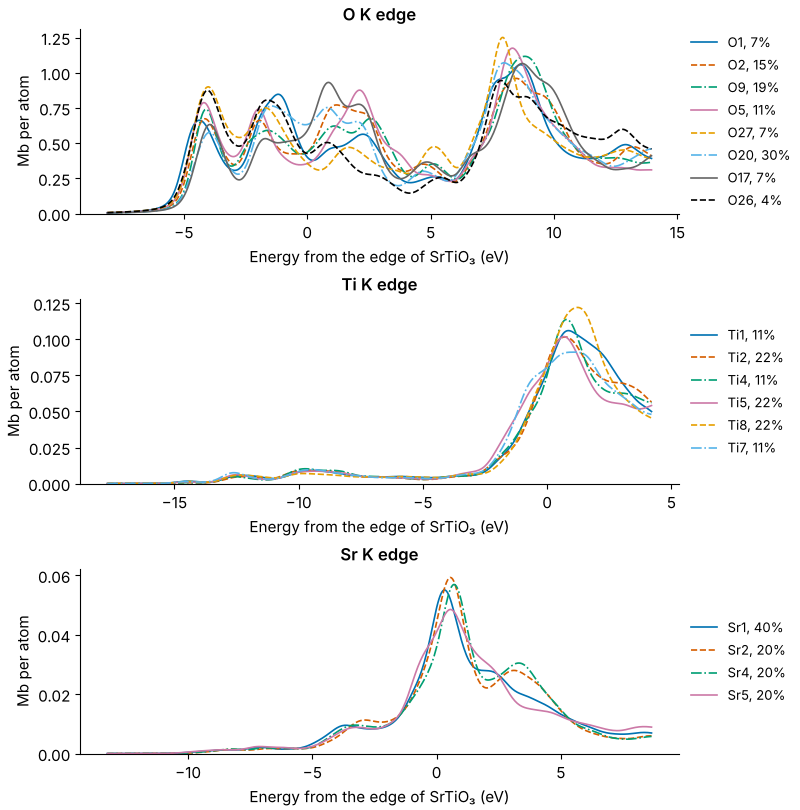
The K edges of single sites of Sr5Ti9Hg3PbO27 (F3-13), each with the share of the element's atoms that it stands for.

### Wall times

Each is the whole time from the start to the converged result. Like runs can differ several times over from one machine to another.

```
VASP, r²SCAN, ground state, a hole in O1's 1s and its K edge, Sr5Ti9Hg3PbO27 (F3-13), 90 atoms, 450 eV, 2×2×2 k-points, then 944 bands on 3×3×2: 40.4 min on 16 virtual CPU cores (AMD EPYC)
VASP, r²SCAN, ground state, a hole in O2's 1s and its K edge, Sr5Ti9Hg3PbO27 (F3-13), 90 atoms, 450 eV, 2×2×2 k-points, then 944 bands on 3×3×2: 39.5 min on 16 virtual CPU cores (AMD EPYC)
VASP, r²SCAN, ground state, a hole in O5's 1s and its K edge, Sr5Ti9Hg3PbO27 (F3-13), 90 atoms, 450 eV, 2×2×2 k-points, then 944 bands on 3×3×2: 40.9 min on 16 virtual CPU cores (AMD EPYC)
VASP, r²SCAN, ground state, a hole in O9's 1s and its K edge, Sr5Ti9Hg3PbO27 (F3-13), 90 atoms, 450 eV, 2×2×2 k-points, then 944 bands on 3×3×2: 58.2 min on 16 virtual CPU cores (AMD EPYC)
VASP, r²SCAN, ground state, a hole in O17's 1s and its K edge, Sr5Ti9Hg3PbO27 (F3-13), 90 atoms, 450 eV, 2×2×2 k-points, then 944 bands on 3×3×2: 35.9 min on 16 virtual CPU cores (AMD EPYC)
VASP, r²SCAN, ground state, a hole in O20's 1s and its K edge, Sr5Ti9Hg3PbO27 (F3-13), 90 atoms, 450 eV, 2×2×2 k-points, then 944 bands on 3×3×2: 34.1 min on 16 virtual CPU cores (AMD EPYC)
VASP, r²SCAN, ground state, a hole in O26's 1s and its K edge, Sr5Ti9Hg3PbO27 (F3-13), 90 atoms, 450 eV, 2×2×2 k-points, then 944 bands on 3×3×2: 39.9 min on 16 virtual CPU cores (AMD EPYC)
VASP, r²SCAN, ground state, a hole in O27's 1s and its K edge, Sr5Ti9Hg3PbO27 (F3-13), 90 atoms, 450 eV, 2×2×2 k-points, then 944 bands on 3×3×2: 24.8 min on 16 virtual CPU cores (Intel(R) Xeon(R) Processor)
VASP, r²SCAN, ground state, a hole in Ti1's 1s and its K edge, Sr5Ti9Hg3PbO27 (F3-13), 90 atoms, 450 eV, 2×2×2 k-points, then 944 bands on 3×3×2: 27.4 min on 16 virtual CPU cores (Intel(R) Xeon(R) Processor)
VASP, r²SCAN, ground state, a hole in Ti2's 1s and its K edge, Sr5Ti9Hg3PbO27 (F3-13), 90 atoms, 450 eV, 2×2×2 k-points, then 944 bands on 3×3×2: 23.5 min on 16 virtual CPU cores (AMD EPYC)
VASP, r²SCAN, ground state, a hole in Ti4's 1s and its K edge, Sr5Ti9Hg3PbO27 (F3-13), 90 atoms, 450 eV, 2×2×2 k-points, then 944 bands on 3×3×2: 49.0 min on 16 virtual CPU cores (Intel(R) Xeon(R) Processor)
VASP, r²SCAN, ground state, a hole in Ti5's 1s and its K edge, Sr5Ti9Hg3PbO27 (F3-13), 90 atoms, 450 eV, 2×2×2 k-points, then 944 bands on 3×3×2: 33.4 min on 16 virtual CPU cores (AMD EPYC)
VASP, r²SCAN, ground state, a hole in Ti7's 1s and its K edge, Sr5Ti9Hg3PbO27 (F3-13), 90 atoms, 450 eV, 2×2×2 k-points, then 944 bands on 3×3×2: 39.7 min on 16 virtual CPU cores (Intel(R) Xeon(R) Processor @ 2.80GHz)
VASP, r²SCAN, ground state, a hole in Ti8's 1s and its K edge, Sr5Ti9Hg3PbO27 (F3-13), 90 atoms, 450 eV, 2×2×2 k-points, then 944 bands on 3×3×2: 41.8 min on 16 virtual CPU cores (Intel(R) Xeon(R) Processor @ 2.80GHz)
VASP, r²SCAN, ground state, a hole in Sr1's 1s and its K edge, Sr5Ti9Hg3PbO27 (F3-13), 90 atoms, 450 eV, 2×2×2 k-points, then 944 bands on 3×3×2: 151.2 min on 16 virtual CPU cores (Intel(R) Xeon(R) Processor @ 2.80GHz)
VASP, r²SCAN, ground state, a hole in Sr2's 1s and its K edge, Sr5Ti9Hg3PbO27 (F3-13), 90 atoms, 450 eV, 2×2×2 k-points, then 944 bands on 3×3×2: 63.8 min on 16 virtual CPU cores (Intel(R) Xeon(R) Processor @ 2.80GHz)
VASP, r²SCAN, ground state, a hole in Sr4's 1s and its K edge, Sr5Ti9Hg3PbO27 (F3-13), 90 atoms, 450 eV, 2×2×2 k-points, then 944 bands on 3×3×2: 36.9 min on 16 virtual CPU cores (AMD EPYC)
VASP, r²SCAN, ground state, a hole in Sr5's 1s and its K edge, Sr5Ti9Hg3PbO27 (F3-13), 90 atoms, 450 eV, 2×2×2 k-points, then 944 bands on 3×3×2: 110.7 min on 16 virtual CPU cores (Intel(R) Xeon(R) Processor)
VASP, r²SCAN, ground state, a hole in O1's 1s and its K edge, Sr5Ti9Hg3PbO27 (F3-1), 90 atoms, 450 eV, 2×2×2 k-points, then 944 bands on 3×3×2: 39.2 min on 16 virtual CPU cores (AMD EPYC)
VASP, r²SCAN, ground state, a hole in O11's 1s and its K edge, Sr5Ti9Hg3PbO27 (F3-1), 90 atoms, 450 eV, 2×2×2 k-points, then 944 bands on 3×3×2: 31.7 min on 16 virtual CPU cores (AMD EPYC)
VASP, r²SCAN, ground state, a hole in O14's 1s and its K edge, Sr5Ti9Hg3PbO27 (F3-1), 90 atoms, 450 eV, 2×2×2 k-points, then 944 bands on 3×3×2: 30.3 min on 16 virtual CPU cores (AMD EPYC)
VASP, r²SCAN, ground state, a hole in O16's 1s and its K edge, Sr5Ti9Hg3PbO27 (F3-1), 90 atoms, 450 eV, 2×2×2 k-points, then 944 bands on 3×3×2: 33.9 min on 16 virtual CPU cores (AMD EPYC)
VASP, r²SCAN, ground state, a hole in O18's 1s and its K edge, Sr5Ti9Hg3PbO27 (F3-1), 90 atoms, 450 eV, 2×2×2 k-points, then 944 bands on 3×3×2: 39.1 min on 16 virtual CPU cores (AMD EPYC)
VASP, r²SCAN, ground state, a hole in O23's 1s and its K edge, Sr5Ti9Hg3PbO27 (F3-1), 90 atoms, 450 eV, 2×2×2 k-points, then 944 bands on 3×3×2: 37.6 min on 16 virtual CPU cores (AMD EPYC)
VASP, r²SCAN, ground state, a hole in O24's 1s and its K edge, Sr5Ti9Hg3PbO27 (F3-1), 90 atoms, 450 eV, 2×2×2 k-points, then 944 bands on 3×3×2: 35.2 min on 16 virtual CPU cores (AMD EPYC)
VASP, r²SCAN, ground state, a hole in O25's 1s and its K edge, Sr5Ti9Hg3PbO27 (F3-1), 90 atoms, 450 eV, 2×2×2 k-points, then 944 bands on 3×3×2: 34.7 min on 16 virtual CPU cores (AMD EPYC)
VASP, r²SCAN, ground state, a hole in Ti3's 1s and its K edge, Sr5Ti9Hg3PbO27 (F3-1), 90 atoms, 450 eV, 2×2×2 k-points, then 944 bands on 3×3×2: 36.9 min on 16 virtual CPU cores (AMD EPYC)
VASP, r²SCAN, ground state, a hole in Ti7's 1s and its K edge, Sr5Ti9Hg3PbO27 (F3-1), 90 atoms, 450 eV, 2×2×2 k-points, then 944 bands on 3×3×2: 26.7 min on 16 virtual CPU cores (Intel(R) Xeon(R) Processor)
VASP, r²SCAN, ground state, a hole in Ti8's 1s and its K edge, Sr5Ti9Hg3PbO27 (F3-1), 90 atoms, 450 eV, 2×2×2 k-points, then 944 bands on 3×3×2: 50.1 min on 16 virtual CPU cores (Intel(R) Xeon(R) Processor)
VASP, r²SCAN, ground state, a hole in Sr1's 1s and its K edge, Sr5Ti9Hg3PbO27 (F3-1), 90 atoms, 450 eV, 2×2×2 k-points, then 944 bands on 3×3×2: 92.5 min on 16 virtual CPU cores (Intel(R) Xeon(R) Processor @ 2.80GHz)
VASP, r²SCAN, ground state, a hole in Sr3's 1s and its K edge, Sr5Ti9Hg3PbO27 (F3-1), 90 atoms, 450 eV, 2×2×2 k-points, then 944 bands on 3×3×2: 103.3 min on 16 virtual CPU cores (Intel(R) Xeon(R) Processor)
VASP, r²SCAN, ground state, a hole in Sr4's 1s and its K edge, Sr5Ti9Hg3PbO27 (F3-1), 90 atoms, 450 eV, 2×2×2 k-points, then 944 bands on 3×3×2: 63.2 min on 16 virtual CPU cores (Intel(R) Xeon(R) Processor @ 2.80GHz)
VASP, r²SCAN, ground state, a hole in O1's 1s and its K edge, SrTiO3, 60 atoms, 450 eV, 2×2×2 k-points, then 640 bands on 3×3×3: 16.7 min on 16 virtual CPU cores (AMD EPYC)
VASP, r²SCAN, ground state, a hole in Ti1's 1s and its K edge, SrTiO3, 60 atoms, 450 eV, 2×2×2 k-points, then 640 bands on 3×3×3: 14.3 min on 16 virtual CPU cores (AMD EPYC)
VASP, r²SCAN, ground state, a hole in Sr1's 1s and its K edge, SrTiO3, 60 atoms, 450 eV, 2×2×2 k-points, then 640 bands on 3×3×3: 27.9 min on 16 virtual CPU cores (Intel(R) Xeon(R) Processor @ 2.80GHz)
VASP, r²SCAN, ground state, a hole in O2's 1s and its K edge, Ti3PbO7, 88 atoms, 450 eV, 2×2×2 k-points, then 900 bands on 3×3×3: 12.4 min on 60 virtual CPU cores (Intel(R) Xeon(R) Processor)
VASP, r²SCAN, ground state, a hole in O3's 1s and its K edge, Ti3PbO7, 88 atoms, 450 eV, 2×2×2 k-points, then 900 bands on 3×3×3: 13.6 min on 60 virtual CPU cores (Intel(R) Xeon(R) Processor)
VASP, r²SCAN, ground state, a hole in O4's 1s and its K edge, Ti3PbO7, 88 atoms, 450 eV, 2×2×2 k-points, then 900 bands on 3×3×3: 20.5 min on 60 virtual CPU cores (AMD EPYC)
VASP, r²SCAN, ground state, a hole in O7's 1s and its K edge, Ti3PbO7, 88 atoms, 450 eV, 2×2×2 k-points, then 900 bands on 3×3×3: 19.3 min on 60 virtual CPU cores (AMD EPYC)
VASP, r²SCAN, ground state, a hole in Ti3's 1s and its K edge, Ti3PbO7, 88 atoms, 450 eV, 2×2×2 k-points, then 900 bands on 3×3×3: 16.5 min on 60 virtual CPU cores (AMD EPYC)
VASP, r²SCAN, ground state, a hole in O1's 1s and its K edge, HgO, 32 atoms, 450 eV, 3×3×3 k-points, then 448 bands on 4×4×4: 11.7 min on 16 virtual CPU cores (AMD EPYC)
VASP, r²SCAN, ground state, a hole in O1's 1s and its K edge, TiO2, 48 atoms, 450 eV, 3×3×3 k-points, then 464 bands on 4×4×4: 16.9 min on 16 virtual CPU cores (AMD EPYC)
VASP, r²SCAN, ground state, a hole in Ti1's 1s and its K edge, TiO2, 48 atoms, 450 eV, 3×3×3 k-points, then 464 bands on 4×4×4: 7.8 min on 16 virtual CPU cores (AMD EPYC)
```

